# Simulated properties of Sc5Sb2H21, polymorph S11

The nominal charges in Sc5Sb2H21 are Sc +3, Sb +3 and H -1. A structure search gave the polymorphs and their orderings their names. “The learned potential” is the interatomic potential of that search. PET-MAD and PET-OMat are open learned potentials, and are named wherever they're used. Our DFT code, like VASP, is a plane-wave DFT code. These logs supplement a report on the compound, whose other calculations supply the inputs that aren't derived here.

S11, an ordered state, as relaxed in r²SCAN+rVV10 with no U, in fractional coordinates:
P1; a 5.952, b 6.551, c 16.880, α 95.7, β 92.4, γ 90.0
Sc 0.818 0.199 0.198
Sc 0.320 0.950 0.202
Sc 0.799 0.287 0.537
Sc 0.742 0.994 0.370
Sc 0.293 0.531 0.514
Sc 0.818 0.699 0.198
Sc 0.320 0.450 0.202
Sc 0.799 0.787 0.538
Sc 0.742 0.494 0.370
Sc 0.294 0.031 0.514
Sb 0.660 0.909 0.050
Sb 0.301 0.241 0.359
Sb 0.660 0.412 0.051
Sb 0.301 0.740 0.359
H 0.371 0.568 0.649
H 0.809 0.056 0.608
H 0.809 0.553 0.607
H 0.949 0.300 0.742
H 0.620 0.023 0.484
H 0.083 0.857 0.775
H 0.995 0.956 0.225
H 0.649 0.462 0.248
H 0.001 0.367 0.776
H 0.374 0.422 0.074
H 0.796 0.258 0.426
H 0.961 0.523 0.485
H 0.583 0.071 0.866
H 0.190 0.840 0.798
H 0.467 0.791 0.556
H 0.815 0.229 0.312
H 0.487 0.696 0.185
H 0.649 0.962 0.247
H 0.508 0.564 0.824
H 0.487 0.196 0.184
H 0.243 0.556 0.649
H 0.378 0.064 0.649
H 0.134 0.791 0.555
H 0.134 0.291 0.555
H 0.642 0.844 0.742
H 0.796 0.758 0.427
H 0.164 0.639 0.960
H 0.142 0.688 0.156
H 0.171 0.148 0.958
H 0.687 0.756 0.716
H 0.374 0.920 0.074
H 0.620 0.523 0.484
H 0.467 0.291 0.555
H 0.525 0.535 0.866
H 0.044 0.638 0.944
H 0.961 0.023 0.485
H 0.816 0.729 0.312
H 0.995 0.456 0.225
H 0.142 0.188 0.156
H 0.572 0.142 0.834
H 0.053 0.138 0.942
H 0.250 0.070 0.650
Sc has 7 to 9 H at 1.87–2.30 Å; Sb has 0 or 1 H at 1.76–1.77 Å; H–H contacts of 0.74–0.76 Å.
By those neighbours, the Sc polyhedra share corners, edges and faces with one another and form sheets; no two Sb share an anion. All the bonds between cations and anions together form isolated groups and sheets.

A calculation below may use another cell or other axes, or relax the structure again.

## Vibrations at the zone centre, in DFT: polymorph S11 of Sc5Sb2H21

### The relaxed cell

Frequencies are curvatures of the energy at its minimum, and a low one moves a lot with a small error in the structure. So the cell and the atoms were relaxed again with the settings that give the forces: r²SCAN+rVV10 in our DFT code, with projector-augmented waves up to 500 eV and a mesh of 6×6×2 k-points through Γ. All the runs here are without spin polarisation or spin–orbit coupling, so what follows holds for the unpolarised crystal only. Our DFT code's steps follow, between which the energy can also shift slightly as the basis follows the cell. The aim was forces under 0.004 eV/Å and stresses under 0.01 GPa.

| Step | Energy above the lowest (meV/atom) | Largest force component (eV/Å) | Pressure (GPa) |
| --- | --- | --- | --- |
| 1 | 0.747 | 0.1382 | -0.043 |
| 2 | 0.590 | 0.0208 | 0.011 |
| 3 | 0.578 | 0.2291 | 0.061 |
| 4 | 0.503 | 0.0186 | -0.002 |
| 5 | 0.471 | 0.0386 | 0.002 |
| 6 | 0.439 | 0.0238 | -0.012 |
| 7 | 0.389 | 0.0286 | -0.019 |
| 8 | 0.330 | 0.0718 | -0.028 |
| 9 | 0.293 | 0.0839 | -0.027 |
| 10 | 0.261 | 0.0483 | 0.009 |
| 11 | 0.249 | 0.0156 | 0.000 |
| 12 | 0.238 | 0.0180 | 0.004 |
| 13 | 0.228 | 0.0385 | -0.004 |
| 14 | 0.218 | 0.0627 | -0.014 |
| 15 | 0.211 | 0.0473 | -0.014 |
| 16 | 0.199 | 0.0996 | -0.019 |
| 17 | 0.185 | 0.0410 | 0.012 |
| 18 | 0.164 | 0.1435 | -0.017 |
| 19 | 0.145 | 0.0312 | -0.010 |
| 20 | 0.132 | 0.1003 | -0.019 |
| 21 | 0.123 | 0.0433 | -0.010 |
| 22 | 0.110 | 0.1051 | -0.016 |
| 23 | 0.096 | 0.0446 | -0.008 |
| 24 | 0.079 | 0.0339 | -0.004 |
| 25 | 0.064 | 0.0253 | 0.001 |
| 26 | 0.054 | 0.0105 | 0.003 |
| 27 | 0.047 | 0.0612 | -0.008 |
| 28 | 0.042 | 0.1294 | -0.008 |
| 29 | 0.038 | 0.0092 | 0.001 |
| 30 | 0.033 | 0.0216 | -0.004 |
| 31 | 0.024 | 0.0896 | -0.016 |
| 32 | 0.019 | 0.0269 | -0.006 |
| 33 | 0.015 | 0.0222 | -0.004 |
| 34 | 0.009 | 0.0575 | -0.003 |
| 35 | 0.009 | 0.0143 | 0.003 |
| 36 | 0.006 | 0.0140 | 0.002 |
| 37 | 0.005 | 0.0489 | -0.014 |
| 38 | 0.005 | 0.0173 | -0.002 |
| 39 | 0.004 | 0.0017 | 0.001 |
| 40 | 0.002 | 0.0307 | -0.003 |
| 41 | 0.002 | 0.0150 | -0.002 |
| 42 | 0.002 | 0.0076 | -0.001 |
| 43 | 0.002 | 0.0216 | -0.005 |
| 44 | 0.002 | 0.0104 | -0.002 |
| 45 | 0.002 | 0.0042 | 0.000 |
| 46 | 0.001 | 0.0075 | -0.001 |
| 47 | 0.001 | 0.0057 | 0.001 |
| 48 | 0.001 | 0.0063 | -0.001 |
| 49 | 0.001 | 0.0023 | 0.000 |
| 50 | 0.001 | 0.0017 | 0.000 |
| 51 | 0.000 | 0.0090 | -0.002 |
| 52 | 0.000 | 0.0030 | 0.000 |
| 53 | 0.112 | 0.0034 | -0.008 |
| 54 | 0.108 | 0.0125 | -0.004 |
| 55 | 0.105 | 0.0057 | 0.001 |
| 56 | 0.103 | 0.0030 | 0.002 |
| 57 | 0.110 | 0.0030 | 0.002 |

The volume went from 11.685 to 11.199 Å³ per atom. The total energy at rest is -858.5044 eV per atom, which compares only with runs of the same build and settings. The space group is P1 and the point group 1. The primitive cell that it returned, averaged over that symmetry, has these vectors, as rows in Å. They fix the Cartesian axes x, y and z of every tensor below:

```
 5.9578   0.0016  -0.1678
-0.0002   6.5597  -0.0102
-1.1738  -1.7083  16.0832
```

| Atom | Fractional coordinates in the primitive cell |
| --- | --- |
| H1 | 0.41941 0.57083 0.66175 |
| H2 | 0.84797 0.05820 0.61889 |
| H3 | 0.84995 0.55874 0.61779 |
| H4 | 1.00239 0.28965 0.74233 |
| H5 | 0.64184 0.02449 0.48947 |
| H6 | 0.13487 0.88883 0.77742 |
| H7 | 0.96835 0.95347 0.22086 |
| H8 | 0.62704 0.45938 0.24246 |
| H9 | 0.05151 0.36315 0.77775 |
| H10 | 0.32251 0.41213 0.06255 |
| H11 | 0.80883 0.25845 0.42910 |
| H12 | 0.98194 0.52476 0.49023 |
| H13 | 0.60054 0.16403 0.83863 |
| H14 | 0.24881 0.90759 0.80026 |
| H15 | 0.50036 0.79365 0.56424 |
| H16 | 0.80720 0.22691 0.30969 |
| H17 | 0.45395 0.69196 0.17685 |
| H18 | 0.62707 0.95917 0.24232 |
| H19 | 0.38190 0.55711 0.82056 |
| H20 | 0.45397 0.19209 0.17715 |
| H21 | 0.29181 0.56545 0.66112 |
| H22 | 0.42549 0.07335 0.66027 |
| H23 | 0.16699 0.79424 0.56325 |
| H24 | 0.16715 0.29396 0.56305 |
| H25 | 0.71865 0.76841 0.78796 |
| H26 | 0.80918 0.75864 0.42898 |
| H27 | 0.08427 0.64858 0.94270 |
| H28 | 0.10364 0.68404 0.14751 |
| H29 | 0.09619 0.14786 0.95490 |
| H30 | 0.76210 0.71095 0.75078 |
| H31 | 0.32253 0.91225 0.06228 |
| H32 | 0.64174 0.52445 0.48932 |
| H33 | 0.50038 0.29453 0.56392 |
| H34 | 0.43678 0.52162 0.85968 |
| H35 | -0.03421 0.61394 0.92930 |
| H36 | 0.98212 0.02483 0.49069 |
| H37 | 0.80719 0.72706 0.30952 |
| H38 | 0.96816 0.45373 0.22118 |
| H39 | 0.10368 0.18449 0.14756 |
| H40 | 0.66367 0.14448 0.80125 |
| H41 | -0.01498 0.13033 0.92961 |
| H42 | 0.29816 0.07108 0.66097 |
| Sc1 | 0.78681 0.19554 0.19090 |
| Sc2 | 0.29045 0.94722 0.19662 |
| Sc3 | 0.82963 0.28925 0.54539 |
| Sc4 | 0.74203 0.99297 0.37016 |
| Sc5 | 0.31961 0.53279 0.52055 |
| Sc6 | 0.78675 0.69568 0.19066 |
| Sc7 | 0.29047 0.44733 0.19689 |
| Sc8 | 0.82943 0.78923 0.54523 |
| Sc9 | 0.74233 0.49301 0.37016 |
| Sc10 | 0.32002 0.03275 0.52070 |
| Sb1 | 0.60271 0.90540 0.03571 |
| Sb2 | 0.30255 0.24026 0.36002 |
| Sb3 | 0.60336 0.40371 0.03692 |
| Sb4 | 0.30265 0.74053 0.36003 |

On the 6×6×2 k-mesh, r²SCAN+rVV10 gives this structure no gap. The levels are filled as a metal's, with a Gaussian smearing of 0.1 eV, and the frequencies can depend on both that width and the mesh. The response to an electric field wasn't calculated, as that is done here only for gaps above 0.3 eV.

### Displaced cells and force constants

Each atom that symmetry doesn't relate to an earlier one was moved by 0.015 Å, in as many directions as its site's symmetry needs, and in both senses unless symmetry turns one into the other. That takes 336 cells, where there would be 336 without symmetry. Our DFT code returned these energies in eV (at zero smearing) and forces along x, y and z in eV/Å, with the shifts in Å:

```
at rest; energy -48076.244607
H1 -0.00001 0.00000 -0.00008
H2 0.00014 0.00008 -0.00001
H3 0.00026 -0.00007 0.00042
H4 0.00126 0.00209 0.00302
H5 0.00003 0.00020 0.00010
H6 -0.00081 0.00015 -0.00080
H7 -0.00004 0.00011 -0.00026
H8 0.00028 0.00003 -0.00002
H9 -0.00100 -0.00220 -0.00265
H10 -0.00006 0.00003 0.00024
H11 -0.00028 -0.00008 0.00029
H12 -0.00019 -0.00005 -0.00034
H13 -0.00044 0.00018 0.00015
H14 0.00061 -0.00014 0.00050
H15 0.00016 0.00016 0.00015
H16 0.00025 -0.00001 0.00016
H17 -0.00005 -0.00014 -0.00013
H18 0.00022 -0.00007 -0.00013
H19 -0.00049 0.00061 -0.00112
H20 -0.00022 -0.00016 0.00001
H21 0.00013 0.00016 0.00003
H22 -0.00002 -0.00002 0.00000
H23 0.00021 -0.00003 -0.00013
H24 0.00030 -0.00010 -0.00011
H25 -0.00023 0.00037 0.00006
H26 -0.00045 -0.00003 0.00002
H27 0.00182 0.00015 0.00040
H28 0.00007 -0.00030 -0.00018
H29 0.00211 0.00009 0.00149
H30 0.00020 -0.00023 0.00020
H31 -0.00005 -0.00009 -0.00071
H32 -0.00002 -0.00006 0.00000
H33 0.00012 0.00007 0.00015
H34 0.00045 -0.00046 0.00123
H35 -0.00187 -0.00041 -0.00069
H36 -0.00031 0.00016 -0.00005
H37 0.00018 0.00006 0.00033
H38 -0.00015 0.00017 -0.00055
H39 0.00014 -0.00019 -0.00018
H40 0.00038 0.00016 -0.00050
H41 -0.00233 -0.00017 -0.00159
H42 0.00004 0.00021 0.00004
Sc1 0.00041 0.00004 0.00017
Sc2 -0.00037 -0.00026 0.00001
Sc3 0.00020 0.00056 0.00015
Sc4 -0.00015 -0.00004 0.00046
Sc5 -0.00016 0.00017 0.00000
Sc6 0.00050 0.00007 -0.00030
Sc7 -0.00035 -0.00031 0.00008
Sc8 0.00026 -0.00019 0.00011
Sc9 -0.00016 -0.00011 0.00043
Sc10 0.00001 -0.00031 0.00012
Sb1 -0.00141 -0.00005 0.00042
Sb2 0.00002 0.00003 0.00004
Sb3 0.00091 0.00006 -0.00027
Sb4 0.00001 0.00005 0.00002

H1 moved by 0.01499 0.00000 -0.00042; energy -48076.241185
H1 -0.45044 -0.02013 -0.00282
H2 0.00011 0.00007 0.00014
H3 0.00045 -0.00003 0.00130
H4 0.00119 0.00205 0.00306
H5 -0.00011 0.00017 -0.00033
H6 -0.00078 0.00014 -0.00078
H7 -0.00003 0.00011 -0.00005
H8 0.00047 0.00004 -0.00026
H9 -0.00100 -0.00216 -0.00261
H10 0.00011 0.00003 0.00020
H11 -0.00031 -0.00008 0.00031
H12 -0.00063 -0.00006 -0.00044
H13 -0.00047 0.00019 0.00014
H14 0.00059 -0.00012 0.00055
H15 -0.00019 0.00181 -0.00149
H16 0.00023 -0.00002 0.00005
H17 -0.00002 -0.00015 -0.00023
H18 0.00015 -0.00007 -0.00020
H19 -0.00050 0.00069 -0.00155
H20 -0.00019 -0.00015 -0.00009
H21 0.44334 0.01998 -0.00896
H22 -0.00072 -0.00001 0.00010
H23 0.00117 -0.00040 0.00083
H24 0.00138 0.00041 0.00099
H25 -0.00025 0.00041 0.00030
H26 -0.00048 -0.00003 0.00004
H27 0.00183 0.00015 0.00038
H28 0.00000 -0.00026 -0.00031
H29 0.00211 0.00009 0.00150
H30 0.00111 -0.00001 0.00059
H31 0.00029 -0.00009 -0.00075
H32 0.00035 -0.00006 -0.00018
H33 -0.00023 -0.00174 -0.00169
H34 0.00050 -0.00049 0.00159
H35 -0.00189 -0.00042 -0.00067
H36 -0.00038 0.00017 -0.00019
H37 0.00016 0.00006 0.00022
H38 -0.00023 0.00018 -0.00081
H39 0.00007 -0.00024 -0.00031
H40 0.00040 0.00018 -0.00053
H41 -0.00234 -0.00017 -0.00159
H42 0.00074 0.00020 0.00028
Sc1 0.00032 0.00054 0.00059
Sc2 -0.00025 -0.00025 0.00058
Sc3 0.00056 0.00340 0.00139
Sc4 -0.00038 -0.00003 0.00048
Sc5 0.00316 0.00011 0.01295
Sc6 0.00041 -0.00043 0.00011
Sc7 -0.00045 -0.00032 0.00070
Sc8 0.00067 -0.00297 0.00129
Sc9 -0.00009 -0.00011 0.00100
Sc10 0.00082 -0.00035 -0.00176
Sb1 -0.00155 -0.00005 0.00028
Sb2 0.00019 -0.00036 -0.00139
Sb3 0.00087 0.00006 -0.00035
Sb4 0.00017 0.00045 -0.00139

H1 moved by -0.01499 0.00000 0.00042; energy -48076.240931
H1 0.49723 0.02309 0.00183
H2 0.00017 0.00009 -0.00016
H3 0.00005 -0.00012 -0.00047
H4 0.00133 0.00213 0.00299
H5 0.00017 0.00022 0.00051
H6 -0.00083 0.00015 -0.00081
H7 -0.00004 0.00011 -0.00046
H8 0.00009 0.00003 0.00022
H9 -0.00101 -0.00225 -0.00269
H10 -0.00023 0.00003 0.00028
H11 -0.00025 -0.00008 0.00026
H12 0.00024 -0.00004 -0.00023
H13 -0.00041 0.00018 0.00016
H14 0.00063 -0.00015 0.00045
H15 0.00049 -0.00142 0.00175
H16 0.00027 0.00000 0.00026
H17 -0.00009 -0.00013 -0.00003
H18 0.00028 -0.00006 -0.00006
H19 -0.00048 0.00052 -0.00070
H20 -0.00026 -0.00017 0.00012
H21 -0.49004 -0.02262 0.00930
H22 0.00064 -0.00004 -0.00010
H23 -0.00071 0.00037 -0.00109
H24 -0.00074 -0.00065 -0.00122
H25 -0.00021 0.00033 -0.00018
H26 -0.00043 -0.00002 -0.00001
H27 0.00181 0.00015 0.00042
H28 0.00014 -0.00034 -0.00005
H29 0.00210 0.00009 0.00149
H30 -0.00071 -0.00045 -0.00017
H31 -0.00037 -0.00009 -0.00066
H32 -0.00039 -0.00006 0.00016
H33 0.00044 0.00183 0.00196
H34 0.00039 -0.00043 0.00087
H35 -0.00185 -0.00040 -0.00071
H36 -0.00023 0.00014 0.00006
H37 0.00019 0.00006 0.00043
H38 -0.00007 0.00017 -0.00029
H39 0.00021 -0.00015 -0.00006
H40 0.00035 0.00015 -0.00047
H41 -0.00233 -0.00017 -0.00159
H42 -0.00064 0.00022 -0.00020
Sc1 0.00049 -0.00045 -0.00023
Sc2 -0.00049 -0.00027 -0.00056
Sc3 -0.00017 -0.00216 -0.00097
Sc4 0.00007 -0.00004 0.00045
Sc5 -0.00333 0.00024 -0.01245
Sc6 0.00058 0.00057 -0.00069
Sc7 -0.00024 -0.00030 -0.00054
Sc8 -0.00017 0.00246 -0.00097
Sc9 -0.00024 -0.00010 -0.00012
Sc10 -0.00079 -0.00028 0.00202
Sb1 -0.00127 -0.00005 0.00056
Sb2 -0.00014 0.00042 0.00142
Sb3 0.00095 0.00006 -0.00019
Sb4 -0.00014 -0.00034 0.00139

H1 moved by 0.00000 0.01500 -0.00002; energy -48076.244560
H1 -0.02611 -0.00654 -0.00011
H2 0.00014 -0.00012 0.00003
H3 0.00021 0.00025 0.00038
H4 0.00125 0.00210 0.00297
H5 0.00003 -0.00002 0.00011
H6 -0.00067 0.00023 -0.00071
H7 -0.00004 0.00010 -0.00026
H8 0.00028 0.00005 -0.00002
H9 -0.00092 -0.00216 -0.00263
H10 -0.00006 0.00004 0.00023
H11 -0.00027 -0.00007 0.00026
H12 -0.00023 -0.00010 -0.00035
H13 -0.00042 0.00011 0.00015
H14 0.00041 -0.00003 0.00063
H15 -0.00031 -0.00005 0.00003
H16 0.00025 -0.00001 0.00015
H17 -0.00006 -0.00014 -0.00013
H18 0.00022 -0.00006 -0.00014
H19 -0.00047 0.00058 -0.00133
H20 -0.00022 -0.00016 0.00000
H21 0.02602 0.00008 -0.00069
H22 0.00001 0.00015 0.00002
H23 -0.00001 0.00149 -0.00225
H24 0.00056 0.00136 0.00199
H25 -0.00037 0.00054 0.00019
H26 -0.00046 -0.00001 0.00005
H27 0.00182 0.00016 0.00039
H28 0.00006 -0.00031 -0.00020
H29 0.00211 0.00009 0.00149
H30 0.00052 -0.00041 0.00018
H31 -0.00004 -0.00008 -0.00072
H32 0.00000 0.00009 -0.00001
H33 0.00052 -0.00014 0.00037
H34 0.00046 -0.00044 0.00124
H35 -0.00188 -0.00042 -0.00069
H36 -0.00030 0.00041 -0.00006
H37 0.00018 0.00006 0.00033
H38 -0.00015 0.00018 -0.00055
H39 0.00015 -0.00020 -0.00017
H40 0.00036 0.00020 -0.00049
H41 -0.00234 -0.00016 -0.00159
H42 0.00001 -0.00022 0.00005
Sc1 0.00039 0.00004 0.00021
Sc2 -0.00037 -0.00018 0.00004
Sc3 -0.00074 0.00075 0.00059
Sc4 -0.00016 0.00002 0.00046
Sc5 -0.00014 0.00254 0.00061
Sc6 0.00052 0.00007 -0.00032
Sc7 -0.00035 -0.00035 0.00010
Sc8 0.00125 -0.00023 -0.00027
Sc9 -0.00016 -0.00018 0.00045
Sc10 -0.00002 0.00125 0.00005
Sb1 -0.00141 -0.00005 0.00043
Sb2 0.00018 -0.00011 -0.00020
Sb3 0.00091 0.00005 -0.00027
Sb4 -0.00013 -0.00008 0.00020

H1 moved by 0.00000 -0.01500 0.00002; energy -48076.244566
H1 0.01690 0.00527 -0.00019
H2 0.00013 0.00028 -0.00003
H3 0.00032 -0.00039 0.00045
H4 0.00126 0.00208 0.00307
H5 0.00004 0.00042 0.00010
H6 -0.00094 0.00006 -0.00090
H7 -0.00004 0.00013 -0.00026
H8 0.00028 0.00002 -0.00001
H9 -0.00109 -0.00225 -0.00266
H10 -0.00006 0.00003 0.00024
H11 -0.00028 -0.00010 0.00031
H12 -0.00017 0.00000 -0.00033
H13 -0.00047 0.00026 0.00015
H14 0.00080 -0.00024 0.00038
H15 0.00061 0.00039 0.00027
H16 0.00025 -0.00001 0.00016
H17 -0.00005 -0.00014 -0.00013
H18 0.00022 -0.00007 -0.00012
H19 -0.00050 0.00063 -0.00091
H20 -0.00023 -0.00015 0.00002
H21 -0.01662 0.00150 0.00072
H22 -0.00005 -0.00020 -0.00002
H23 0.00043 -0.00152 0.00196
H24 0.00004 -0.00159 -0.00224
H25 -0.00009 0.00019 -0.00007
H26 -0.00044 -0.00005 -0.00001
H27 0.00182 0.00014 0.00041
H28 0.00008 -0.00029 -0.00016
H29 0.00210 0.00009 0.00149
H30 -0.00013 -0.00006 0.00022
H31 -0.00005 -0.00010 -0.00070
H32 -0.00004 -0.00021 0.00002
H33 -0.00030 0.00028 -0.00007
H34 0.00043 -0.00048 0.00123
H35 -0.00187 -0.00040 -0.00070
H36 -0.00031 -0.00009 -0.00005
H37 0.00018 0.00006 0.00033
H38 -0.00015 0.00016 -0.00054
H39 0.00013 -0.00019 -0.00019
H40 0.00039 0.00013 -0.00052
H41 -0.00233 -0.00017 -0.00159
H42 0.00006 0.00064 0.00002
Sc1 0.00042 0.00004 0.00013
Sc2 -0.00037 -0.00034 -0.00001
Sc3 0.00117 0.00041 -0.00027
Sc4 -0.00015 -0.00009 0.00046
Sc5 -0.00012 -0.00219 -0.00036
Sc6 0.00048 0.00008 -0.00028
Sc7 -0.00035 -0.00027 0.00006
Sc8 -0.00070 -0.00019 0.00050
Sc9 -0.00017 -0.00003 0.00041
Sc10 0.00002 -0.00187 0.00015
Sb1 -0.00141 -0.00006 0.00041
Sb2 -0.00013 0.00018 0.00026
Sb3 0.00091 0.00007 -0.00027
Sb4 0.00016 0.00018 -0.00017

H1 moved by -0.00109 -0.00158 0.01488; energy -48076.244397
H1 0.02927 0.00193 -0.02475
H2 0.00017 0.00007 -0.00014
H3 0.00032 -0.00010 0.00029
H4 0.00122 0.00208 0.00314
H5 0.00021 0.00024 0.00016
H6 -0.00059 0.00020 -0.00068
H7 -0.00003 0.00011 -0.00034
H8 0.00019 0.00003 0.00012
H9 -0.00104 -0.00223 -0.00274
H10 -0.00018 0.00003 0.00029
H11 -0.00031 -0.00008 0.00026
H12 0.00017 -0.00004 -0.00024
H13 -0.00049 0.00019 0.00018
H14 0.00036 -0.00003 0.00060
H15 0.00054 0.00052 0.00027
H16 0.00025 -0.00001 0.00023
H17 -0.00007 -0.00012 -0.00005
H18 0.00023 -0.00007 -0.00008
H19 -0.00072 0.00046 -0.00045
H20 -0.00024 -0.00018 0.00009
H21 -0.03653 -0.00164 0.01388
H22 0.00010 -0.00005 -0.00014
H23 0.00004 -0.00107 0.00092
H24 0.00007 0.00066 0.00055
H25 -0.00047 0.00036 0.00033
H26 -0.00048 -0.00003 -0.00001
H27 0.00181 0.00016 0.00038
H28 0.00010 -0.00031 -0.00011
H29 0.00210 0.00009 0.00149
H30 0.00074 -0.00019 0.00011
H31 -0.00020 -0.00009 -0.00070
H32 -0.00020 -0.00008 0.00012
H33 0.00036 -0.00009 0.00036
H34 0.00059 -0.00037 0.00137
H35 -0.00187 -0.00042 -0.00067
H36 -0.00020 0.00014 0.00006
H37 0.00018 0.00006 0.00040
H38 -0.00012 0.00017 -0.00042
H39 0.00017 -0.00018 -0.00011
H40 0.00043 0.00018 -0.00057
H41 -0.00232 -0.00016 -0.00158
H42 -0.00021 0.00025 0.00002
Sc1 0.00048 -0.00016 -0.00008
Sc2 -0.00048 -0.00026 -0.00044
Sc3 0.00013 -0.00084 -0.00010
Sc4 -0.00012 -0.00004 0.00049
Sc5 0.00652 0.00023 0.00585
Sc6 0.00057 0.00027 -0.00055
Sc7 -0.00029 -0.00031 -0.00032
Sc8 -0.00004 0.00119 -0.00016
Sc9 -0.00024 -0.00010 0.00010
Sc10 0.00074 -0.00051 0.00169
Sb1 -0.00132 -0.00005 0.00050
Sb2 -0.00014 0.00023 0.00084
Sb3 0.00097 0.00005 -0.00021
Sb4 -0.00012 -0.00013 0.00081

H1 moved by 0.00109 0.00158 -0.01488; energy -48076.244391
H1 -0.03759 -0.00243 0.02733
H2 0.00011 0.00009 0.00014
H3 0.00022 -0.00004 0.00053
H4 0.00129 0.00210 0.00290
H5 -0.00015 0.00016 0.00004
H6 -0.00102 0.00009 -0.00092
H7 -0.00005 0.00011 -0.00017
H8 0.00036 0.00003 -0.00017
H9 -0.00096 -0.00218 -0.00254
H10 0.00005 0.00003 0.00019
H11 -0.00025 -0.00008 0.00031
H12 -0.00058 -0.00006 -0.00044
H13 -0.00039 0.00018 0.00013
H14 0.00085 -0.00024 0.00041
H15 -0.00025 -0.00021 0.00002
H16 0.00025 -0.00001 0.00008
H17 -0.00004 -0.00016 -0.00021
H18 0.00020 -0.00006 -0.00018
H19 -0.00028 0.00075 -0.00177
H20 -0.00021 -0.00014 -0.00007
H21 0.04541 0.00249 -0.01567
H22 -0.00016 0.00000 0.00015
H23 0.00039 0.00103 -0.00118
H24 0.00055 -0.00087 -0.00076
H25 0.00001 0.00037 -0.00021
H26 -0.00043 -0.00003 0.00005
H27 0.00182 0.00014 0.00042
H28 0.00004 -0.00029 -0.00026
H29 0.00211 0.00009 0.00149
H30 -0.00035 -0.00028 0.00027
H31 0.00011 -0.00009 -0.00072
H32 0.00017 -0.00004 -0.00013
H33 -0.00014 0.00024 -0.00007
H34 0.00032 -0.00056 0.00110
H35 -0.00188 -0.00040 -0.00071
H36 -0.00041 0.00018 -0.00018
H37 0.00018 0.00006 0.00025
H38 -0.00017 0.00018 -0.00068
H39 0.00011 -0.00021 -0.00026
H40 0.00033 0.00015 -0.00044
H41 -0.00235 -0.00018 -0.00160
H42 0.00030 0.00017 0.00006
Sc1 0.00033 0.00025 0.00043
Sc2 -0.00026 -0.00025 0.00048
Sc3 0.00026 0.00206 0.00046
Sc4 -0.00019 -0.00003 0.00044
Sc5 -0.00714 0.00007 -0.00683
Sc6 0.00043 -0.00013 -0.00004
Sc7 -0.00040 -0.00031 0.00049
Sc8 0.00056 -0.00168 0.00043
Sc9 -0.00008 -0.00011 0.00078
Sc10 -0.00072 -0.00010 -0.00147
Sb1 -0.00150 -0.00006 0.00034
Sb2 0.00019 -0.00017 -0.00080
Sb3 0.00085 0.00007 -0.00034
Sb4 0.00015 0.00024 -0.00081

H2 moved by 0.01499 0.00000 -0.00042; energy -48076.244490
H1 -0.00004 0.00000 -0.00005
H2 -0.01597 -0.00027 0.00036
H3 0.00010 -0.00009 0.00040
H4 0.00162 0.00209 0.00294
H5 0.00046 0.00020 0.00590
H6 -0.00073 0.00026 -0.00097
H7 0.00000 0.00011 -0.00021
H8 0.00031 0.00004 -0.00006
H9 -0.00113 -0.00196 -0.00221
H10 -0.00009 0.00003 0.00026
H11 -0.00025 0.00003 0.00030
H12 -0.00195 -0.00005 0.00014
H13 -0.00044 0.00018 0.00006
H14 0.00063 -0.00016 0.00060
H15 0.00140 0.00250 0.00219
H16 0.00030 0.00002 0.00017
H17 -0.00007 -0.00017 -0.00015
H18 0.00021 -0.00007 -0.00012
H19 -0.00050 0.00059 -0.00110
H20 -0.00024 -0.00013 -0.00001
H21 0.00010 0.00015 0.00001
H22 0.00023 0.00000 0.00009
H23 0.00120 -0.00219 -0.00229
H24 0.00124 0.00197 -0.00213
H25 -0.00029 0.00042 0.00003
H26 -0.00041 -0.00013 0.00002
H27 0.00181 0.00015 0.00040
H28 0.00008 -0.00028 -0.00014
H29 0.00209 0.00009 0.00149
H30 0.00028 -0.00024 0.00015
H31 -0.00004 -0.00009 -0.00072
H32 -0.00165 -0.00005 -0.00029
H33 0.00139 -0.00223 0.00221
H34 0.00048 -0.00045 0.00122
H35 -0.00186 -0.00041 -0.00069
H36 0.00007 0.00011 -0.00630
H37 0.00022 0.00003 0.00034
H38 -0.00012 0.00018 -0.00050
H39 0.00015 -0.00021 -0.00014
H40 0.00043 0.00019 -0.00028
H41 -0.00231 -0.00016 -0.00158
H42 0.00023 0.00019 0.00006
Sc1 0.00032 0.00006 0.00011
Sc2 -0.00031 -0.00024 -0.00007
Sc3 0.01012 0.00055 -0.00040
Sc4 0.00162 -0.00001 0.00012
Sc5 -0.00112 0.00017 -0.00012
Sc6 0.00041 0.00005 -0.00038
Sc7 -0.00006 -0.00032 0.00003
Sc8 0.01022 -0.00011 -0.00025
Sc9 -0.00053 -0.00013 0.00062
Sc10 -0.00808 -0.00030 0.00038
Sb1 -0.00141 -0.00005 0.00042
Sb2 0.00049 0.00011 0.00029
Sb3 0.00094 0.00006 -0.00027
Sb4 0.00049 -0.00003 0.00030

H2 moved by -0.01499 0.00000 0.00042; energy -48076.244482
H1 0.00002 0.00000 -0.00012
H2 0.01625 0.00043 -0.00067
H3 0.00043 -0.00005 0.00044
H4 0.00089 0.00209 0.00310
H5 -0.00036 0.00019 -0.00573
H6 -0.00089 0.00004 -0.00063
H7 -0.00007 0.00012 -0.00031
H8 0.00025 0.00003 0.00002
H9 -0.00087 -0.00244 -0.00308
H10 -0.00004 0.00003 0.00022
H11 -0.00030 -0.00019 0.00029
H12 0.00154 -0.00004 -0.00081
H13 -0.00044 0.00018 0.00024
H14 0.00059 -0.00011 0.00041
H15 -0.00109 -0.00224 -0.00194
H16 0.00020 -0.00004 0.00015
H17 -0.00004 -0.00011 -0.00011
H18 0.00022 -0.00006 -0.00014
H19 -0.00048 0.00062 -0.00114
H20 -0.00020 -0.00018 0.00003
H21 0.00016 0.00016 0.00005
H22 -0.00027 -0.00004 -0.00008
H23 -0.00078 0.00207 0.00199
H24 -0.00065 -0.00211 0.00187
H25 -0.00018 0.00031 0.00008
H26 -0.00049 0.00007 0.00004
H27 0.00183 0.00015 0.00040
H28 0.00006 -0.00031 -0.00022
H29 0.00212 0.00009 0.00149
H30 0.00011 -0.00022 0.00025
H31 -0.00005 -0.00009 -0.00070
H32 0.00163 -0.00006 0.00030
H33 -0.00116 0.00245 -0.00195
H34 0.00042 -0.00048 0.00124
H35 -0.00188 -0.00041 -0.00070
H36 -0.00072 0.00021 0.00615
H37 0.00013 0.00009 0.00032
H38 -0.00018 0.00017 -0.00060
H39 0.00013 -0.00018 -0.00022
H40 0.00033 0.00014 -0.00073
H41 -0.00235 -0.00017 -0.00160
H42 -0.00017 0.00023 0.00002
Sc1 0.00050 0.00002 0.00023
Sc2 -0.00043 -0.00027 0.00009
Sc3 -0.00971 0.00043 0.00086
Sc4 -0.00193 -0.00006 0.00081
Sc5 0.00081 0.00018 0.00013
Sc6 0.00059 0.00010 -0.00022
Sc7 -0.00064 -0.00029 0.00012
Sc8 -0.00968 -0.00014 0.00062
Sc9 0.00020 -0.00008 0.00022
Sc10 0.00811 -0.00033 0.00006
Sb1 -0.00141 -0.00005 0.00042
Sb2 -0.00044 -0.00004 -0.00023
Sb3 0.00088 0.00006 -0.00027
Sb4 -0.00046 0.00013 -0.00027

H2 moved by 0.00000 0.01500 -0.00002; energy -48076.244040
H1 -0.00003 -0.00020 -0.00011
H2 -0.00019 -0.07567 0.00040
H3 0.00029 0.00666 0.00045
H4 0.00119 0.00273 0.00278
H5 0.00004 -0.00067 0.00017
H6 -0.00071 0.00009 -0.00054
H7 -0.00004 0.00004 -0.00026
H8 0.00027 0.00014 -0.00001
H9 -0.00058 -0.00212 -0.00159
H10 -0.00006 0.00003 0.00025
H11 -0.00034 -0.00085 -0.00255
H12 -0.00018 0.00427 -0.00036
H13 -0.00047 0.00007 0.00017
H14 0.00049 -0.00009 0.00032
H15 0.00197 0.00092 0.00158
H16 0.00022 0.00004 -0.00008
H17 -0.00004 -0.00014 -0.00011
H18 0.00022 -0.00012 -0.00012
H19 -0.00048 0.00052 -0.00106
H20 -0.00024 -0.00016 0.00000
H21 0.00014 -0.00004 0.00006
H22 -0.00002 0.00038 -0.00001
H23 -0.00140 0.00066 0.00145
H24 0.00189 0.00051 -0.00157
H25 -0.00023 0.00080 -0.00004
H26 -0.00039 -0.00078 0.00287
H27 0.00180 0.00017 0.00041
H28 0.00006 -0.00030 -0.00018
H29 0.00209 0.00007 0.00150
H30 0.00027 -0.00060 0.00006
H31 -0.00004 -0.00008 -0.00071
H32 -0.00003 0.00358 -0.00001
H33 -0.00171 0.00081 -0.00131
H34 0.00052 -0.00035 0.00120
H35 -0.00185 -0.00042 -0.00069
H36 -0.00032 -0.00090 0.00000
H37 0.00020 0.00011 0.00058
H38 -0.00015 0.00026 -0.00054
H39 0.00016 -0.00019 -0.00017
H40 0.00040 0.00041 -0.00053
H41 -0.00232 -0.00014 -0.00159
H42 0.00005 0.00055 0.00002
Sc1 0.00041 0.00005 0.00033
Sc2 -0.00037 0.00000 -0.00001
Sc3 -0.00120 0.03081 -0.01927
Sc4 -0.00016 0.00147 0.00044
Sc5 -0.00016 -0.00293 0.00000
Sc6 0.00049 0.00007 -0.00049
Sc7 -0.00034 -0.00054 0.00005
Sc8 0.00151 0.02877 0.01831
Sc9 -0.00017 -0.00201 0.00041
Sc10 0.00000 0.00394 0.00007
Sb1 -0.00141 -0.00005 0.00043
Sb2 0.00002 0.00017 0.00001
Sb3 0.00091 0.00006 -0.00028
Sb4 0.00001 0.00019 0.00007

H2 moved by 0.00000 -0.01500 0.00002; energy -48076.244038
H1 0.00000 0.00020 -0.00005
H2 0.00053 0.07584 0.00242
H3 0.00024 -0.00680 0.00042
H4 0.00132 0.00147 0.00327
H5 0.00004 0.00107 0.00019
H6 -0.00091 0.00020 -0.00106
H7 -0.00004 0.00019 -0.00026
H8 0.00028 -0.00007 -0.00003
H9 -0.00142 -0.00230 -0.00369
H10 -0.00006 0.00004 0.00023
H11 -0.00021 0.00063 0.00309
H12 -0.00020 -0.00437 -0.00032
H13 -0.00041 0.00029 0.00014
H14 0.00072 -0.00018 0.00069
H15 -0.00167 -0.00056 -0.00127
H16 0.00028 -0.00006 0.00039
H17 -0.00007 -0.00014 -0.00015
H18 0.00022 -0.00001 -0.00013
H19 -0.00050 0.00069 -0.00117
H20 -0.00020 -0.00015 0.00002
H21 0.00013 0.00036 0.00001
H22 -0.00003 -0.00043 0.00001
H23 0.00184 -0.00069 -0.00169
H24 -0.00127 -0.00074 0.00136
H25 -0.00023 -0.00007 0.00015
H26 -0.00051 0.00078 -0.00287
H27 0.00184 0.00013 0.00038
H28 0.00009 -0.00030 -0.00018
H29 0.00212 0.00011 0.00149
H30 0.00012 0.00014 0.00034
H31 -0.00005 -0.00010 -0.00071
H32 -0.00004 -0.00370 0.00000
H33 0.00193 -0.00069 0.00162
H34 0.00038 -0.00057 0.00125
H35 -0.00189 -0.00040 -0.00069
H36 -0.00032 0.00122 0.00007
H37 0.00015 0.00001 0.00008
H38 -0.00015 0.00009 -0.00055
H39 0.00013 -0.00019 -0.00020
H40 0.00035 -0.00008 -0.00047
H41 -0.00235 -0.00019 -0.00159
H42 0.00003 -0.00013 0.00005
Sc1 0.00040 0.00002 0.00001
Sc2 -0.00037 -0.00052 0.00003
Sc3 0.00157 -0.02769 0.01803
Sc4 -0.00015 -0.00155 0.00044
Sc5 -0.00015 0.00328 0.00000
Sc6 0.00052 0.00008 -0.00011
Sc7 -0.00036 -0.00007 0.00011
Sc8 -0.00102 -0.03116 -0.01966
Sc9 -0.00016 0.00179 0.00046
Sc10 0.00001 -0.00457 0.00013
Sb1 -0.00141 -0.00006 0.00042
Sb2 0.00002 -0.00011 0.00006
Sb3 0.00091 0.00007 -0.00027
Sb4 0.00002 -0.00008 -0.00003

H2 moved by -0.00109 -0.00158 0.01488; energy -48076.244173
H1 0.00014 0.00005 -0.00021
H2 0.00028 0.00670 -0.05641
H3 0.00019 -0.00082 -0.00170
H4 0.00109 0.00178 0.00301
H5 0.00112 0.00031 0.00434
H6 -0.00105 0.00043 -0.00106
H7 0.00002 0.00012 -0.00013
H8 0.00031 0.00002 0.00028
H9 -0.00034 -0.00115 -0.00157
H10 -0.00014 0.00004 0.00045
H11 -0.00007 -0.00101 0.00098
H12 -0.00231 -0.00051 -0.00019
H13 -0.00058 0.00018 0.00019
H14 0.00084 -0.00025 0.00062
H15 -0.00005 -0.00065 -0.00139
H16 0.00016 -0.00005 0.00086
H17 -0.00004 -0.00013 0.00000
H18 0.00033 -0.00006 0.00044
H19 -0.00044 0.00056 -0.00074
H20 -0.00021 -0.00017 0.00014
H21 0.00000 0.00015 -0.00005
H22 0.00076 -0.00009 0.00001
H23 0.00020 -0.00062 -0.00137
H24 -0.00011 0.00029 -0.00094
H25 -0.00025 0.00002 -0.00017
H26 -0.00026 0.00108 0.00007
H27 0.00170 0.00015 0.00043
H28 0.00011 -0.00029 0.00000
H29 0.00200 0.00008 0.00157
H30 0.00011 -0.00007 0.00066
H31 -0.00009 -0.00009 -0.00050
H32 0.00162 -0.00044 0.00042
H33 0.00028 0.00074 -0.00110
H34 0.00046 -0.00036 0.00094
H35 -0.00178 -0.00041 -0.00072
H36 -0.00159 0.00029 0.00621
H37 0.00008 0.00009 0.00099
H38 -0.00010 0.00016 -0.00050
H39 0.00018 -0.00021 0.00000
H40 0.00069 0.00010 -0.00082
H41 -0.00226 -0.00015 -0.00167
H42 -0.00098 0.00018 0.00001
Sc1 0.00027 0.00021 -0.00040
Sc2 -0.00030 -0.00029 -0.00076
Sc3 0.00030 -0.01335 0.02566
Sc4 -0.00077 -0.00021 -0.00125
Sc5 0.00020 0.00054 0.00190
Sc6 0.00036 -0.00010 -0.00084
Sc7 -0.00025 -0.00028 -0.00065
Sc8 0.00019 0.00808 0.02221
Sc9 -0.00034 0.00011 -0.00103
Sc10 0.00073 -0.00079 0.00316
Sb1 -0.00133 -0.00004 0.00046
Sb2 -0.00003 -0.00022 0.00032
Sb3 0.00100 0.00005 -0.00022
Sb4 -0.00004 0.00028 0.00029

H2 moved by 0.00109 0.00158 -0.01488; energy -48076.244186
H1 -0.00016 -0.00005 0.00004
H2 0.00005 -0.00714 0.05707
H3 0.00034 0.00069 0.00254
H4 0.00142 0.00239 0.00303
H5 -0.00108 0.00009 -0.00418
H6 -0.00057 -0.00013 -0.00055
H7 -0.00009 0.00011 -0.00038
H8 0.00025 0.00004 -0.00032
H9 -0.00164 -0.00323 -0.00369
H10 0.00001 0.00003 0.00003
H11 -0.00048 0.00086 -0.00041
H12 0.00194 0.00042 -0.00048
H13 -0.00030 0.00019 0.00013
H14 0.00038 -0.00002 0.00039
H15 0.00038 0.00100 0.00170
H16 0.00034 0.00003 -0.00055
H17 -0.00007 -0.00015 -0.00025
H18 0.00009 -0.00007 -0.00071
H19 -0.00054 0.00065 -0.00149
H20 -0.00024 -0.00015 -0.00012
H21 0.00026 0.00017 0.00012
H22 -0.00077 0.00004 -0.00002
H23 0.00021 0.00059 0.00113
H24 0.00071 -0.00052 0.00075
H25 -0.00022 0.00070 0.00028
H26 -0.00064 -0.00115 -0.00003
H27 0.00193 0.00015 0.00036
H28 0.00003 -0.00031 -0.00036
H29 0.00221 0.00011 0.00142
H30 0.00028 -0.00040 -0.00025
H31 0.00000 -0.00008 -0.00092
H32 -0.00167 0.00033 -0.00043
H33 -0.00004 -0.00061 0.00141
H34 0.00044 -0.00056 0.00152
H35 -0.00196 -0.00042 -0.00066
H36 0.00100 0.00002 -0.00642
H37 0.00027 0.00003 -0.00033
H38 -0.00019 0.00018 -0.00059
H39 0.00010 -0.00018 -0.00037
H40 0.00007 0.00022 -0.00019
H41 -0.00240 -0.00018 -0.00151
H42 0.00101 0.00024 0.00005
Sc1 0.00054 -0.00014 0.00074
Sc2 -0.00044 -0.00023 0.00078
Sc3 0.00006 0.01549 -0.02583
Sc4 0.00046 0.00014 0.00215
Sc5 -0.00050 -0.00019 -0.00191
Sc6 0.00064 0.00026 0.00025
Sc7 -0.00044 -0.00033 0.00080
Sc8 0.00030 -0.00893 -0.02206
Sc9 0.00001 -0.00032 0.00190
Sc10 -0.00070 0.00017 -0.00292
Sb1 -0.00149 -0.00006 0.00038
Sb2 0.00008 0.00029 -0.00025
Sb3 0.00082 0.00008 -0.00032
Sb4 0.00007 -0.00018 -0.00025

H3 moved by 0.01499 0.00000 -0.00042; energy -48076.244494
H1 0.00017 -0.00005 -0.00002
H2 -0.00002 0.00011 -0.00003
H3 -0.01556 0.00048 0.00118
H4 0.00142 0.00211 0.00328
H5 -0.00164 0.00020 -0.00020
H6 -0.00073 0.00007 -0.00092
H7 -0.00002 0.00011 -0.00022
H8 0.00027 0.00004 -0.00001
H9 -0.00110 -0.00247 -0.00255
H10 -0.00006 0.00003 0.00022
H11 -0.00025 -0.00019 0.00032
H12 0.00016 -0.00002 -0.00681
H13 -0.00046 0.00017 0.00015
H14 0.00057 -0.00010 0.00057
H15 0.00140 -0.00216 0.00215
H16 0.00030 -0.00004 0.00016
H17 -0.00007 -0.00011 -0.00015
H18 0.00025 -0.00007 -0.00018
H19 -0.00055 0.00062 -0.00115
H20 -0.00024 -0.00018 -0.00001
H21 0.00035 0.00014 -0.00004
H22 -0.00004 -0.00003 0.00003
H23 0.00118 0.00222 -0.00233
H24 0.00121 -0.00230 -0.00218
H25 -0.00039 0.00017 -0.00055
H26 -0.00042 0.00008 0.00003
H27 0.00181 0.00016 0.00039
H28 0.00008 -0.00031 -0.00014
H29 0.00210 0.00009 0.00149
H30 0.00066 -0.00029 0.00016
H31 -0.00008 -0.00009 -0.00070
H32 0.00046 -0.00005 0.00590
H33 0.00138 0.00240 0.00221
H34 0.00050 -0.00045 0.00124
H35 -0.00187 -0.00042 -0.00068
H36 -0.00216 0.00017 0.00044
H37 0.00023 0.00009 0.00034
H38 -0.00011 0.00018 -0.00049
H39 0.00015 -0.00018 -0.00014
H40 0.00041 0.00016 -0.00050
H41 -0.00232 -0.00016 -0.00158
H42 -0.00001 0.00021 0.00001
Sc1 0.00032 0.00000 0.00011
Sc2 -0.00008 -0.00025 -0.00001
Sc3 0.01017 0.00066 -0.00026
Sc4 -0.00054 -0.00002 0.00068
Sc5 -0.00852 0.00019 0.00056
Sc6 0.00041 0.00011 -0.00037
Sc7 -0.00029 -0.00032 0.00001
Sc8 0.01032 -0.00036 -0.00007
Sc9 0.00164 -0.00012 0.00010
Sc10 -0.00092 -0.00033 0.00004
Sb1 -0.00138 -0.00005 0.00043
Sb2 0.00050 -0.00005 0.00028
Sb3 0.00091 0.00006 -0.00027
Sb4 0.00050 0.00014 0.00029

H3 moved by -0.01499 0.00000 0.00042; energy -48076.244483
H1 -0.00019 0.00005 -0.00014
H2 0.00030 0.00005 0.00001
H3 0.01607 -0.00062 -0.00065
H4 0.00109 0.00207 0.00276
H5 0.00172 0.00019 0.00040
H6 -0.00088 0.00023 -0.00068
H7 -0.00006 0.00012 -0.00030
H8 0.00028 0.00003 -0.00002
H9 -0.00090 -0.00193 -0.00274
H10 -0.00006 0.00003 0.00025
H11 -0.00031 0.00003 0.00027
H12 -0.00058 -0.00008 0.00610
H13 -0.00042 0.00020 0.00015
H14 0.00064 -0.00017 0.00044
H15 -0.00108 0.00256 -0.00190
H16 0.00020 0.00002 0.00015
H17 -0.00004 -0.00017 -0.00010
H18 0.00018 -0.00006 -0.00008
H19 -0.00043 0.00059 -0.00108
H20 -0.00021 -0.00013 0.00004
H21 -0.00009 0.00018 0.00012
H22 -0.00001 -0.00001 -0.00003
H23 -0.00076 -0.00221 0.00203
H24 -0.00061 0.00202 0.00192
H25 -0.00007 0.00057 0.00066
H26 -0.00048 -0.00013 0.00003
H27 0.00182 0.00014 0.00041
H28 0.00006 -0.00028 -0.00022
H29 0.00211 0.00010 0.00149
H30 -0.00027 -0.00017 0.00024
H31 -0.00002 -0.00009 -0.00072
H32 -0.00048 -0.00007 -0.00593
H33 -0.00115 -0.00232 -0.00195
H34 0.00040 -0.00047 0.00121
H35 -0.00188 -0.00040 -0.00070
H36 0.00152 0.00014 -0.00054
H37 0.00013 0.00003 0.00032
H38 -0.00018 0.00017 -0.00060
H39 0.00013 -0.00021 -0.00022
H40 0.00034 0.00017 -0.00051
H41 -0.00234 -0.00018 -0.00160
H42 0.00008 0.00022 0.00005
Sc1 0.00049 0.00007 0.00023
Sc2 -0.00065 -0.00027 0.00003
Sc3 -0.00976 0.00062 0.00073
Sc4 0.00024 -0.00005 0.00024
Sc5 0.00820 0.00016 -0.00037
Sc6 0.00059 0.00004 -0.00023
Sc7 -0.00041 -0.00030 0.00015
Sc8 -0.00979 -0.00019 0.00045
Sc9 -0.00197 -0.00009 0.00075
Sc10 0.00094 -0.00030 0.00022
Sb1 -0.00144 -0.00005 0.00041
Sb2 -0.00046 0.00011 -0.00022
Sb3 0.00091 0.00006 -0.00027
Sb4 -0.00047 -0.00004 -0.00026

H3 moved by 0.00000 0.01500 -0.00002; energy -48076.244014
H1 0.00003 0.00032 -0.00008
H2 0.00011 0.00681 -0.00004
H3 0.00090 -0.07901 0.00237
H4 0.00104 0.00152 0.00249
H5 0.00002 0.00401 0.00010
H6 -0.00095 0.00003 -0.00102
H7 -0.00004 0.00020 -0.00025
H8 0.00028 -0.00003 -0.00001
H9 -0.00117 -0.00129 -0.00310
H10 -0.00006 0.00004 0.00024
H11 -0.00021 -0.00078 0.00315
H12 -0.00022 -0.00108 -0.00017
H13 -0.00041 0.00028 0.00013
H14 0.00069 -0.00008 0.00061
H15 -0.00167 0.00081 -0.00121
H16 0.00027 0.00005 0.00042
H17 -0.00007 -0.00014 -0.00014
H18 0.00022 0.00004 -0.00012
H19 -0.00050 0.00066 -0.00110
H20 -0.00021 -0.00016 0.00003
H21 0.00022 0.00056 0.00005
H22 -0.00004 -0.00022 0.00002
H23 0.00186 0.00066 -0.00170
H24 -0.00129 0.00057 0.00139
H25 -0.00049 -0.00004 0.00097
H26 -0.00051 -0.00084 -0.00287
H27 0.00183 0.00013 0.00040
H28 0.00009 -0.00030 -0.00017
H29 0.00211 0.00011 0.00149
H30 0.00011 0.00062 0.00022
H31 -0.00005 -0.00009 -0.00069
H32 0.00000 -0.00095 0.00013
H33 0.00197 0.00083 0.00159
H34 0.00037 -0.00055 0.00122
H35 -0.00188 -0.00039 -0.00070
H36 -0.00035 0.00457 -0.00004
H37 0.00015 0.00011 0.00009
H38 -0.00014 0.00009 -0.00055
H39 0.00013 -0.00019 -0.00019
H40 0.00034 0.00003 -0.00047
H41 -0.00234 -0.00019 -0.00159
H42 0.00003 0.00002 0.00003
Sc1 0.00039 0.00004 -0.00001
Sc2 -0.00035 -0.00050 -0.00001
Sc3 0.00172 0.03040 0.01922
Sc4 -0.00015 -0.00198 0.00046
Sc5 -0.00016 0.00446 -0.00007
Sc6 0.00050 0.00009 -0.00013
Sc7 -0.00035 -0.00004 0.00006
Sc8 -0.00112 0.03232 -0.02095
Sc9 -0.00016 0.00144 0.00036
Sc10 0.00001 -0.00340 0.00013
Sb1 -0.00141 -0.00006 0.00041
Sb2 0.00002 0.00018 0.00008
Sb3 0.00091 0.00007 -0.00027
Sb4 0.00002 0.00018 0.00001

H3 moved by 0.00000 -0.01500 0.00002; energy -48076.244016
H1 -0.00006 -0.00031 -0.00009
H2 0.00016 -0.00664 0.00006
H3 -0.00026 0.07888 0.00142
H4 0.00147 0.00266 0.00355
H5 0.00002 -0.00361 0.00010
H6 -0.00066 0.00026 -0.00058
H7 -0.00004 0.00003 -0.00026
H8 0.00028 0.00009 -0.00002
H9 -0.00082 -0.00312 -0.00218
H10 -0.00007 0.00002 0.00024
H11 -0.00034 0.00067 -0.00261
H12 -0.00019 0.00098 -0.00031
H13 -0.00047 0.00008 0.00018
H14 0.00052 -0.00020 0.00040
H15 0.00197 -0.00052 0.00151
H16 0.00023 -0.00007 -0.00010
H17 -0.00003 -0.00014 -0.00012
H18 0.00021 -0.00017 -0.00014
H19 -0.00048 0.00055 -0.00113
H20 -0.00024 -0.00016 -0.00001
H21 0.00004 -0.00025 0.00001
H22 -0.00001 0.00018 -0.00002
H23 -0.00141 -0.00074 0.00145
H24 0.00191 -0.00075 -0.00159
H25 0.00003 0.00075 -0.00086
H26 -0.00039 0.00072 0.00288
H27 0.00181 0.00017 0.00040
H28 0.00006 -0.00030 -0.00019
H29 0.00210 0.00007 0.00149
H30 0.00028 -0.00107 0.00019
H31 -0.00004 -0.00008 -0.00073
H32 -0.00002 0.00083 0.00003
H33 -0.00174 -0.00065 -0.00127
H34 0.00052 -0.00037 0.00123
H35 -0.00186 -0.00043 -0.00068
H36 -0.00026 -0.00426 -0.00008
H37 0.00021 0.00000 0.00057
H38 -0.00015 0.00025 -0.00055
H39 0.00016 -0.00020 -0.00018
H40 0.00041 0.00030 -0.00054
H41 -0.00232 -0.00014 -0.00159
H42 0.00004 0.00040 0.00004
Sc1 0.00042 0.00004 0.00035
Sc2 -0.00038 -0.00002 0.00004
Sc3 -0.00137 -0.03137 -0.02051
Sc4 -0.00015 0.00191 0.00048
Sc5 -0.00015 -0.00412 0.00002
Sc6 0.00050 0.00005 -0.00047
Sc7 -0.00035 -0.00057 0.00009
Sc8 0.00160 -0.03063 0.01954
Sc9 -0.00017 -0.00165 0.00044
Sc10 0.00002 0.00278 0.00011
Sb1 -0.00141 -0.00004 0.00043
Sb2 0.00002 -0.00010 0.00000
Sb3 0.00091 0.00005 -0.00027
Sb4 0.00001 -0.00009 0.00004

H3 moved by -0.00109 -0.00158 0.01488; energy -48076.244160
H1 0.00086 -0.00007 -0.00015
H2 0.00008 -0.00061 -0.00212
H3 0.00063 0.00826 -0.05860
H4 0.00164 0.00237 0.00408
H5 0.00168 -0.00021 0.00053
H6 -0.00104 -0.00011 -0.00087
H7 0.00000 0.00010 -0.00022
H8 0.00040 0.00004 0.00055
H9 -0.00089 -0.00323 -0.00248
H10 -0.00010 0.00003 0.00043
H11 -0.00009 0.00103 0.00036
H12 -0.00148 0.00005 0.00610
H13 -0.00048 0.00022 -0.00008
H14 0.00075 -0.00005 0.00045
H15 0.00035 0.00085 -0.00106
H16 0.00015 0.00002 0.00081
H17 -0.00004 -0.00015 0.00000
H18 0.00025 -0.00008 0.00016
H19 -0.00044 0.00054 -0.00083
H20 -0.00021 -0.00015 0.00014
H21 -0.00070 0.00021 0.00008
H22 0.00011 -0.00002 -0.00015
H23 -0.00011 0.00042 -0.00102
H24 0.00028 -0.00066 -0.00125
H25 -0.00098 0.00122 0.00204
H26 -0.00025 -0.00098 0.00069
H27 0.00172 0.00012 0.00046
H28 0.00011 -0.00031 0.00000
H29 0.00201 0.00009 0.00154
H30 0.00021 -0.00035 0.00017
H31 -0.00013 -0.00008 -0.00049
H32 0.00108 0.00003 0.00414
H33 -0.00011 -0.00081 -0.00143
H34 0.00035 -0.00039 0.00097
H35 -0.00179 -0.00036 -0.00075
H36 -0.00240 -0.00031 0.00008
H37 0.00009 0.00002 0.00103
H38 -0.00010 0.00018 -0.00042
H39 0.00018 -0.00018 0.00000
H40 0.00041 0.00022 -0.00026
H41 -0.00227 -0.00018 -0.00165
H42 -0.00009 0.00023 -0.00003
Sc1 0.00028 -0.00014 -0.00034
Sc2 -0.00028 -0.00023 -0.00070
Sc3 0.00011 0.00940 0.02188
Sc4 -0.00031 0.00016 -0.00099
Sc5 0.00066 -0.00029 0.00302
Sc6 0.00037 0.00025 -0.00088
Sc7 -0.00027 -0.00034 -0.00067
Sc8 0.00065 -0.01564 0.02643
Sc9 -0.00079 -0.00026 -0.00123
Sc10 0.00040 0.00002 0.00197
Sb1 -0.00132 -0.00007 0.00042
Sb2 -0.00004 0.00027 0.00029
Sb3 0.00099 0.00007 -0.00021
Sb4 -0.00005 -0.00021 0.00029

H3 moved by 0.00109 0.00158 -0.01488; energy -48076.244158
H1 -0.00085 0.00007 -0.00002
H2 0.00020 0.00079 0.00210
H3 -0.00002 -0.00905 0.06004
H4 0.00088 0.00180 0.00198
H5 -0.00162 0.00062 -0.00033
H6 -0.00057 0.00040 -0.00073
H7 -0.00008 0.00012 -0.00029
H8 0.00015 0.00003 -0.00059
H9 -0.00111 -0.00120 -0.00279
H10 -0.00002 0.00003 0.00004
H11 -0.00047 -0.00121 0.00021
H12 0.00113 -0.00015 -0.00689
H13 -0.00040 0.00015 0.00038
H14 0.00047 -0.00022 0.00056
H15 -0.00003 -0.00055 0.00137
H16 0.00035 -0.00004 -0.00050
H17 -0.00007 -0.00013 -0.00025
H18 0.00018 -0.00005 -0.00042
H19 -0.00054 0.00068 -0.00140
H20 -0.00024 -0.00016 -0.00011
H21 0.00093 0.00011 -0.00002
H22 -0.00016 -0.00003 0.00015
H23 0.00052 -0.00050 0.00079
H24 0.00031 0.00047 0.00105
H25 0.00048 -0.00045 -0.00185
H26 -0.00066 0.00095 -0.00066
H27 0.00192 0.00018 0.00033
H28 0.00003 -0.00029 -0.00036
H29 0.00220 0.00009 0.00144
H30 0.00019 -0.00012 0.00023
H31 0.00004 -0.00009 -0.00093
H32 -0.00115 -0.00015 -0.00418
H33 0.00035 0.00097 0.00174
H34 0.00054 -0.00053 0.00148
H35 -0.00195 -0.00046 -0.00063
H36 0.00181 0.00064 -0.00019
H37 0.00027 0.00010 -0.00038
H38 -0.00020 0.00016 -0.00067
H39 0.00010 -0.00021 -0.00036
H40 0.00035 0.00011 -0.00075
H41 -0.00240 -0.00016 -0.00153
H42 0.00016 0.00019 0.00010
Sc1 0.00053 0.00022 0.00068
Sc2 -0.00045 -0.00028 0.00072
Sc3 0.00026 -0.00873 -0.02161
Sc4 0.00000 -0.00023 0.00193
Sc5 -0.00097 0.00063 -0.00304
Sc6 0.00063 -0.00010 0.00028
Sc7 -0.00042 -0.00028 0.00083
Sc8 -0.00018 0.01629 -0.02669
Sc9 0.00047 0.00005 0.00205
Sc10 -0.00037 -0.00064 -0.00174
Sb1 -0.00150 -0.00004 0.00042
Sb2 0.00009 -0.00020 -0.00022
Sb3 0.00083 0.00006 -0.00034
Sb4 0.00008 0.00032 -0.00025

H4 moved by 0.01499 0.00000 -0.00042; energy -48076.244226
H1 -0.00008 0.00000 -0.00013
H2 0.00049 0.00002 -0.00016
H3 0.00043 -0.00026 0.00076
H4 -0.05419 -0.09216 -0.12141
H5 0.00003 0.00019 0.00008
H6 -0.00082 0.00008 -0.00081
H7 -0.00003 0.00011 -0.00026
H8 0.00027 0.00003 0.00000
H9 0.05180 0.09171 0.12209
H10 -0.00005 0.00003 0.00021
H11 -0.00028 -0.00007 0.00028
H12 -0.00019 -0.00008 -0.00030
H13 -0.00021 0.00049 0.00020
H14 0.00060 -0.00012 0.00048
H15 0.00014 0.00017 0.00015
H16 0.00025 -0.00001 0.00015
H17 -0.00006 -0.00014 -0.00013
H18 0.00021 -0.00006 -0.00013
H19 0.00012 0.00048 -0.00028
H20 -0.00023 -0.00016 0.00002
H21 0.00031 0.00024 0.00003
H22 0.00010 0.00001 0.00011
H23 0.00021 -0.00004 -0.00014
H24 0.00020 -0.00012 0.00007
H25 -0.00018 0.00020 0.00013
H26 -0.00045 -0.00003 0.00002
H27 0.00184 0.00007 0.00026
H28 0.00007 -0.00030 -0.00019
H29 0.00210 0.00012 0.00144
H30 0.00022 -0.00026 0.00014
H31 -0.00004 -0.00009 -0.00072
H32 -0.00004 -0.00006 0.00002
H33 0.00003 0.00007 0.00006
H34 0.00058 0.00023 0.00089
H35 -0.00194 -0.00037 -0.00059
H36 -0.00031 0.00018 -0.00009
H37 0.00018 0.00006 0.00033
H38 -0.00014 0.00017 -0.00054
H39 0.00014 -0.00020 -0.00019
H40 0.00121 0.00054 -0.00118
H41 -0.00232 -0.00022 -0.00151
H42 0.00053 -0.00021 -0.00042
Sc1 0.00039 0.00004 0.00018
Sc2 -0.00036 -0.00026 0.00002
Sc3 -0.00020 0.00024 0.00003
Sc4 -0.00015 -0.00003 0.00047
Sc5 -0.00005 0.00024 0.00001
Sc6 0.00048 0.00007 -0.00029
Sc7 -0.00032 -0.00031 0.00008
Sc8 0.00031 0.00012 0.00023
Sc9 -0.00017 -0.00011 0.00040
Sc10 0.00007 -0.00038 -0.00001
Sb1 -0.00141 -0.00004 0.00045
Sb2 0.00002 0.00004 0.00005
Sb3 0.00091 0.00005 -0.00017
Sb4 0.00001 0.00005 0.00002

H4 moved by -0.01499 0.00000 0.00042; energy -48076.244153
H1 0.00006 0.00001 -0.00004
H2 -0.00023 0.00013 0.00013
H3 0.00010 0.00013 0.00008
H4 0.06429 0.09774 0.12907
H5 0.00004 0.00020 0.00012
H6 -0.00080 0.00022 -0.00080
H7 -0.00005 0.00011 -0.00026
H8 0.00028 0.00003 -0.00003
H9 -0.06138 -0.09749 -0.12903
H10 -0.00008 0.00003 0.00026
H11 -0.00028 -0.00010 0.00029
H12 -0.00020 -0.00002 -0.00038
H13 -0.00069 -0.00013 0.00012
H14 0.00062 -0.00016 0.00052
H15 0.00018 0.00016 0.00015
H16 0.00025 -0.00001 0.00016
H17 -0.00005 -0.00014 -0.00013
H18 0.00022 -0.00007 -0.00013
H19 -0.00110 0.00074 -0.00195
H20 -0.00022 -0.00015 0.00000
H21 -0.00005 0.00008 0.00004
H22 -0.00014 -0.00005 -0.00011
H23 0.00022 -0.00002 -0.00012
H24 0.00041 -0.00009 -0.00029
H25 -0.00029 0.00054 -0.00002
H26 -0.00045 -0.00002 0.00002
H27 0.00179 0.00023 0.00054
H28 0.00007 -0.00030 -0.00017
H29 0.00211 0.00006 0.00155
H30 0.00018 -0.00020 0.00026
H31 -0.00005 -0.00009 -0.00069
H32 0.00000 -0.00006 -0.00002
H33 0.00021 0.00008 0.00025
H34 0.00033 -0.00115 0.00157
H35 -0.00181 -0.00045 -0.00079
H36 -0.00030 0.00013 -0.00002
H37 0.00018 0.00006 0.00033
H38 -0.00015 0.00017 -0.00055
H39 0.00014 -0.00019 -0.00018
H40 -0.00047 -0.00024 0.00018
H41 -0.00235 -0.00012 -0.00167
H42 -0.00045 0.00062 0.00049
Sc1 0.00043 0.00003 0.00016
Sc2 -0.00038 -0.00026 0.00001
Sc3 0.00061 0.00088 0.00034
Sc4 -0.00016 -0.00004 0.00046
Sc5 -0.00026 0.00011 -0.00002
Sc6 0.00052 0.00008 -0.00030
Sc7 -0.00037 -0.00031 0.00008
Sc8 0.00021 -0.00051 -0.00001
Sc9 -0.00016 -0.00010 0.00045
Sc10 -0.00005 -0.00025 0.00025
Sb1 -0.00141 -0.00006 0.00038
Sb2 0.00002 0.00003 0.00002
Sb3 0.00091 0.00007 -0.00037
Sb4 0.00002 0.00005 0.00001

H4 moved by 0.00000 0.01500 -0.00002; energy -48076.243363
H1 -0.00005 0.00001 -0.00010
H2 0.00013 0.00070 -0.00025
H3 0.00029 -0.00064 0.00066
H4 -0.10259 -0.16766 -0.22776
H5 0.00004 0.00021 0.00005
H6 -0.00101 0.00067 -0.00089
H7 -0.00004 0.00011 -0.00025
H8 0.00028 0.00003 -0.00001
H9 0.10283 0.16607 0.22949
H10 -0.00007 0.00003 0.00023
H11 -0.00027 -0.00007 0.00037
H12 -0.00019 -0.00009 -0.00025
H13 -0.00004 0.00044 0.00011
H14 0.00062 0.00006 0.00055
H15 0.00013 0.00014 0.00012
H16 0.00025 -0.00001 0.00017
H17 -0.00005 -0.00014 -0.00013
H18 0.00021 -0.00007 -0.00012
H19 -0.00030 0.00046 -0.00069
H20 -0.00023 -0.00016 0.00002
H21 0.00022 0.00031 0.00003
H22 -0.00012 0.00005 0.00007
H23 0.00023 -0.00006 -0.00018
H24 0.00019 -0.00003 0.00005
H25 -0.00026 0.00026 -0.00016
H26 -0.00045 -0.00004 0.00001
H27 0.00170 0.00011 0.00041
H28 0.00007 -0.00030 -0.00017
H29 0.00212 0.00016 0.00142
H30 0.00010 -0.00003 0.00043
H31 -0.00005 -0.00008 -0.00071
H32 -0.00003 -0.00007 0.00006
H33 0.00011 0.00011 0.00016
H34 0.00048 -0.00032 0.00091
H35 -0.00178 -0.00033 -0.00064
H36 -0.00032 0.00020 -0.00008
H37 0.00017 0.00006 0.00034
H38 -0.00015 0.00018 -0.00056
H39 0.00014 -0.00020 -0.00019
H40 0.00082 0.00013 -0.00083
H41 -0.00234 -0.00020 -0.00154
H42 -0.00015 0.00017 0.00016
Sc1 0.00040 0.00006 0.00018
Sc2 -0.00036 -0.00026 0.00001
Sc3 -0.00022 0.00011 -0.00184
Sc4 -0.00017 -0.00005 0.00044
Sc5 -0.00011 0.00026 -0.00003
Sc6 0.00050 0.00005 -0.00032
Sc7 -0.00035 -0.00031 0.00008
Sc8 0.00029 0.00029 0.00046
Sc9 -0.00018 -0.00010 0.00038
Sc10 0.00001 -0.00037 0.00016
Sb1 -0.00141 -0.00009 0.00044
Sb2 0.00003 0.00004 0.00004
Sb3 0.00092 0.00009 -0.00017
Sb4 0.00000 0.00004 0.00004

H4 moved by 0.00000 -0.01500 0.00002; energy -48076.243285
H1 0.00003 -0.00001 -0.00007
H2 0.00015 -0.00056 0.00024
H3 0.00024 0.00050 0.00020
H4 0.09974 0.17507 0.22180
H5 0.00003 0.00019 0.00015
H6 -0.00059 -0.00040 -0.00071
H7 -0.00004 0.00012 -0.00027
H8 0.00027 0.00003 -0.00002
H9 -0.09949 -0.17363 -0.22284
H10 -0.00006 0.00004 0.00024
H11 -0.00028 -0.00009 0.00020
H12 -0.00020 0.00000 -0.00042
H13 -0.00085 -0.00008 0.00020
H14 0.00060 -0.00034 0.00046
H15 0.00019 0.00019 0.00017
H16 0.00025 -0.00001 0.00014
H17 -0.00005 -0.00014 -0.00013
H18 0.00022 -0.00006 -0.00014
H19 -0.00069 0.00075 -0.00155
H20 -0.00022 -0.00016 0.00001
H21 0.00005 0.00001 0.00003
H22 0.00008 -0.00011 -0.00008
H23 0.00019 0.00001 -0.00007
H24 0.00042 -0.00018 -0.00027
H25 -0.00020 0.00047 0.00028
H26 -0.00045 -0.00001 0.00004
H27 0.00193 0.00019 0.00039
H28 0.00007 -0.00030 -0.00019
H29 0.00209 0.00002 0.00156
H30 0.00029 -0.00043 -0.00003
H31 -0.00005 -0.00010 -0.00071
H32 -0.00001 -0.00005 -0.00006
H33 0.00013 0.00004 0.00014
H34 0.00043 -0.00061 0.00155
H35 -0.00197 -0.00049 -0.00075
H36 -0.00029 0.00011 -0.00003
H37 0.00018 0.00006 0.00031
H38 -0.00015 0.00017 -0.00054
H39 0.00014 -0.00019 -0.00018
H40 -0.00007 0.00020 -0.00018
H41 -0.00233 -0.00014 -0.00164
H42 0.00023 0.00026 -0.00009
Sc1 0.00041 0.00002 0.00016
Sc2 -0.00038 -0.00026 0.00002
Sc3 0.00063 0.00099 0.00220
Sc4 -0.00014 -0.00002 0.00048
Sc5 -0.00020 0.00008 0.00003
Sc6 0.00050 0.00010 -0.00027
Sc7 -0.00035 -0.00030 0.00008
Sc8 0.00023 -0.00068 -0.00026
Sc9 -0.00015 -0.00012 0.00048
Sc10 0.00001 -0.00025 0.00010
Sb1 -0.00141 -0.00001 0.00039
Sb2 0.00001 0.00003 0.00003
Sb3 0.00090 0.00003 -0.00037
Sb4 0.00002 0.00006 -0.00001

H4 moved by -0.00109 -0.00158 0.01488; energy -48076.242882
H1 0.00003 -0.00005 0.00004
H2 0.00004 -0.00021 -0.00001
H3 0.00054 -0.00052 0.00138
H4 -0.12121 -0.20408 -0.26545
H5 0.00003 0.00019 0.00006
H6 -0.00073 0.00008 -0.00080
H7 -0.00003 0.00011 -0.00024
H8 0.00029 0.00003 -0.00001
H9 0.12183 0.20460 0.26451
H10 -0.00006 0.00003 0.00025
H11 -0.00028 -0.00005 0.00029
H12 -0.00018 -0.00007 -0.00022
H13 -0.00025 0.00025 0.00006
H14 0.00050 -0.00006 0.00053
H15 0.00014 0.00011 0.00021
H16 0.00025 -0.00001 0.00016
H17 -0.00005 -0.00014 -0.00012
H18 0.00021 -0.00007 -0.00012
H19 -0.00013 0.00063 -0.00078
H20 -0.00023 -0.00016 0.00002
H21 0.00018 0.00028 -0.00012
H22 -0.00011 0.00004 0.00013
H23 0.00021 -0.00006 -0.00011
H24 0.00037 -0.00004 -0.00020
H25 -0.00019 0.00024 0.00009
H26 -0.00045 -0.00004 0.00004
H27 0.00162 0.00017 0.00045
H28 0.00007 -0.00029 -0.00016
H29 0.00197 0.00002 0.00146
H30 0.00008 -0.00005 0.00025
H31 -0.00004 -0.00008 -0.00070
H32 -0.00003 -0.00006 0.00009
H33 0.00006 0.00012 0.00015
H34 0.00026 -0.00036 0.00079
H35 -0.00167 -0.00036 -0.00061
H36 -0.00033 0.00017 -0.00007
H37 0.00017 0.00006 0.00035
H38 -0.00015 0.00018 -0.00055
H39 0.00015 -0.00020 -0.00016
H40 -0.00020 -0.00012 -0.00037
H41 -0.00221 -0.00017 -0.00140
H42 -0.00015 0.00032 0.00007
Sc1 0.00041 0.00007 0.00014
Sc2 -0.00037 -0.00026 -0.00004
Sc3 0.00032 -0.00008 0.00019
Sc4 -0.00016 -0.00001 0.00044
Sc5 -0.00022 0.00006 -0.00025
Sc6 0.00051 0.00004 -0.00034
Sc7 -0.00036 -0.00031 0.00002
Sc8 0.00027 0.00035 0.00025
Sc9 -0.00018 -0.00013 0.00035
Sc10 -0.00006 -0.00020 0.00000
Sb1 -0.00141 -0.00007 0.00043
Sb2 0.00002 0.00004 0.00008
Sb3 0.00091 0.00008 -0.00028
Sb4 0.00002 0.00004 0.00004

H4 moved by 0.00109 0.00158 -0.01488; energy -48076.242818
H1 -0.00006 0.00005 -0.00021
H2 0.00025 0.00040 0.00000
H3 -0.00001 0.00039 -0.00055
H4 0.11396 0.19210 0.26607
H5 0.00004 0.00021 0.00015
H6 -0.00089 0.00021 -0.00080
H7 -0.00004 0.00012 -0.00027
H8 0.00027 0.00003 -0.00003
H9 -0.11408 -0.19286 -0.26437
H10 -0.00006 0.00004 0.00023
H11 -0.00028 -0.00011 0.00028
H12 -0.00021 -0.00003 -0.00046
H13 -0.00063 0.00011 0.00025
H14 0.00071 -0.00021 0.00048
H15 0.00018 0.00022 0.00009
H16 0.00026 -0.00001 0.00015
H17 -0.00006 -0.00014 -0.00014
H18 0.00023 -0.00006 -0.00014
H19 -0.00086 0.00058 -0.00146
H20 -0.00022 -0.00016 0.00000
H21 0.00008 0.00003 0.00018
H22 0.00006 -0.00009 -0.00014
H23 0.00022 0.00001 -0.00015
H24 0.00023 -0.00017 -0.00002
H25 -0.00028 0.00049 0.00002
H26 -0.00046 -0.00002 0.00000
H27 0.00202 0.00013 0.00035
H28 0.00007 -0.00030 -0.00020
H29 0.00224 0.00017 0.00153
H30 0.00032 -0.00041 0.00015
H31 -0.00006 -0.00009 -0.00072
H32 -0.00001 -0.00005 -0.00009
H33 0.00018 0.00003 0.00015
H34 0.00065 -0.00056 0.00168
H35 -0.00207 -0.00046 -0.00078
H36 -0.00028 0.00015 -0.00004
H37 0.00018 0.00006 0.00031
H38 -0.00015 0.00017 -0.00054
H39 0.00014 -0.00019 -0.00020
H40 0.00095 0.00045 -0.00065
H41 -0.00246 -0.00017 -0.00177
H42 0.00022 0.00011 0.00001
Sc1 0.00041 0.00001 0.00020
Sc2 -0.00037 -0.00026 0.00006
Sc3 0.00007 0.00122 0.00014
Sc4 -0.00015 -0.00006 0.00049
Sc5 -0.00009 0.00029 0.00025
Sc6 0.00049 0.00011 -0.00026
Sc7 -0.00034 -0.00031 0.00014
Sc8 0.00024 -0.00076 -0.00005
Sc9 -0.00015 -0.00008 0.00050
Sc10 0.00009 -0.00042 0.00025
Sb1 -0.00141 -0.00004 0.00040
Sb2 0.00002 0.00003 -0.00001
Sb3 0.00091 0.00005 -0.00026
Sb4 0.00000 0.00006 -0.00001

H5 moved by 0.01499 0.00000 -0.00042; energy -48076.243991
H1 -0.00014 0.00000 0.00009
H2 0.00039 0.00008 0.00097
H3 -0.00137 -0.00006 0.00196
H4 0.00126 0.00209 0.00302
H5 -0.08113 0.00034 0.01488
H6 -0.00083 0.00015 -0.00083
H7 -0.00008 0.00011 -0.00036
H8 0.00008 0.00003 -0.00012
H9 -0.00097 -0.00222 -0.00262
H10 -0.00009 0.00003 0.00030
H11 0.00055 0.00116 -0.00084
H12 0.00031 -0.00005 -0.00061
H13 -0.00045 0.00018 0.00015
H14 0.00063 -0.00014 0.00051
H15 0.00142 0.00237 -0.00112
H16 0.00049 0.00050 -0.00004
H17 -0.00014 -0.00019 -0.00011
H18 -0.00028 -0.00007 -0.00090
H19 -0.00049 0.00060 -0.00109
H20 -0.00032 -0.00010 0.00003
H21 0.00034 0.00016 0.00004
H22 0.00035 -0.00002 -0.00018
H23 0.00157 0.00013 -0.00068
H24 0.00164 -0.00028 -0.00065
H25 -0.00026 0.00037 0.00012
H26 0.00037 -0.00127 -0.00109
H27 0.00181 0.00015 0.00040
H28 0.00016 -0.00043 -0.00006
H29 0.00210 0.00009 0.00149
H30 0.00020 -0.00024 0.00017
H31 -0.00024 -0.00009 -0.00066
H32 -0.00045 -0.00006 -0.00053
H33 0.00139 -0.00214 -0.00112
H34 0.00044 -0.00046 0.00121
H35 -0.00187 -0.00041 -0.00070
H36 0.01568 0.00019 0.00324
H37 0.00042 -0.00045 0.00013
H38 0.00000 0.00017 -0.00030
H39 0.00023 -0.00006 -0.00007
H40 0.00039 0.00017 -0.00051
H41 -0.00233 -0.00016 -0.00159
H42 -0.00025 0.00020 -0.00023
Sc1 0.00002 -0.00039 0.00003
Sc2 -0.00009 -0.00026 -0.00067
Sc3 0.01088 0.00187 0.00081
Sc4 0.01045 -0.00003 -0.00605
Sc5 0.00028 0.00018 -0.00087
Sc6 0.00011 0.00051 -0.00044
Sc7 0.00031 -0.00031 -0.00019
Sc8 0.01106 -0.00166 0.00080
Sc9 0.00020 -0.00011 0.00179
Sc10 0.02460 -0.00033 -0.01215
Sb1 -0.00133 -0.00005 0.00037
Sb2 0.00105 -0.00192 0.00272
Sb3 0.00092 0.00006 -0.00032
Sb4 0.00105 0.00202 0.00272

H5 moved by -0.01499 0.00000 0.00042; energy -48076.243982
H1 0.00011 0.00001 -0.00025
H2 -0.00016 0.00008 -0.00104
H3 0.00189 -0.00008 -0.00111
H4 0.00126 0.00209 0.00303
H5 0.08350 0.00006 -0.01575
H6 -0.00078 0.00015 -0.00077
H7 0.00000 0.00011 -0.00014
H8 0.00048 0.00003 0.00008
H9 -0.00103 -0.00219 -0.00267
H10 -0.00004 0.00003 0.00018
H11 -0.00114 -0.00136 0.00143
H12 -0.00071 -0.00005 -0.00007
H13 -0.00042 0.00018 0.00016
H14 0.00058 -0.00014 0.00050
H15 -0.00105 -0.00197 0.00138
H16 0.00001 -0.00053 0.00037
H17 0.00004 -0.00008 -0.00015
H18 0.00072 -0.00006 0.00064
H19 -0.00049 0.00061 -0.00114
H20 -0.00013 -0.00021 -0.00001
H21 -0.00008 0.00015 0.00002
H22 -0.00043 -0.00003 0.00020
H23 -0.00116 -0.00023 0.00043
H24 -0.00105 0.00011 0.00043
H25 -0.00021 0.00036 -0.00001
H26 -0.00130 0.00125 0.00115
H27 0.00182 0.00015 0.00039
H28 -0.00002 -0.00016 -0.00029
H29 0.00211 0.00009 0.00149
H30 0.00019 -0.00022 0.00023
H31 0.00014 -0.00009 -0.00075
H32 0.00042 -0.00006 0.00054
H33 -0.00110 0.00222 0.00138
H34 0.00045 -0.00047 0.00124
H35 -0.00187 -0.00041 -0.00069
H36 -0.01621 0.00013 -0.00335
H37 -0.00006 0.00058 0.00054
H38 -0.00030 0.00017 -0.00078
H39 0.00005 -0.00033 -0.00029
H40 0.00036 0.00016 -0.00049
H41 -0.00233 -0.00017 -0.00159
H42 0.00034 0.00022 0.00031
Sc1 0.00079 0.00048 0.00030
Sc2 -0.00064 -0.00026 0.00070
Sc3 -0.01026 -0.00033 -0.00029
Sc4 -0.01083 -0.00004 0.00667
Sc5 -0.00061 0.00017 0.00087
Sc6 0.00089 -0.00037 -0.00017
Sc7 -0.00100 -0.00031 0.00035
Sc8 -0.01032 0.00085 -0.00038
Sc9 -0.00054 -0.00011 -0.00096
Sc10 -0.02729 -0.00029 0.01343
Sb1 -0.00148 -0.00005 0.00047
Sb2 -0.00099 0.00200 -0.00265
Sb3 0.00091 0.00006 -0.00022
Sb4 -0.00100 -0.00194 -0.00268

H5 moved by 0.00000 0.01500 -0.00002; energy -48076.244225
H1 -0.00003 -0.00022 -0.00007
H2 0.00008 -0.00079 -0.00002
H3 0.00025 0.00374 0.00042
H4 0.00125 0.00210 0.00301
H5 -0.00050 -0.05109 -0.00024
H6 -0.00080 0.00014 -0.00080
H7 -0.00004 0.00006 -0.00026
H8 0.00028 -0.00006 -0.00002
H9 -0.00099 -0.00220 -0.00265
H10 -0.00006 0.00009 0.00024
H11 0.00236 0.00254 -0.00260
H12 -0.00019 0.00096 -0.00034
H13 -0.00044 0.00018 0.00015
H14 0.00060 -0.00013 0.00051
H15 0.00255 0.00419 -0.00252
H16 0.00005 -0.00020 -0.00008
H17 0.00004 -0.00018 -0.00014
H18 0.00022 -0.00026 -0.00013
H19 -0.00049 0.00060 -0.00112
H20 -0.00033 -0.00020 0.00003
H21 0.00013 0.00039 0.00003
H22 -0.00002 0.00013 -0.00001
H23 -0.00013 -0.00010 -0.00020
H24 0.00068 -0.00020 -0.00004
H25 -0.00025 0.00039 0.00005
H26 -0.00301 0.00255 0.00284
H27 0.00182 0.00015 0.00039
H28 0.00015 -0.00028 -0.00004
H29 0.00211 0.00009 0.00150
H30 0.00021 -0.00025 0.00018
H31 -0.00005 -0.00014 -0.00071
H32 -0.00003 0.00185 -0.00001
H33 -0.00231 0.00414 0.00287
H34 0.00045 -0.00046 0.00123
H35 -0.00187 -0.00041 -0.00069
H36 -0.00034 0.00038 -0.00006
H37 0.00038 -0.00013 0.00057
H38 -0.00015 0.00047 -0.00054
H39 0.00006 -0.00017 -0.00032
H40 0.00037 0.00017 -0.00051
H41 -0.00234 -0.00017 -0.00159
H42 0.00003 0.00014 0.00003
Sc1 0.00094 0.00000 0.00048
Sc2 -0.00037 0.00006 0.00000
Sc3 0.00483 0.00674 0.00263
Sc4 -0.00017 0.00997 0.00052
Sc5 -0.00015 0.00008 0.00001
Sc6 -0.00003 0.00004 -0.00061
Sc7 -0.00034 -0.00030 0.00007
Sc8 -0.00390 0.00536 -0.00197
Sc9 -0.00015 -0.00057 0.00043
Sc10 0.00012 0.00747 0.00009
Sb1 -0.00141 -0.00005 0.00042
Sb2 -0.00089 0.00162 -0.00229
Sb3 0.00091 0.00006 -0.00027
Sb4 0.00092 0.00168 0.00237

H5 moved by 0.00000 -0.01500 0.00002; energy -48076.244220
H1 0.00001 0.00022 -0.00010
H2 0.00009 0.00096 -0.00004
H3 0.00024 -0.00388 0.00044
H4 0.00126 0.00208 0.00303
H5 -0.00078 0.05149 -0.00063
H6 -0.00081 0.00015 -0.00080
H7 -0.00004 0.00017 -0.00026
H8 0.00028 0.00013 -0.00002
H9 -0.00101 -0.00221 -0.00265
H10 -0.00006 -0.00003 0.00024
H11 -0.00286 -0.00268 0.00313
H12 -0.00018 -0.00106 -0.00035
H13 -0.00044 0.00019 0.00015
H14 0.00061 -0.00014 0.00050
H15 -0.00225 -0.00388 0.00285
H16 0.00045 0.00018 0.00039
H17 -0.00015 -0.00010 -0.00011
H18 0.00021 0.00013 -0.00013
H19 -0.00049 0.00061 -0.00111
H20 -0.00013 -0.00011 0.00000
H21 0.00012 -0.00007 0.00003
H22 -0.00003 -0.00018 0.00001
H23 0.00059 0.00007 -0.00007
H24 -0.00004 -0.00003 -0.00019
H25 -0.00021 0.00034 0.00006
H26 0.00216 -0.00264 -0.00285
H27 0.00182 0.00015 0.00040
H28 -0.00001 -0.00032 -0.00032
H29 0.00210 0.00009 0.00149
H30 0.00018 -0.00021 0.00022
H31 -0.00005 -0.00004 -0.00071
H32 -0.00003 -0.00197 -0.00001
H33 0.00253 -0.00397 -0.00254
H34 0.00045 -0.00047 0.00123
H35 -0.00188 -0.00041 -0.00069
H36 -0.00038 -0.00006 -0.00007
H37 -0.00002 0.00025 0.00009
H38 -0.00015 -0.00012 -0.00055
H39 0.00022 -0.00022 -0.00004
H40 0.00038 0.00015 -0.00050
H41 -0.00233 -0.00017 -0.00160
H42 0.00005 0.00028 0.00004
Sc1 -0.00013 0.00008 -0.00014
Sc2 -0.00037 -0.00057 0.00001
Sc3 -0.00380 -0.00473 -0.00180
Sc4 -0.00019 -0.01004 0.00061
Sc5 -0.00018 0.00026 0.00004
Sc6 0.00103 0.00011 0.00001
Sc7 -0.00035 -0.00031 0.00008
Sc8 0.00506 -0.00664 0.00271
Sc9 -0.00016 0.00036 0.00044
Sc10 0.00015 -0.00810 0.00009
Sb1 -0.00141 -0.00005 0.00042
Sb2 0.00092 -0.00158 0.00236
Sb3 0.00091 0.00007 -0.00027
Sb4 -0.00091 -0.00155 -0.00233

H5 moved by -0.00109 -0.00158 0.01488; energy -48076.244149
H1 -0.00042 0.00003 -0.00007
H2 0.00607 0.00017 0.00464
H3 0.00010 -0.00047 0.00072
H4 0.00124 0.00204 0.00297
H5 0.01900 0.00580 -0.05893
H6 -0.00082 0.00017 -0.00081
H7 -0.00036 0.00012 -0.00004
H8 0.00028 0.00004 0.00005
H9 -0.00096 -0.00215 -0.00255
H10 -0.00014 0.00003 0.00034
H11 -0.00227 -0.00247 0.00082
H12 0.00033 -0.00017 -0.00212
H13 -0.00044 0.00017 0.00012
H14 0.00062 -0.00015 0.00050
H15 -0.00261 -0.00491 0.00127
H16 0.00024 -0.00104 0.00071
H17 -0.00004 -0.00015 -0.00010
H18 0.00101 -0.00004 0.00114
H19 -0.00047 0.00059 -0.00104
H20 -0.00019 -0.00014 0.00003
H21 0.00034 0.00014 0.00021
H22 -0.00025 -0.00003 0.00015
H23 0.00049 -0.00089 -0.00046
H24 0.00049 0.00077 -0.00045
H25 -0.00022 0.00031 0.00006
H26 -0.00190 0.00181 -0.00006
H27 0.00178 0.00015 0.00041
H28 0.00013 -0.00041 0.00010
H29 0.00207 0.00009 0.00150
H30 0.00017 -0.00020 0.00028
H31 -0.00048 -0.00008 -0.00065
H32 -0.00056 -0.00027 -0.00138
H33 -0.00213 0.00427 0.00067
H34 0.00043 -0.00044 0.00116
H35 -0.00184 -0.00041 -0.00070
H36 -0.00513 0.00014 -0.00140
H37 0.00013 0.00112 0.00084
H38 -0.00002 0.00014 -0.00014
H39 0.00022 -0.00009 0.00013
H40 0.00040 0.00017 -0.00049
H41 -0.00230 -0.00016 -0.00161
H42 0.00020 0.00022 0.00012
Sc1 0.00009 -0.00034 -0.00071
Sc2 -0.00076 -0.00029 -0.00094
Sc3 -0.00026 -0.00230 0.00889
Sc4 -0.00891 -0.00108 0.01837
Sc5 0.00071 0.00019 0.00274
Sc6 0.00030 0.00046 -0.00114
Sc7 0.00040 -0.00031 0.00001
Sc8 0.00088 0.00124 0.00944
Sc9 -0.00119 -0.00005 0.00268
Sc10 -0.00699 -0.00114 0.01196
Sb1 -0.00112 -0.00005 0.00085
Sb2 0.00195 -0.00235 0.00141
Sb3 0.00101 0.00006 -0.00025
Sb4 0.00175 0.00210 0.00091

H5 moved by 0.00109 0.00158 -0.01488; energy -48076.244138
H1 0.00039 -0.00003 -0.00010
H2 -0.00567 0.00000 -0.00458
H3 0.00044 0.00032 0.00012
H4 0.00128 0.00214 0.00307
H5 -0.01988 -0.00519 0.06143
H6 -0.00079 0.00012 -0.00079
H7 0.00029 0.00011 -0.00050
H8 0.00027 0.00002 -0.00008
H9 -0.00104 -0.00225 -0.00274
H10 0.00002 0.00004 0.00014
H11 0.00171 0.00229 -0.00022
H12 -0.00072 0.00007 0.00143
H13 -0.00044 0.00019 0.00018
H14 0.00060 -0.00012 0.00050
H15 0.00291 0.00521 -0.00099
H16 0.00026 0.00106 -0.00040
H17 -0.00007 -0.00013 -0.00015
H18 -0.00060 -0.00009 -0.00144
H19 -0.00051 0.00062 -0.00120
H20 -0.00026 -0.00017 -0.00001
H21 -0.00007 0.00017 -0.00015
H22 0.00021 -0.00001 -0.00015
H23 -0.00006 0.00084 0.00021
H24 0.00012 -0.00098 0.00023
H25 -0.00025 0.00042 0.00006
H26 0.00097 -0.00184 0.00014
H27 0.00185 0.00015 0.00039
H28 0.00001 -0.00019 -0.00046
H29 0.00214 0.00010 0.00148
H30 0.00022 -0.00026 0.00012
H31 0.00039 -0.00009 -0.00077
H32 0.00051 0.00014 0.00138
H33 0.00237 -0.00413 -0.00040
H34 0.00046 -0.00049 0.00129
H35 -0.00191 -0.00041 -0.00068
H36 0.00436 0.00018 0.00130
H37 0.00023 -0.00105 -0.00019
H38 -0.00027 0.00021 -0.00095
H39 0.00007 -0.00030 -0.00049
H40 0.00035 0.00016 -0.00052
H41 -0.00236 -0.00018 -0.00157
H42 -0.00012 0.00020 -0.00005
Sc1 0.00072 0.00038 0.00107
Sc2 0.00002 -0.00022 0.00096
Sc3 0.00068 0.00349 -0.00860
Sc4 0.00966 0.00100 -0.01972
Sc5 -0.00105 0.00015 -0.00278
Sc6 0.00070 -0.00028 0.00056
Sc7 -0.00108 -0.00031 0.00014
Sc8 -0.00021 -0.00188 -0.00912
Sc9 0.00087 -0.00016 -0.00184
Sc10 0.00685 0.00052 -0.01191
Sb1 -0.00170 -0.00005 -0.00002
Sb2 -0.00192 0.00243 -0.00130
Sb3 0.00080 0.00007 -0.00030
Sb4 -0.00173 -0.00200 -0.00082

H6 moved by 0.01499 0.00000 -0.00042; energy -48076.241507
H1 0.00002 0.00013 0.00015
H2 0.00021 0.00018 -0.00023
H3 0.00033 -0.00021 0.00018
H4 0.00125 0.00189 0.00308
H5 0.00001 0.00020 0.00009
H6 -0.42363 -0.05557 -0.23020
H7 -0.00003 0.00012 -0.00025
H8 0.00027 0.00003 -0.00001
H9 -0.00090 -0.00255 -0.00263
H10 -0.00006 0.00003 0.00025
H11 -0.00028 -0.00008 0.00028
H12 -0.00016 -0.00003 -0.00035
H13 -0.00016 0.00030 -0.00021
H14 0.42103 0.05550 0.23049
H15 0.00011 0.00017 0.00015
H16 0.00025 -0.00001 0.00016
H17 -0.00007 -0.00014 -0.00012
H18 0.00021 -0.00006 -0.00011
H19 -0.00019 0.00031 -0.00081
H20 -0.00024 -0.00015 0.00002
H21 0.00022 -0.00007 -0.00020
H22 -0.00016 -0.00018 0.00031
H23 0.00017 -0.00004 -0.00001
H24 0.00031 -0.00010 -0.00009
H25 0.00068 0.00058 -0.00022
H26 -0.00046 -0.00003 0.00000
H27 0.00179 0.00006 0.00048
H28 0.00008 -0.00030 -0.00018
H29 0.00235 -0.00002 0.00132
H30 0.00113 0.00034 0.00057
H31 -0.00005 -0.00009 -0.00068
H32 -0.00004 -0.00006 -0.00001
H33 0.00008 0.00007 0.00019
H34 0.00015 -0.00027 0.00094
H35 -0.00179 -0.00033 -0.00073
H36 -0.00027 0.00014 -0.00007
H37 0.00018 0.00006 0.00033
H38 -0.00013 0.00017 -0.00055
H39 0.00014 -0.00019 -0.00019
H40 0.00012 0.00025 -0.00006
H41 -0.00240 -0.00032 -0.00191
H42 0.00039 0.00060 -0.00050
Sc1 0.00037 0.00001 0.00018
Sc2 -0.00032 -0.00026 0.00000
Sc3 0.00017 0.00055 0.00019
Sc4 -0.00015 -0.00005 0.00046
Sc5 -0.00015 0.00012 -0.00021
Sc6 0.00046 0.00011 -0.00029
Sc7 -0.00033 -0.00030 0.00008
Sc8 0.00002 -0.00020 0.00017
Sc9 -0.00016 -0.00010 0.00043
Sc10 0.00001 -0.00028 -0.00004
Sb1 -0.00132 -0.00008 0.00066
Sb2 0.00002 0.00004 0.00006
Sb3 0.00092 0.00008 -0.00020
Sb4 0.00002 0.00005 0.00005

H6 moved by -0.01499 0.00000 0.00042; energy -48076.241660
H1 -0.00004 -0.00013 -0.00031
H2 0.00006 -0.00001 0.00021
H3 0.00019 0.00007 0.00067
H4 0.00127 0.00230 0.00297
H5 0.00006 0.00019 0.00011
H6 0.39542 0.05000 0.20381
H7 -0.00005 0.00011 -0.00026
H8 0.00028 0.00003 -0.00002
H9 -0.00111 -0.00185 -0.00266
H10 -0.00007 0.00003 0.00023
H11 -0.00028 -0.00008 0.00030
H12 -0.00023 -0.00007 -0.00032
H13 -0.00072 0.00006 0.00052
H14 -0.39314 -0.04991 -0.20471
H15 0.00020 0.00016 0.00014
H16 0.00025 -0.00001 0.00016
H17 -0.00004 -0.00013 -0.00014
H18 0.00022 -0.00007 -0.00015
H19 -0.00080 0.00091 -0.00143
H20 -0.00021 -0.00016 0.00000
H21 0.00004 0.00039 0.00026
H22 0.00011 0.00013 -0.00031
H23 0.00025 -0.00002 -0.00025
H24 0.00030 -0.00011 -0.00012
H25 -0.00120 0.00014 0.00035
H26 -0.00045 -0.00003 0.00003
H27 0.00185 0.00024 0.00031
H28 0.00007 -0.00029 -0.00018
H29 0.00186 0.00021 0.00167
H30 -0.00075 -0.00083 -0.00019
H31 -0.00005 -0.00009 -0.00074
H32 0.00000 -0.00005 0.00001
H33 0.00016 0.00008 0.00011
H34 0.00075 -0.00066 0.00152
H35 -0.00196 -0.00050 -0.00065
H36 -0.00034 0.00018 -0.00004
H37 0.00018 0.00006 0.00033
H38 -0.00016 0.00018 -0.00055
H39 0.00014 -0.00020 -0.00017
H40 0.00064 0.00009 -0.00095
H41 -0.00226 -0.00001 -0.00126
H42 -0.00032 -0.00017 0.00057
Sc1 0.00045 0.00007 0.00016
Sc2 -0.00042 -0.00025 0.00003
Sc3 0.00022 0.00058 0.00012
Sc4 -0.00016 -0.00003 0.00046
Sc5 -0.00017 0.00022 0.00020
Sc6 0.00054 0.00004 -0.00031
Sc7 -0.00037 -0.00031 0.00008
Sc8 0.00051 -0.00019 0.00005
Sc9 -0.00017 -0.00012 0.00042
Sc10 0.00002 -0.00034 0.00029
Sb1 -0.00150 -0.00002 0.00018
Sb2 0.00002 0.00003 0.00001
Sb3 0.00090 0.00005 -0.00034
Sb4 0.00001 0.00005 -0.00001

H6 moved by 0.00000 0.01500 -0.00002; energy -48076.244553
H1 -0.00001 0.00008 -0.00002
H2 0.00026 0.00003 0.00028
H3 0.00018 -0.00019 0.00015
H4 0.00118 0.00264 0.00300
H5 0.00003 0.00020 0.00013
H6 -0.04959 -0.00691 -0.02650
H7 -0.00004 0.00012 -0.00026
H8 0.00027 0.00003 -0.00002
H9 -0.00118 -0.00228 -0.00282
H10 -0.00006 0.00003 0.00025
H11 -0.00028 -0.00009 0.00029
H12 -0.00020 -0.00005 -0.00036
H13 -0.00029 0.00015 0.00000
H14 0.04923 0.00463 0.02673
H15 0.00016 0.00017 0.00014
H16 0.00025 -0.00001 0.00015
H17 -0.00005 -0.00014 -0.00012
H18 0.00022 -0.00007 -0.00013
H19 -0.00097 0.00101 -0.00173
H20 -0.00022 -0.00015 0.00001
H21 -0.00007 0.00029 0.00020
H22 -0.00003 0.00007 -0.00024
H23 0.00021 -0.00001 -0.00015
H24 0.00030 -0.00010 -0.00011
H25 -0.00007 0.00041 -0.00005
H26 -0.00045 -0.00002 0.00001
H27 0.00176 0.00014 0.00047
H28 0.00007 -0.00030 -0.00018
H29 0.00198 0.00012 0.00148
H30 0.00073 -0.00001 0.00038
H31 -0.00005 -0.00009 -0.00070
H32 -0.00002 -0.00006 -0.00003
H33 0.00012 0.00008 0.00014
H34 0.00032 0.00000 0.00149
H35 -0.00179 -0.00036 -0.00073
H36 -0.00030 0.00016 -0.00004
H37 0.00018 0.00006 0.00032
H38 -0.00015 0.00017 -0.00054
H39 0.00014 -0.00019 -0.00018
H40 0.00044 0.00032 -0.00039
H41 -0.00235 -0.00009 -0.00136
H42 0.00046 0.00042 -0.00032
Sc1 0.00042 0.00002 0.00015
Sc2 -0.00037 -0.00026 0.00001
Sc3 0.00020 0.00078 0.00015
Sc4 -0.00016 -0.00004 0.00046
Sc5 -0.00016 0.00018 -0.00005
Sc6 0.00051 0.00010 -0.00029
Sc7 -0.00036 -0.00030 0.00008
Sc8 0.00026 -0.00045 0.00017
Sc9 -0.00017 -0.00011 0.00044
Sc10 0.00002 -0.00030 0.00025
Sb1 -0.00140 -0.00002 0.00046
Sb2 0.00003 0.00003 0.00003
Sb3 0.00088 0.00005 -0.00034
Sb4 0.00002 0.00005 0.00001

H6 moved by 0.00000 -0.01500 0.00002; energy -48076.244530
H1 -0.00001 -0.00008 -0.00015
H2 0.00002 0.00015 -0.00029
H3 0.00035 0.00004 0.00070
H4 0.00132 0.00156 0.00303
H5 0.00003 0.00020 0.00007
H6 0.05656 0.01076 0.02948
H7 -0.00004 0.00011 -0.00026
H8 0.00028 0.00003 -0.00001
H9 -0.00082 -0.00212 -0.00246
H10 -0.00006 0.00003 0.00023
H11 -0.00028 -0.00008 0.00029
H12 -0.00018 -0.00005 -0.00031
H13 -0.00059 0.00022 0.00031
H14 -0.05661 -0.00845 -0.03031
H15 0.00016 0.00016 0.00016
H16 0.00025 -0.00001 0.00016
H17 -0.00005 -0.00014 -0.00013
H18 0.00021 -0.00007 -0.00013
H19 0.00001 0.00018 -0.00049
H20 -0.00023 -0.00016 0.00001
H21 0.00034 0.00002 -0.00015
H22 -0.00001 -0.00012 0.00023
H23 0.00021 -0.00005 -0.00011
H24 0.00030 -0.00011 -0.00010
H25 -0.00040 0.00031 0.00016
H26 -0.00045 -0.00004 0.00002
H27 0.00188 0.00016 0.00032
H28 0.00007 -0.00030 -0.00018
H29 0.00223 0.00007 0.00150
H30 -0.00035 -0.00046 0.00002
H31 -0.00004 -0.00009 -0.00072
H32 -0.00002 -0.00006 0.00003
H33 0.00012 0.00007 0.00016
H34 0.00058 -0.00094 0.00097
H35 -0.00195 -0.00046 -0.00066
H36 -0.00031 0.00016 -0.00007
H37 0.00018 0.00006 0.00033
H38 -0.00015 0.00018 -0.00055
H39 0.00014 -0.00020 -0.00019
H40 0.00031 0.00000 -0.00062
H41 -0.00232 -0.00024 -0.00182
H42 -0.00038 0.00000 0.00038
Sc1 0.00040 0.00005 0.00019
Sc2 -0.00036 -0.00026 0.00001
Sc3 0.00019 0.00034 0.00015
Sc4 -0.00015 -0.00003 0.00047
Sc5 -0.00016 0.00017 0.00005
Sc6 0.00049 0.00005 -0.00030
Sc7 -0.00034 -0.00031 0.00008
Sc8 0.00026 0.00006 0.00007
Sc9 -0.00016 -0.00011 0.00041
Sc10 0.00001 -0.00033 0.00000
Sb1 -0.00142 -0.00009 0.00038
Sb2 0.00002 0.00004 0.00004
Sb3 0.00094 0.00007 -0.00021
Sb4 0.00001 0.00005 0.00002

H6 moved by -0.00109 -0.00158 0.01488; energy -48076.243996
H1 0.00000 0.00008 0.00002
H2 -0.00005 0.00034 -0.00026
H3 0.00015 -0.00026 0.00036
H4 0.00126 0.00196 0.00301
H5 0.00001 0.00020 0.00008
H6 -0.18428 -0.02359 -0.09607
H7 -0.00003 0.00011 -0.00024
H8 0.00027 0.00003 -0.00001
H9 -0.00095 -0.00236 -0.00254
H10 -0.00006 0.00004 0.00022
H11 -0.00028 -0.00008 0.00029
H12 -0.00015 -0.00007 -0.00034
H13 -0.00045 0.00008 0.00018
H14 0.18489 0.02440 0.09432
H15 0.00017 0.00018 0.00022
H16 0.00025 -0.00001 0.00016
H17 -0.00007 -0.00015 -0.00012
H18 0.00021 -0.00007 -0.00011
H19 -0.00031 0.00033 -0.00088
H20 -0.00024 -0.00015 0.00002
H21 -0.00007 0.00030 0.00018
H22 0.00001 -0.00037 0.00066
H23 0.00031 -0.00005 -0.00029
H24 0.00032 -0.00012 -0.00003
H25 -0.00026 0.00036 0.00028
H26 -0.00045 -0.00003 0.00000
H27 0.00186 0.00019 0.00035
H28 0.00008 -0.00031 -0.00018
H29 0.00190 0.00009 0.00143
H30 0.00055 -0.00007 0.00000
H31 -0.00002 -0.00009 -0.00078
H32 -0.00004 -0.00006 0.00001
H33 0.00011 0.00004 0.00025
H34 0.00040 -0.00045 0.00103
H35 -0.00193 -0.00047 -0.00063
H36 -0.00027 0.00017 -0.00008
H37 0.00018 0.00006 0.00033
H38 -0.00013 0.00017 -0.00055
H39 0.00014 -0.00019 -0.00018
H40 0.00035 0.00023 -0.00052
H41 -0.00234 0.00005 -0.00115
H42 -0.00070 -0.00017 0.00057
Sc1 0.00038 -0.00001 0.00017
Sc2 -0.00031 -0.00025 -0.00003
Sc3 0.00015 0.00046 0.00010
Sc4 -0.00015 -0.00004 0.00046
Sc5 -0.00025 0.00023 -0.00029
Sc6 0.00047 0.00012 -0.00029
Sc7 -0.00035 -0.00031 0.00006
Sc8 0.00041 -0.00009 0.00046
Sc9 -0.00015 -0.00010 0.00042
Sc10 -0.00013 -0.00043 -0.00037
Sb1 -0.00131 -0.00005 0.00059
Sb2 0.00003 0.00003 0.00008
Sb3 0.00091 0.00003 -0.00025
Sb4 0.00001 0.00006 0.00007

H6 moved by 0.00109 0.00158 -0.01488; energy -48076.243980
H1 -0.00003 -0.00008 -0.00019
H2 0.00033 -0.00017 0.00025
H3 0.00038 0.00012 0.00048
H4 0.00126 0.00222 0.00304
H5 0.00006 0.00020 0.00012
H6 0.18043 0.02276 0.10198
H7 -0.00004 0.00011 -0.00027
H8 0.00029 0.00003 -0.00002
H9 -0.00106 -0.00204 -0.00275
H10 -0.00007 0.00003 0.00026
H11 -0.00027 -0.00009 0.00029
H12 -0.00023 -0.00003 -0.00033
H13 -0.00043 0.00028 0.00012
H14 -0.18146 -0.02359 -0.10080
H15 0.00015 0.00015 0.00007
H16 0.00025 -0.00001 0.00015
H17 -0.00004 -0.00013 -0.00014
H18 0.00022 -0.00007 -0.00015
H19 -0.00067 0.00088 -0.00136
H20 -0.00021 -0.00017 0.00000
H21 0.00033 0.00000 -0.00012
H22 -0.00005 0.00034 -0.00068
H23 0.00011 -0.00001 0.00004
H24 0.00029 -0.00009 -0.00018
H25 -0.00023 0.00036 -0.00017
H26 -0.00045 -0.00002 0.00004
H27 0.00178 0.00011 0.00045
H28 0.00007 -0.00029 -0.00018
H29 0.00231 0.00009 0.00156
H30 -0.00016 -0.00038 0.00041
H31 -0.00007 -0.00009 -0.00064
H32 0.00000 -0.00006 -0.00001
H33 0.00013 0.00011 0.00004
H34 0.00050 -0.00048 0.00143
H35 -0.00182 -0.00035 -0.00075
H36 -0.00035 0.00014 -0.00003
H37 0.00018 0.00006 0.00032
H38 -0.00017 0.00017 -0.00054
H39 0.00014 -0.00020 -0.00019
H40 0.00041 0.00010 -0.00050
H41 -0.00233 -0.00038 -0.00202
H42 0.00079 0.00061 -0.00052
Sc1 0.00043 0.00009 0.00017
Sc2 -0.00043 -0.00026 0.00006
Sc3 0.00025 0.00066 0.00022
Sc4 -0.00016 -0.00003 0.00047
Sc5 -0.00006 0.00011 0.00029
Sc6 0.00053 0.00003 -0.00030
Sc7 -0.00034 -0.00030 0.00010
Sc8 0.00011 -0.00031 -0.00024
Sc9 -0.00018 -0.00011 0.00043
Sc10 0.00016 -0.00019 0.00062
Sb1 -0.00151 -0.00005 0.00024
Sb2 0.00002 0.00003 -0.00001
Sb3 0.00091 0.00009 -0.00030
Sb4 0.00002 0.00005 -0.00003

H7 moved by 0.01499 0.00000 -0.00042; energy -48076.243894
H1 -0.00001 0.00000 -0.00007
H2 0.00017 0.00009 0.00005
H3 0.00029 -0.00007 0.00047
H4 0.00127 0.00209 0.00303
H5 -0.00002 0.00020 -0.00024
H6 -0.00080 0.00014 -0.00080
H7 -0.09521 0.00017 0.00232
H8 0.00148 0.00003 -0.00170
H9 -0.00102 -0.00221 -0.00265
H10 -0.00005 0.00003 -0.00005
H11 -0.00020 -0.00008 0.00032
H12 -0.00031 -0.00005 -0.00032
H13 -0.00042 0.00015 0.00010
H14 0.00060 -0.00014 0.00050
H15 0.00020 0.00027 0.00022
H16 0.00061 -0.00032 -0.00045
H17 0.00261 -0.00111 -0.00048
H18 0.01594 -0.00006 0.00037
H19 -0.00046 0.00056 -0.00100
H20 0.00244 0.00082 -0.00033
H21 0.00013 0.00016 0.00004
H22 -0.00010 -0.00003 0.00001
H23 0.00016 0.00003 -0.00010
H24 0.00025 -0.00016 -0.00008
H25 -0.00023 0.00037 0.00007
H26 -0.00037 -0.00003 0.00005
H27 0.00176 0.00014 0.00039
H28 0.00185 -0.00355 -0.00209
H29 0.00205 0.00009 0.00150
H30 0.00019 -0.00023 0.00019
H31 0.00070 -0.00008 -0.00099
H32 0.00013 -0.00006 0.00013
H33 0.00016 -0.00003 0.00022
H34 0.00044 -0.00042 0.00116
H35 -0.00179 -0.00039 -0.00071
H36 -0.00038 0.00016 -0.00023
H37 0.00055 0.00037 -0.00029
H38 -0.00040 0.00018 -0.00065
H39 0.00192 0.00305 -0.00209
H40 0.00036 0.00019 -0.00044
H41 -0.00225 -0.00018 -0.00162
H42 0.00008 0.00021 0.00007
Sc1 0.01634 -0.01289 0.00441
Sc2 0.03310 -0.00025 -0.01273
Sc3 0.00012 0.00092 -0.00001
Sc4 -0.00117 -0.00003 0.00562
Sc5 0.00017 0.00017 -0.00024
Sc6 0.01640 0.01291 0.00388
Sc7 -0.00077 -0.00032 -0.00025
Sc8 0.00018 -0.00055 -0.00005
Sc9 0.00008 -0.00011 0.00167
Sc10 0.00014 -0.00031 -0.00026
Sb1 -0.00018 -0.00006 -0.00021
Sb2 0.00094 0.00116 0.00121
Sb3 0.00142 0.00011 0.00214
Sb4 0.00093 -0.00106 0.00119

H7 moved by -0.01499 0.00000 0.00042; energy -48076.243912
H1 -0.00001 0.00000 -0.00010
H2 0.00010 0.00008 -0.00006
H3 0.00024 -0.00007 0.00038
H4 0.00125 0.00209 0.00302
H5 0.00009 0.00020 0.00043
H6 -0.00081 0.00015 -0.00081
H7 0.09249 0.00006 -0.00170
H8 -0.00092 0.00004 0.00165
H9 -0.00099 -0.00220 -0.00264
H10 -0.00007 0.00003 0.00052
H11 -0.00036 -0.00009 0.00024
H12 -0.00008 -0.00005 -0.00036
H13 -0.00046 0.00022 0.00020
H14 0.00061 -0.00013 0.00051
H15 0.00012 0.00006 0.00007
H16 -0.00009 0.00026 0.00075
H17 -0.00270 0.00077 0.00022
H18 -0.01564 -0.00007 -0.00059
H19 -0.00052 0.00065 -0.00123
H20 -0.00287 -0.00108 0.00035
H21 0.00013 0.00016 0.00002
H22 0.00005 -0.00002 -0.00001
H23 0.00026 -0.00009 -0.00015
H24 0.00035 -0.00005 -0.00014
H25 -0.00024 0.00036 0.00004
H26 -0.00053 -0.00002 -0.00003
H27 0.00187 0.00016 0.00041
H28 -0.00178 0.00307 0.00176
H29 0.00216 0.00010 0.00148
H30 0.00020 -0.00023 0.00022
H31 -0.00076 -0.00009 -0.00044
H32 -0.00017 -0.00006 -0.00013
H33 0.00008 0.00018 0.00007
H34 0.00046 -0.00051 0.00130
H35 -0.00196 -0.00044 -0.00068
H36 -0.00023 0.00016 0.00012
H37 -0.00017 -0.00022 0.00093
H38 0.00010 0.00017 -0.00045
H39 -0.00170 -0.00355 0.00177
H40 0.00039 0.00014 -0.00056
H41 -0.00242 -0.00016 -0.00156
H42 -0.00001 0.00021 0.00000
Sc1 -0.01578 0.01369 -0.00423
Sc2 -0.03049 -0.00026 0.01185
Sc3 0.00028 0.00020 0.00032
Sc4 0.00078 -0.00005 -0.00463
Sc5 -0.00049 0.00017 0.00024
Sc6 -0.01565 -0.01348 -0.00464
Sc7 0.00013 -0.00030 0.00043
Sc8 0.00034 0.00016 0.00027
Sc9 -0.00041 -0.00010 -0.00079
Sc10 -0.00012 -0.00031 0.00051
Sb1 -0.00262 -0.00004 0.00105
Sb2 -0.00092 -0.00109 -0.00114
Sb3 0.00039 0.00001 -0.00268
Sb4 -0.00092 0.00117 -0.00117

H7 moved by 0.00000 0.01500 -0.00002; energy -48076.243937
H1 -0.00001 -0.00001 -0.00008
H2 0.00013 0.00000 -0.00001
H3 0.00026 0.00002 0.00042
H4 0.00126 0.00209 0.00302
H5 0.00003 0.00014 0.00010
H6 -0.00080 0.00015 -0.00080
H7 0.00154 -0.08955 0.00045
H8 0.00027 0.00230 0.00000
H9 -0.00100 -0.00220 -0.00265
H10 -0.00006 0.00017 0.00024
H11 -0.00022 0.00002 0.00044
H12 -0.00019 -0.00013 -0.00034
H13 -0.00044 0.00019 0.00014
H14 0.00061 -0.00014 0.00050
H15 0.00017 0.00018 0.00009
H16 -0.00066 0.00081 0.00142
H17 0.00077 -0.00014 -0.00033
H18 0.00030 0.00011 -0.00014
H19 -0.00049 0.00060 -0.00113
H20 -0.00107 -0.00020 0.00022
H21 0.00013 0.00016 0.00003
H22 -0.00003 -0.00001 0.00000
H23 0.00018 -0.00002 -0.00018
H24 0.00033 -0.00010 -0.00005
H25 -0.00023 0.00036 0.00006
H26 -0.00051 0.00008 -0.00012
H27 0.00185 0.00016 0.00038
H28 -0.00299 0.00529 0.00300
H29 0.00207 0.00009 0.00153
H30 0.00020 -0.00023 0.00020
H31 -0.00005 0.00000 -0.00069
H32 -0.00002 0.00023 0.00000
H33 0.00010 0.00009 0.00020
H34 0.00045 -0.00045 0.00123
H35 -0.00189 -0.00041 -0.00067
H36 -0.00031 0.00017 -0.00006
H37 0.00110 0.00090 -0.00093
H38 -0.00012 0.00414 -0.00055
H39 0.00320 0.00537 -0.00342
H40 0.00037 0.00016 -0.00050
H41 -0.00231 -0.00016 -0.00162
H42 0.00004 0.00019 0.00004
Sc1 -0.01510 0.02935 -0.00955
Sc2 -0.00055 0.00992 0.00005
Sc3 0.00009 0.00053 0.00032
Sc4 -0.00015 0.00225 0.00048
Sc5 -0.00015 0.00043 0.00000
Sc6 0.01449 0.02730 0.00872
Sc7 -0.00034 -0.00218 0.00008
Sc8 0.00036 -0.00023 -0.00006
Sc9 -0.00017 -0.00165 0.00043
Sc10 0.00002 -0.00045 0.00013
Sb1 -0.00139 -0.00101 0.00041
Sb2 0.00173 0.00170 0.00141
Sb3 0.00091 0.00188 -0.00030
Sb4 -0.00169 0.00172 -0.00136

H7 moved by 0.00000 -0.01500 0.00002; energy -48076.243933
H1 -0.00001 0.00002 -0.00008
H2 0.00015 0.00016 -0.00001
H3 0.00027 -0.00016 0.00042
H4 0.00126 0.00209 0.00302
H5 0.00003 0.00026 0.00010
H6 -0.00081 0.00014 -0.00080
H7 0.00137 0.08977 0.00023
H8 0.00027 -0.00223 -0.00001
H9 -0.00100 -0.00221 -0.00264
H10 -0.00007 -0.00010 0.00025
H11 -0.00033 -0.00019 0.00015
H12 -0.00019 0.00003 -0.00034
H13 -0.00044 0.00018 0.00016
H14 0.00061 -0.00013 0.00050
H15 0.00014 0.00015 0.00020
H16 0.00116 -0.00083 -0.00109
H17 -0.00091 -0.00010 0.00008
H18 0.00028 -0.00024 -0.00016
H19 -0.00049 0.00061 -0.00110
H20 0.00058 -0.00015 -0.00018
H21 0.00013 0.00016 0.00003
H22 -0.00002 -0.00004 0.00000
H23 0.00024 -0.00004 -0.00007
H24 0.00027 -0.00011 -0.00016
H25 -0.00023 0.00037 0.00005
H26 -0.00040 -0.00013 0.00017
H27 0.00179 0.00014 0.00041
H28 0.00313 -0.00588 -0.00341
H29 0.00214 0.00009 0.00146
H30 0.00019 -0.00023 0.00020
H31 -0.00005 -0.00018 -0.00070
H32 -0.00002 -0.00035 0.00000
H33 0.00013 0.00006 0.00010
H34 0.00045 -0.00047 0.00123
H35 -0.00186 -0.00041 -0.00071
H36 -0.00031 0.00015 -0.00006
H37 -0.00075 -0.00077 0.00160
H38 -0.00012 -0.00379 -0.00053
H39 -0.00292 -0.00577 0.00300
H40 0.00038 0.00017 -0.00051
H41 -0.00236 -0.00017 -0.00156
H42 0.00004 0.00023 0.00003
Sc1 0.01448 -0.02737 0.00923
Sc2 -0.00050 -0.01044 0.00009
Sc3 0.00030 0.00059 -0.00001
Sc4 -0.00015 -0.00232 0.00048
Sc5 -0.00016 -0.00009 0.00000
Sc6 -0.01492 -0.02905 -0.00998
Sc7 -0.00035 0.00156 0.00006
Sc8 0.00015 -0.00016 0.00027
Sc9 -0.00016 0.00144 0.00041
Sc10 0.00001 -0.00018 0.00013
Sb1 -0.00139 0.00091 0.00043
Sb2 -0.00168 -0.00165 -0.00133
Sb3 0.00092 -0.00176 -0.00028
Sb4 0.00172 -0.00159 0.00141

H7 moved by -0.00109 -0.00158 0.01488; energy -48076.244437
H1 0.00018 0.00000 -0.00016
H2 0.00019 0.00009 0.00012
H3 0.00031 -0.00008 0.00046
H4 0.00126 0.00210 0.00304
H5 -0.00007 0.00020 0.00037
H6 -0.00080 0.00014 -0.00079
H7 0.00798 0.00952 -0.02256
H8 0.00145 -0.00022 -0.00231
H9 -0.00100 -0.00222 -0.00265
H10 -0.00012 0.00002 0.00037
H11 -0.00019 -0.00011 0.00054
H12 -0.00039 -0.00004 -0.00029
H13 -0.00044 0.00020 0.00016
H14 0.00060 -0.00013 0.00048
H15 0.00014 0.00035 0.00030
H16 -0.00105 0.00218 -0.00034
H17 -0.00030 -0.00013 -0.00017
H18 -0.00766 -0.00009 -0.00207
H19 -0.00049 0.00065 -0.00112
H20 -0.00030 -0.00016 -0.00007
H21 -0.00004 0.00016 -0.00006
H22 -0.00028 -0.00003 0.00012
H23 0.00021 0.00012 -0.00005
H24 0.00029 -0.00025 -0.00004
H25 -0.00022 0.00037 0.00006
H26 -0.00035 -0.00002 0.00030
H27 0.00181 0.00013 0.00039
H28 -0.00238 0.00427 0.00001
H29 0.00212 0.00011 0.00148
H30 0.00020 -0.00024 0.00019
H31 0.00009 -0.00009 0.00012
H32 0.00022 -0.00009 0.00042
H33 0.00010 -0.00011 0.00029
H34 0.00046 -0.00049 0.00127
H35 -0.00186 -0.00040 -0.00067
H36 -0.00018 0.00016 -0.00006
H37 -0.00133 -0.00233 0.00011
H38 -0.00024 -0.00024 -0.00117
H39 -0.00296 -0.00591 0.00070
H40 0.00038 0.00014 -0.00049
H41 -0.00233 -0.00019 -0.00157
H42 0.00030 0.00022 0.00012
Sc1 0.00317 -0.00660 0.00955
Sc2 -0.00629 -0.00134 0.00898
Sc3 -0.00009 0.00163 -0.00024
Sc4 0.00341 -0.00029 -0.00560
Sc5 0.00038 0.00014 -0.00010
Sc6 0.00020 0.00084 0.00705
Sc7 -0.00048 -0.00011 0.00188
Sc8 -0.00006 -0.00125 -0.00025
Sc9 0.00037 0.00006 0.00209
Sc10 -0.00010 -0.00030 -0.00063
Sb1 0.00101 0.00000 0.00080
Sb2 0.00185 0.00275 0.00134
Sb3 0.00116 -0.00010 -0.00109
Sb4 0.00221 -0.00303 0.00164

H7 moved by 0.00109 0.00158 -0.01488; energy -48076.244425
H1 -0.00021 0.00000 -0.00001
H2 0.00009 0.00007 -0.00013
H3 0.00022 -0.00006 0.00039
H4 0.00126 0.00208 0.00300
H5 0.00013 0.00019 -0.00013
H6 -0.00081 0.00015 -0.00082
H7 -0.00832 -0.00950 0.02158
H8 -0.00090 0.00029 0.00228
H9 -0.00100 -0.00219 -0.00264
H10 -0.00002 0.00005 0.00011
H11 -0.00037 -0.00005 0.00005
H12 0.00001 -0.00006 -0.00038
H13 -0.00044 0.00016 0.00014
H14 0.00062 -0.00014 0.00052
H15 0.00018 -0.00002 0.00000
H16 0.00151 -0.00214 0.00067
H17 0.00020 -0.00014 -0.00009
H18 0.00812 -0.00004 0.00177
H19 -0.00049 0.00056 -0.00111
H20 -0.00015 -0.00016 0.00009
H21 0.00031 0.00016 0.00012
H22 0.00022 -0.00002 -0.00012
H23 0.00022 -0.00018 -0.00020
H24 0.00031 0.00005 -0.00017
H25 -0.00024 0.00036 0.00005
H26 -0.00055 -0.00004 -0.00025
H27 0.00183 0.00017 0.00041
H28 0.00254 -0.00487 -0.00033
H29 0.00209 0.00007 0.00150
H30 0.00019 -0.00022 0.00021
H31 -0.00020 -0.00008 -0.00155
H32 -0.00026 -0.00003 -0.00041
H33 0.00014 0.00027 0.00001
H34 0.00044 -0.00043 0.00119
H35 -0.00188 -0.00042 -0.00071
H36 -0.00044 0.00016 -0.00004
H37 0.00164 0.00237 0.00056
H38 -0.00006 0.00060 0.00008
H39 0.00326 0.00556 -0.00104
H40 0.00037 0.00018 -0.00052
H41 -0.00234 -0.00015 -0.00161
H42 -0.00023 0.00021 -0.00005
Sc1 -0.00236 0.00667 -0.00903
Sc2 0.00562 0.00081 -0.00879
Sc3 0.00048 -0.00052 0.00053
Sc4 -0.00360 0.00021 0.00633
Sc5 -0.00068 0.00020 0.00009
Sc6 0.00092 -0.00047 -0.00746
Sc7 -0.00020 -0.00051 -0.00170
Sc8 0.00056 0.00087 0.00044
Sc9 -0.00070 -0.00027 -0.00123
Sc10 0.00013 -0.00032 0.00087
Sb1 -0.00386 -0.00011 0.00003
Sb2 -0.00180 -0.00266 -0.00126
Sb3 0.00067 0.00022 0.00055
Sb4 -0.00217 0.00309 -0.00158

H8 moved by 0.01499 0.00000 -0.00042; energy -48076.244087
H1 0.00018 0.00000 -0.00016
H2 0.00017 0.00008 0.00002
H3 0.00026 -0.00007 0.00053
H4 0.00125 0.00210 0.00303
H5 -0.00017 0.00020 0.00009
H6 -0.00081 0.00014 -0.00081
H7 0.00124 0.00011 0.00108
H8 -0.06791 0.00001 -0.00716
H9 -0.00099 -0.00221 -0.00265
H10 -0.00069 0.00004 0.00075
H11 -0.00017 -0.00025 0.00056
H12 -0.00038 -0.00005 -0.00034
H13 -0.00045 0.00017 0.00015
H14 0.00062 -0.00013 0.00052
H15 0.00003 0.00031 0.00006
H16 0.00076 -0.00292 0.00182
H17 0.00143 -0.00265 0.00137
H18 -0.00058 -0.00006 0.00042
H19 -0.00049 0.00059 -0.00113
H20 0.00128 0.00237 0.00150
H21 -0.00008 0.00016 -0.00006
H22 -0.00008 -0.00002 0.00001
H23 0.00030 0.00007 -0.00030
H24 0.00039 -0.00021 -0.00028
H25 -0.00024 0.00037 0.00008
H26 -0.00034 0.00014 0.00029
H27 0.00184 0.00015 0.00040
H28 0.00154 -0.00031 0.00003
H29 0.00213 0.00009 0.00149
H30 0.00020 -0.00023 0.00019
H31 -0.00010 -0.00009 -0.00092
H32 -0.00049 -0.00006 0.00073
H33 -0.00001 -0.00007 0.00007
H34 0.00044 -0.00045 0.00122
H35 -0.00190 -0.00042 -0.00069
H36 0.00000 0.00016 -0.00016
H37 0.00069 0.00298 0.00200
H38 0.01555 0.00018 -0.00736
H39 0.00161 -0.00018 0.00002
H40 0.00038 0.00017 -0.00051
H41 -0.00236 -0.00016 -0.00158
H42 0.00008 0.00021 0.00006
Sc1 0.00998 -0.00147 -0.00189
Sc2 -0.00008 -0.00027 0.00019
Sc3 0.00003 0.00128 0.00024
Sc4 -0.00006 -0.00004 -0.00128
Sc5 -0.00003 0.00017 0.00104
Sc6 0.01009 0.00152 -0.00234
Sc7 0.01634 -0.00026 0.00972
Sc8 0.00008 -0.00091 0.00019
Sc9 0.00781 -0.00010 0.00399
Sc10 0.00049 -0.00031 0.00045
Sb1 -0.00229 -0.00003 -0.00008
Sb2 0.00136 0.00233 -0.00213
Sb3 0.00080 0.00004 -0.00011
Sb4 0.00136 -0.00225 -0.00215

H8 moved by -0.01499 0.00000 0.00042; energy -48076.244094
H1 -0.00021 0.00000 -0.00001
H2 0.00011 0.00008 -0.00003
H3 0.00027 -0.00007 0.00031
H4 0.00126 0.00208 0.00301
H5 0.00024 0.00020 0.00011
H6 -0.00080 0.00015 -0.00079
H7 -0.00133 0.00011 -0.00160
H8 0.07031 0.00005 0.00850
H9 -0.00101 -0.00220 -0.00264
H10 0.00059 0.00003 -0.00031
H11 -0.00039 0.00009 0.00000
H12 -0.00002 -0.00005 -0.00036
H13 -0.00043 0.00019 0.00015
H14 0.00060 -0.00014 0.00049
H15 0.00029 0.00002 0.00023
H16 -0.00030 0.00295 -0.00152
H17 -0.00149 0.00231 -0.00159
H18 0.00103 -0.00007 -0.00068
H19 -0.00049 0.00062 -0.00111
H20 -0.00168 -0.00262 -0.00144
H21 0.00035 0.00016 0.00012
H22 0.00003 -0.00002 -0.00001
H23 0.00012 -0.00013 0.00004
H24 0.00021 0.00000 0.00006
H25 -0.00023 0.00036 0.00003
H26 -0.00056 -0.00020 -0.00027
H27 0.00179 0.00015 0.00039
H28 -0.00140 -0.00024 -0.00038
H29 0.00208 0.00009 0.00150
H30 0.00019 -0.00023 0.00021
H31 0.00001 -0.00009 -0.00050
H32 0.00045 -0.00006 -0.00073
H33 0.00025 0.00022 0.00023
H34 0.00046 -0.00047 0.00124
H35 -0.00185 -0.00041 -0.00069
H36 -0.00061 0.00016 0.00004
H37 -0.00038 -0.00292 -0.00136
H38 -0.01575 0.00017 0.00620
H39 -0.00133 -0.00025 -0.00038
H40 0.00037 0.00015 -0.00050
H41 -0.00230 -0.00018 -0.00160
H42 0.00000 0.00021 0.00001
Sc1 -0.00896 0.00114 0.00200
Sc2 -0.00069 -0.00024 -0.00017
Sc3 0.00036 -0.00016 0.00008
Sc4 -0.00026 -0.00003 0.00223
Sc5 -0.00027 0.00017 -0.00105
Sc6 -0.00888 -0.00096 0.00151
Sc7 -0.01927 -0.00036 -0.01055
Sc8 0.00043 0.00052 0.00003
Sc9 -0.00826 -0.00012 -0.00304
Sc10 -0.00046 -0.00031 -0.00020
Sb1 -0.00054 -0.00007 0.00092
Sb2 -0.00133 -0.00229 0.00222
Sb3 0.00101 0.00008 -0.00039
Sb4 -0.00134 0.00238 0.00220

H8 moved by 0.00000 0.01500 -0.00002; energy -48076.244168
H1 -0.00001 0.00002 -0.00008
H2 0.00014 0.00019 -0.00001
H3 0.00027 -0.00013 0.00042
H4 0.00126 0.00209 0.00302
H5 0.00003 0.00010 0.00010
H6 -0.00081 0.00015 -0.00080
H7 -0.00004 0.00238 -0.00026
H8 -0.00042 -0.05862 0.00061
H9 -0.00100 -0.00220 -0.00264
H10 -0.00006 -0.00010 0.00024
H11 -0.00016 0.00020 -0.00001
H12 -0.00020 -0.00017 -0.00034
H13 -0.00044 0.00018 0.00015
H14 0.00061 -0.00014 0.00050
H15 0.00007 0.00014 0.00017
H16 -0.00239 0.00443 -0.00271
H17 -0.00347 0.00424 -0.00302
H18 0.00020 0.00220 -0.00011
H19 -0.00049 0.00061 -0.00112
H20 0.00320 0.00423 0.00285
H21 0.00013 0.00014 0.00003
H22 -0.00002 -0.00002 0.00000
H23 0.00018 -0.00001 -0.00009
H24 0.00033 -0.00009 -0.00015
H25 -0.00023 0.00037 0.00005
H26 -0.00057 0.00025 0.00031
H27 0.00181 0.00015 0.00039
H28 0.00042 -0.00054 -0.00025
H29 0.00211 0.00009 0.00150
H30 0.00020 -0.00023 0.00020
H31 -0.00005 0.00011 -0.00072
H32 -0.00001 -0.00026 0.00000
H33 0.00020 0.00005 0.00012
H34 0.00045 -0.00047 0.00124
H35 -0.00187 -0.00041 -0.00070
H36 -0.00030 0.00044 -0.00005
H37 0.00289 0.00454 0.00323
H38 -0.00022 0.00034 -0.00051
H39 -0.00017 -0.00041 -0.00011
H40 0.00038 0.00017 -0.00050
H41 -0.00234 -0.00017 -0.00159
H42 0.00004 0.00020 0.00004
Sc1 -0.00280 0.00874 0.00389
Sc2 -0.00038 -0.00095 -0.00001
Sc3 0.00007 0.00049 0.00021
Sc4 -0.00015 -0.00136 0.00046
Sc5 -0.00016 0.00027 0.00001
Sc6 0.00431 0.00963 -0.00465
Sc7 -0.00023 0.00843 0.00010
Sc8 0.00039 -0.00028 0.00006
Sc9 -0.00016 0.00848 0.00036
Sc10 0.00001 -0.00029 0.00013
Sb1 -0.00144 0.00096 0.00044
Sb2 0.00025 0.00111 -0.00138
Sb3 0.00090 -0.00041 -0.00025
Sb4 -0.00022 0.00111 0.00143

H8 moved by 0.00000 -0.01500 0.00002; energy -48076.244167
H1 -0.00002 -0.00001 -0.00008
H2 0.00014 -0.00002 -0.00001
H3 0.00026 -0.00001 0.00042
H4 0.00126 0.00209 0.00302
H5 0.00003 0.00029 0.00010
H6 -0.00081 0.00015 -0.00080
H7 -0.00003 -0.00215 -0.00023
H8 -0.00045 0.05869 0.00060
H9 -0.00100 -0.00220 -0.00265
H10 -0.00006 0.00017 0.00023
H11 -0.00039 -0.00036 0.00058
H12 -0.00020 0.00008 -0.00034
H13 -0.00044 0.00018 0.00016
H14 0.00061 -0.00014 0.00050
H15 0.00024 0.00019 0.00012
H16 0.00294 -0.00448 0.00305
H17 0.00335 -0.00451 0.00273
H18 0.00020 -0.00233 -0.00012
H19 -0.00049 0.00060 -0.00111
H20 -0.00366 -0.00456 -0.00286
H21 0.00013 0.00018 0.00003
H22 -0.00003 -0.00003 0.00000
H23 0.00024 -0.00004 -0.00017
H24 0.00027 -0.00012 -0.00007
H25 -0.00023 0.00036 0.00006
H26 -0.00034 -0.00031 -0.00028
H27 0.00182 0.00015 0.00040
H28 -0.00025 -0.00009 -0.00011
H29 0.00210 0.00009 0.00149
H30 0.00020 -0.00023 0.00020
H31 -0.00005 -0.00029 -0.00071
H32 -0.00002 0.00014 0.00000
H33 0.00003 0.00010 0.00018
H34 0.00044 -0.00046 0.00122
H35 -0.00188 -0.00041 -0.00069
H36 -0.00031 -0.00013 -0.00005
H37 -0.00249 -0.00440 -0.00254
H38 -0.00021 0.00001 -0.00052
H39 0.00048 0.00005 -0.00025
H40 0.00038 0.00016 -0.00050
H41 -0.00232 -0.00016 -0.00160
H42 0.00004 0.00022 0.00003
Sc1 0.00429 -0.00966 -0.00418
Sc2 -0.00039 0.00043 -0.00001
Sc3 0.00032 0.00063 0.00011
Sc4 -0.00015 0.00129 0.00046
Sc5 -0.00015 0.00007 0.00000
Sc6 -0.00264 -0.00850 0.00342
Sc7 -0.00024 -0.00905 0.00012
Sc8 0.00013 -0.00012 0.00016
Sc9 -0.00016 -0.00870 0.00033
Sc10 0.00002 -0.00033 0.00013
Sb1 -0.00141 -0.00106 0.00041
Sb2 -0.00021 -0.00101 0.00145
Sb3 0.00089 0.00053 -0.00024
Sb4 0.00024 -0.00103 -0.00140

H8 moved by -0.00109 -0.00158 0.01488; energy -48076.244178
H1 -0.00026 0.00000 0.00005
H2 0.00010 0.00008 0.00029
H3 0.00028 -0.00006 0.00099
H4 0.00127 0.00210 0.00303
H5 -0.00005 0.00021 0.00016
H6 -0.00080 0.00014 -0.00080
H7 -0.00185 -0.00012 -0.00277
H8 -0.00459 0.00598 -0.05892
H9 -0.00102 -0.00222 -0.00263
H10 -0.00078 0.00005 -0.00066
H11 -0.00023 -0.00099 0.00149
H12 0.00155 -0.00003 0.00184
H13 -0.00042 0.00014 0.00008
H14 0.00060 -0.00014 0.00050
H15 0.00011 0.00016 0.00024
H16 0.00234 -0.00388 0.00166
H17 0.00218 -0.00351 0.00044
H18 0.00079 -0.00031 -0.00121
H19 -0.00044 0.00054 -0.00094
H20 0.00129 0.00228 -0.00005
H21 0.00042 0.00016 0.00016
H22 -0.00010 -0.00003 0.00005
H23 0.00041 0.00003 0.00008
H24 0.00049 -0.00016 0.00011
H25 -0.00024 0.00036 0.00008
H26 -0.00038 0.00082 0.00115
H27 0.00176 0.00016 0.00040
H28 -0.00034 -0.00091 -0.00033
H29 0.00205 0.00008 0.00150
H30 0.00020 -0.00023 0.00019
H31 -0.00014 -0.00010 -0.00069
H32 -0.00072 -0.00004 0.00119
H33 0.00005 0.00009 0.00025
H34 0.00041 -0.00039 0.00110
H35 -0.00180 -0.00039 -0.00071
H36 -0.00029 0.00013 0.00042
H37 0.00169 0.00296 0.00118
H38 -0.00090 0.00015 -0.00191
H39 -0.00020 0.00046 -0.00035
H40 0.00036 0.00019 -0.00041
H41 -0.00225 -0.00017 -0.00162
H42 0.00012 0.00021 0.00007
Sc1 -0.00135 0.00088 0.01105
Sc2 -0.00006 -0.00018 0.00244
Sc3 0.00048 0.00081 -0.00127
Sc4 0.00098 0.00011 0.00233
Sc5 -0.00071 0.00017 -0.00101
Sc6 -0.00193 -0.00247 0.01132
Sc7 0.00372 -0.00122 0.01094
Sc8 0.00054 -0.00043 -0.00127
Sc9 0.00310 -0.00101 0.01473
Sc10 -0.00086 -0.00032 -0.00020
Sb1 -0.00120 -0.00018 0.00029
Sb2 -0.00170 -0.00206 0.00055
Sb3 0.00000 0.00017 0.00531
Sb4 -0.00166 0.00192 0.00023

H8 moved by 0.00109 0.00158 -0.01488; energy -48076.244170
H1 0.00023 0.00001 -0.00021
H2 0.00017 0.00008 -0.00030
H3 0.00024 -0.00009 -0.00014
H4 0.00124 0.00208 0.00301
H5 0.00012 0.00019 0.00004
H6 -0.00081 0.00015 -0.00080
H7 0.00179 0.00036 0.00226
H8 0.00419 -0.00621 0.05684
H9 -0.00099 -0.00219 -0.00266
H10 0.00065 0.00002 0.00116
H11 -0.00033 0.00079 -0.00091
H12 -0.00190 -0.00007 -0.00246
H13 -0.00046 0.00023 0.00023
H14 0.00062 -0.00013 0.00050
H15 0.00021 0.00018 0.00005
H16 -0.00186 0.00390 -0.00138
H17 -0.00227 0.00322 -0.00067
H18 -0.00036 0.00019 0.00094
H19 -0.00054 0.00067 -0.00130
H20 -0.00171 -0.00256 0.00011
H21 -0.00016 0.00015 -0.00010
H22 0.00005 -0.00002 -0.00005
H23 0.00002 -0.00008 -0.00033
H24 0.00011 -0.00005 -0.00032
H25 -0.00023 0.00037 0.00003
H26 -0.00052 -0.00084 -0.00110
H27 0.00187 0.00014 0.00040
H28 0.00049 0.00030 -0.00003
H29 0.00216 0.00011 0.00148
H30 0.00019 -0.00023 0.00022
H31 0.00005 -0.00007 -0.00072
H32 0.00066 -0.00008 -0.00116
H33 0.00019 0.00006 0.00005
H34 0.00048 -0.00054 0.00135
H35 -0.00195 -0.00043 -0.00068
H36 -0.00032 0.00019 -0.00053
H37 -0.00137 -0.00291 -0.00057
H38 0.00050 0.00020 0.00086
H39 0.00049 -0.00084 -0.00002
H40 0.00039 0.00013 -0.00060
H41 -0.00241 -0.00016 -0.00157
H42 -0.00004 0.00021 0.00001
Sc1 0.00230 -0.00102 -0.01073
Sc2 -0.00072 -0.00034 -0.00238
Sc3 -0.00008 0.00034 0.00155
Sc4 -0.00128 -0.00019 -0.00139
Sc5 0.00039 0.00017 0.00100
Sc6 0.00323 0.00310 -0.01209
Sc7 -0.00444 0.00061 -0.01057
Sc8 -0.00002 0.00002 0.00145
Sc9 -0.00278 0.00081 -0.01189
Sc10 0.00088 -0.00030 0.00045
Sb1 -0.00161 0.00008 0.00055
Sb2 0.00172 0.00211 -0.00050
Sb3 0.00186 -0.00006 -0.00597
Sb4 0.00167 -0.00180 -0.00022

H9 moved by 0.01499 0.00000 -0.00042; energy -48076.244161
H1 -0.00001 0.00009 -0.00011
H2 0.00002 0.00047 0.00065
H3 0.00017 -0.00023 0.00050
H4 0.06163 0.09768 0.12927
H5 0.00006 0.00021 0.00014
H6 -0.00070 -0.00003 -0.00076
H7 -0.00005 0.00012 -0.00026
H8 0.00028 0.00003 -0.00003
H9 -0.06334 -0.09884 -0.12982
H10 -0.00008 0.00003 0.00028
H11 -0.00027 -0.00010 0.00030
H12 -0.00024 -0.00002 -0.00034
H13 -0.00038 0.00043 0.00032
H14 0.00062 -0.00032 0.00049
H15 0.00021 0.00015 0.00012
H16 0.00025 -0.00001 0.00016
H17 -0.00004 -0.00014 -0.00014
H18 0.00022 -0.00006 -0.00013
H19 0.00026 0.00151 -0.00105
H20 -0.00021 -0.00015 0.00000
H21 0.00008 0.00007 0.00002
H22 -0.00015 -0.00021 -0.00027
H23 0.00020 -0.00003 -0.00013
H24 0.00041 -0.00010 -0.00030
H25 -0.00027 0.00040 0.00001
H26 -0.00045 -0.00002 0.00004
H27 0.00180 0.00024 0.00057
H28 0.00007 -0.00030 -0.00017
H29 0.00208 0.00003 0.00155
H30 0.00027 -0.00036 0.00031
H31 -0.00005 -0.00008 -0.00070
H32 0.00002 -0.00007 0.00001
H33 0.00018 0.00009 0.00013
H34 0.00089 -0.00043 0.00186
H35 -0.00173 -0.00053 -0.00091
H36 -0.00034 0.00013 -0.00001
H37 0.00018 0.00006 0.00033
H38 -0.00016 0.00017 -0.00055
H39 0.00014 -0.00019 -0.00018
H40 0.00075 0.00029 -0.00091
H41 -0.00227 -0.00012 -0.00162
H42 0.00001 0.00040 0.00021
Sc1 0.00044 0.00002 0.00015
Sc2 -0.00039 -0.00026 0.00002
Sc3 0.00056 0.00078 0.00015
Sc4 -0.00016 -0.00006 0.00044
Sc5 -0.00021 0.00010 0.00004
Sc6 0.00053 0.00009 -0.00031
Sc7 -0.00039 -0.00031 0.00009
Sc8 0.00026 -0.00042 0.00000
Sc9 -0.00017 -0.00009 0.00043
Sc10 0.00000 -0.00026 0.00033
Sb1 -0.00141 -0.00006 0.00038
Sb2 0.00002 0.00004 0.00002
Sb3 0.00085 0.00008 -0.00040
Sb4 0.00002 0.00005 0.00000

H9 moved by -0.01499 0.00000 0.00042; energy -48076.244228
H1 -0.00002 -0.00008 -0.00006
H2 0.00026 -0.00031 -0.00066
H3 0.00036 0.00010 0.00034
H4 -0.05155 -0.09213 -0.12163
H5 0.00000 0.00019 0.00006
H6 -0.00091 0.00032 -0.00084
H7 -0.00002 0.00011 -0.00026
H8 0.00027 0.00003 0.00000
H9 0.05374 0.09306 0.12288
H10 -0.00004 0.00004 0.00020
H11 -0.00028 -0.00007 0.00027
H12 -0.00015 -0.00008 -0.00033
H13 -0.00051 -0.00007 -0.00001
H14 0.00060 0.00004 0.00052
H15 0.00011 0.00018 0.00018
H16 0.00025 -0.00001 0.00015
H17 -0.00007 -0.00014 -0.00012
H18 0.00021 -0.00007 -0.00013
H19 -0.00124 -0.00027 -0.00119
H20 -0.00024 -0.00016 0.00002
H21 0.00017 0.00024 0.00004
H22 0.00010 0.00015 0.00027
H23 0.00022 -0.00003 -0.00013
H24 0.00020 -0.00011 0.00009
H25 -0.00020 0.00033 0.00010
H26 -0.00045 -0.00003 0.00000
H27 0.00183 0.00006 0.00022
H28 0.00007 -0.00030 -0.00019
H29 0.00213 0.00015 0.00143
H30 0.00012 -0.00010 0.00009
H31 -0.00004 -0.00009 -0.00072
H32 -0.00006 -0.00005 0.00000
H33 0.00005 0.00006 0.00017
H34 0.00003 -0.00050 0.00063
H35 -0.00201 -0.00029 -0.00047
H36 -0.00027 0.00018 -0.00010
H37 0.00018 0.00006 0.00033
H38 -0.00014 0.00018 -0.00054
H39 0.00014 -0.00020 -0.00019
H40 -0.00001 0.00003 -0.00010
H41 -0.00240 -0.00022 -0.00156
H42 0.00006 0.00002 -0.00014
Sc1 0.00037 0.00005 0.00019
Sc2 -0.00035 -0.00026 0.00001
Sc3 -0.00016 0.00034 0.00020
Sc4 -0.00015 -0.00001 0.00049
Sc5 -0.00010 0.00024 -0.00004
Sc6 0.00047 0.00006 -0.00029
Sc7 -0.00030 -0.00031 0.00007
Sc8 0.00026 0.00003 0.00021
Sc9 -0.00016 -0.00013 0.00043
Sc10 0.00002 -0.00036 -0.00008
Sb1 -0.00141 -0.00004 0.00046
Sb2 0.00003 0.00003 0.00005
Sb3 0.00097 0.00004 -0.00014
Sb4 0.00001 0.00005 0.00004

H9 moved by 0.00000 0.01500 -0.00002; energy -48076.243278
H1 0.00003 0.00005 -0.00010
H2 0.00041 0.00018 0.00107
H3 -0.00003 0.00085 -0.00053
H4 0.09941 0.17352 0.22228
H5 0.00002 0.00020 0.00015
H6 -0.00117 0.00007 -0.00100
H7 -0.00005 0.00012 -0.00027
H8 0.00027 0.00003 -0.00004
H9 -0.10055 -0.17587 -0.22331
H10 -0.00006 0.00004 0.00023
H11 -0.00028 -0.00013 0.00020
H12 -0.00020 -0.00001 -0.00045
H13 -0.00055 0.00012 0.00025
H14 0.00076 0.00006 0.00064
H15 0.00017 0.00022 0.00015
H16 0.00025 -0.00001 0.00013
H17 -0.00005 -0.00014 -0.00014
H18 0.00022 -0.00007 -0.00015
H19 0.00033 0.00098 -0.00107
H20 -0.00022 -0.00016 0.00000
H21 0.00007 0.00002 0.00003
H22 0.00009 -0.00002 0.00001
H23 0.00021 0.00000 -0.00009
H24 0.00039 -0.00011 -0.00023
H25 -0.00025 0.00055 0.00017
H26 -0.00046 -0.00001 0.00001
H27 0.00203 0.00026 0.00043
H28 0.00007 -0.00030 -0.00020
H29 0.00206 0.00004 0.00151
H30 0.00012 -0.00023 0.00000
H31 -0.00005 -0.00010 -0.00073
H32 -0.00002 -0.00004 -0.00009
H33 0.00013 0.00003 0.00014
H34 0.00077 -0.00028 0.00172
H35 -0.00203 -0.00046 -0.00074
H36 -0.00026 0.00013 -0.00002
H37 0.00018 0.00006 0.00030
H38 -0.00015 0.00017 -0.00054
H39 0.00014 -0.00019 -0.00018
H40 0.00053 0.00028 -0.00063
H41 -0.00228 -0.00008 -0.00161
H42 0.00005 0.00031 -0.00003
Sc1 0.00043 0.00003 0.00018
Sc2 -0.00039 -0.00026 0.00006
Sc3 0.00053 0.00134 0.00177
Sc4 -0.00015 -0.00003 0.00049
Sc5 -0.00016 0.00014 0.00003
Sc6 0.00052 0.00009 -0.00026
Sc7 -0.00035 -0.00031 0.00011
Sc8 0.00021 -0.00087 -0.00011
Sc9 -0.00014 -0.00011 0.00052
Sc10 -0.00003 -0.00024 0.00011
Sb1 -0.00141 0.00000 0.00040
Sb2 0.00002 0.00002 0.00001
Sb3 0.00090 0.00002 -0.00038
Sb4 0.00002 0.00006 -0.00002

H9 moved by 0.00000 -0.01500 0.00002; energy -48076.243359
H1 -0.00006 -0.00004 -0.00007
H2 -0.00013 -0.00001 -0.00108
H3 0.00056 -0.00098 0.00136
H4 -0.10224 -0.16618 -0.22819
H5 0.00005 0.00020 0.00005
H6 -0.00045 0.00022 -0.00061
H7 -0.00003 0.00011 -0.00024
H8 0.00028 0.00003 0.00000
H9 0.10388 0.16829 0.22995
H10 -0.00006 0.00002 0.00025
H11 -0.00027 -0.00004 0.00038
H12 -0.00018 -0.00009 -0.00022
H13 -0.00033 0.00024 0.00006
H14 0.00047 -0.00034 0.00037
H15 0.00015 0.00011 0.00014
H16 0.00025 -0.00001 0.00018
H17 -0.00006 -0.00014 -0.00012
H18 0.00021 -0.00007 -0.00011
H19 -0.00130 0.00022 -0.00117
H20 -0.00023 -0.00016 0.00002
H21 0.00020 0.00029 0.00004
H22 -0.00013 -0.00003 -0.00002
H23 0.00021 -0.00006 -0.00017
H24 0.00021 -0.00010 0.00001
H25 -0.00022 0.00019 -0.00006
H26 -0.00045 -0.00005 0.00003
H27 0.00161 0.00004 0.00037
H28 0.00007 -0.00030 -0.00016
H29 0.00215 0.00014 0.00147
H30 0.00027 -0.00023 0.00040
H31 -0.00004 -0.00007 -0.00069
H32 -0.00002 -0.00008 0.00010
H33 0.00011 0.00012 0.00016
H34 0.00015 -0.00064 0.00075
H35 -0.00172 -0.00036 -0.00064
H36 -0.00035 0.00019 -0.00008
H37 0.00017 0.00006 0.00036
H38 -0.00014 0.00018 -0.00055
H39 0.00014 -0.00020 -0.00018
H40 0.00022 0.00005 -0.00039
H41 -0.00239 -0.00026 -0.00157
H42 0.00003 0.00012 0.00010
Sc1 0.00039 0.00005 0.00016
Sc2 -0.00035 -0.00026 -0.00003
Sc3 -0.00013 -0.00022 -0.00143
Sc4 -0.00016 -0.00004 0.00044
Sc5 -0.00015 0.00020 -0.00003
Sc6 0.00049 0.00006 -0.00034
Sc7 -0.00034 -0.00031 0.00005
Sc8 0.00031 0.00047 0.00032
Sc9 -0.00019 -0.00010 0.00034
Sc10 0.00005 -0.00038 0.00014
Sb1 -0.00141 -0.00011 0.00043
Sb2 0.00003 0.00005 0.00006
Sb3 0.00092 0.00010 -0.00017
Sb4 0.00001 0.00004 0.00005

H9 moved by -0.00109 -0.00158 0.01488; energy -48076.242814
H1 0.00002 0.00001 -0.00017
H2 0.00058 0.00108 0.00103
H3 0.00040 -0.00061 0.00063
H4 0.11449 0.19366 0.26489
H5 0.00006 0.00020 0.00019
H6 -0.00076 -0.00001 -0.00070
H7 -0.00004 0.00011 -0.00026
H8 0.00028 0.00003 0.00000
H9 -0.11482 -0.19393 -0.26719
H10 -0.00008 0.00004 0.00023
H11 -0.00025 -0.00010 0.00035
H12 -0.00028 -0.00010 -0.00027
H13 -0.00097 -0.00016 0.00014
H14 0.00069 -0.00033 0.00046
H15 0.00018 0.00020 0.00009
H16 0.00025 -0.00001 0.00020
H17 -0.00005 -0.00014 -0.00013
H18 0.00023 -0.00007 -0.00010
H19 -0.00040 0.00071 -0.00112
H20 -0.00023 -0.00015 0.00001
H21 0.00000 0.00001 0.00033
H22 0.00013 -0.00002 -0.00003
H23 0.00019 -0.00001 -0.00021
H24 0.00019 -0.00012 -0.00007
H25 -0.00034 0.00058 -0.00002
H26 -0.00044 -0.00002 0.00005
H27 0.00215 0.00019 0.00045
H28 0.00007 -0.00030 -0.00020
H29 0.00222 0.00008 0.00168
H30 0.00033 -0.00039 0.00032
H31 -0.00006 -0.00010 -0.00071
H32 0.00001 -0.00005 0.00002
H33 0.00008 0.00004 0.00007
H34 0.00108 -0.00012 0.00163
H35 -0.00216 -0.00042 -0.00070
H36 -0.00037 0.00021 0.00009
H37 0.00017 0.00006 0.00037
H38 -0.00014 0.00018 -0.00054
H39 0.00014 -0.00019 -0.00019
H40 0.00028 0.00020 -0.00020
H41 -0.00250 -0.00020 -0.00173
H42 -0.00005 0.00022 0.00018
Sc1 0.00039 0.00001 0.00015
Sc2 -0.00035 -0.00025 0.00001
Sc3 0.00002 0.00085 -0.00036
Sc4 -0.00018 -0.00004 0.00034
Sc5 -0.00005 0.00018 0.00037
Sc6 0.00049 0.00010 -0.00030
Sc7 -0.00034 -0.00032 0.00010
Sc8 0.00031 -0.00050 0.00019
Sc9 -0.00019 -0.00010 0.00034
Sc10 0.00011 -0.00032 0.00040
Sb1 -0.00140 -0.00001 0.00040
Sb2 0.00003 0.00003 0.00001
Sb3 0.00092 0.00001 -0.00035
Sb4 0.00000 0.00006 0.00002

H9 moved by 0.00109 0.00158 -0.01488; energy -48076.242869
H1 -0.00004 0.00000 0.00001
H2 -0.00030 -0.00092 -0.00105
H3 0.00013 0.00047 0.00022
H4 -0.12171 -0.20558 -0.26420
H5 0.00001 0.00020 0.00001
H6 -0.00086 0.00030 -0.00090
H7 -0.00004 0.00012 -0.00025
H8 0.00028 0.00003 -0.00004
H9 0.12253 0.20563 0.26720
H10 -0.00004 0.00002 0.00024
H11 -0.00030 -0.00006 0.00023
H12 -0.00011 0.00000 -0.00040
H13 0.00008 0.00052 0.00016
H14 0.00053 0.00006 0.00054
H15 0.00014 0.00013 0.00021
H16 0.00025 -0.00001 0.00012
H17 -0.00006 -0.00014 -0.00013
H18 0.00020 -0.00006 -0.00015
H19 -0.00059 0.00050 -0.00111
H20 -0.00022 -0.00016 0.00001
H21 0.00027 0.00031 -0.00028
H22 -0.00018 -0.00003 0.00003
H23 0.00023 -0.00005 -0.00005
H24 0.00042 -0.00008 -0.00015
H25 -0.00012 0.00015 0.00013
H26 -0.00047 -0.00004 -0.00001
H27 0.00150 0.00011 0.00035
H28 0.00007 -0.00029 -0.00016
H29 0.00200 0.00010 0.00131
H30 0.00006 -0.00007 0.00009
H31 -0.00003 -0.00008 -0.00071
H32 -0.00005 -0.00007 -0.00002
H33 0.00015 0.00011 0.00023
H34 -0.00016 -0.00079 0.00082
H35 -0.00160 -0.00040 -0.00069
H36 -0.00025 0.00011 -0.00019
H37 0.00018 0.00006 0.00029
H38 -0.00016 0.00017 -0.00055
H39 0.00014 -0.00020 -0.00018
H40 0.00047 0.00012 -0.00081
H41 -0.00218 -0.00014 -0.00145
H42 0.00012 0.00020 -0.00010
Sc1 0.00042 0.00007 0.00019
Sc2 -0.00039 -0.00027 0.00001
Sc3 0.00038 0.00026 0.00071
Sc4 -0.00013 -0.00003 0.00058
Sc5 -0.00026 0.00016 -0.00038
Sc6 0.00052 0.00004 -0.00029
Sc7 -0.00035 -0.00030 0.00006
Sc8 0.00021 0.00012 0.00003
Sc9 -0.00014 -0.00011 0.00051
Sc10 -0.00008 -0.00031 -0.00014
Sb1 -0.00142 -0.00009 0.00044
Sb2 0.00001 0.00004 0.00006
Sb3 0.00090 0.00012 -0.00020
Sb4 0.00003 0.00005 0.00001

H10 moved by 0.01499 0.00000 -0.00042; energy -48076.243460
H1 0.00015 0.00001 -0.00019
H2 0.00011 0.00008 -0.00009
H3 0.00027 -0.00007 0.00037
H4 0.00127 0.00209 0.00302
H5 0.00000 0.00020 0.00002
H6 -0.00080 0.00015 -0.00079
H7 -0.00002 0.00011 -0.00030
H8 -0.00040 0.00003 -0.00074
H9 -0.00102 -0.00220 -0.00267
H10 -0.15204 0.00073 0.03398
H11 -0.00034 -0.00009 0.00002
H12 -0.00013 -0.00005 -0.00079
H13 -0.00035 0.00021 0.00018
H14 0.00061 -0.00014 0.00049
H15 0.00012 0.00007 0.00000
H16 0.00016 0.00001 -0.00013
H17 -0.00030 -0.00005 0.00077
H18 0.00017 -0.00007 -0.00023
H19 -0.00055 0.00060 -0.00109
H20 -0.00047 -0.00025 0.00092
H21 -0.00005 0.00015 -0.00004
H22 0.00032 -0.00002 -0.00014
H23 0.00023 -0.00006 -0.00025
H24 0.00032 -0.00008 -0.00023
H25 -0.00023 0.00036 0.00004
H26 -0.00052 -0.00002 -0.00025
H27 0.00197 0.00040 0.00019
H28 0.00036 -0.00104 -0.00130
H29 0.00229 -0.00023 0.00124
H30 0.00019 -0.00023 0.00021
H31 -0.00047 -0.00010 -0.00055
H32 -0.00023 -0.00006 -0.00046
H33 0.00008 0.00017 0.00000
H34 0.00059 -0.00048 0.00125
H35 -0.00151 -0.00069 -0.00026
H36 -0.00028 0.00016 -0.00009
H37 0.00008 0.00004 0.00005
H38 0.00058 0.00017 -0.00037
H39 0.00045 0.00055 -0.00129
H40 0.00033 0.00014 -0.00052
H41 -0.00178 0.00028 -0.00104
H42 -0.00027 0.00021 -0.00013
Sc1 0.00146 -0.00125 -0.00013
Sc2 -0.00019 -0.00026 -0.00101
Sc3 0.00027 -0.00008 0.00096
Sc4 -0.00026 -0.00004 0.00089
Sc5 -0.00020 0.00017 0.00105
Sc6 0.00157 0.00139 -0.00060
Sc7 0.00269 -0.00032 0.00611
Sc8 0.00033 0.00044 0.00090
Sc9 0.00000 -0.00010 0.00151
Sc10 -0.00011 -0.00031 0.00104
Sb1 -0.00120 -0.00002 0.00042
Sb2 0.00009 0.00057 -0.00158
Sb3 0.14660 -0.00074 -0.03654
Sb4 0.00009 -0.00049 -0.00160

H10 moved by -0.01499 0.00000 0.00042; energy -48076.243535
H1 -0.00019 0.00000 0.00002
H2 0.00017 0.00008 0.00008
H3 0.00026 -0.00007 0.00047
H4 0.00124 0.00210 0.00302
H5 0.00006 0.00020 0.00019
H6 -0.00081 0.00015 -0.00081
H7 -0.00005 0.00011 -0.00020
H8 0.00095 0.00003 0.00074
H9 -0.00098 -0.00221 -0.00262
H10 0.14229 -0.00059 -0.03021
H11 -0.00021 -0.00007 0.00057
H12 -0.00026 -0.00005 0.00014
H13 -0.00053 0.00016 0.00013
H14 0.00061 -0.00013 0.00051
H15 0.00019 0.00026 0.00030
H16 0.00035 -0.00002 0.00047
H17 0.00019 -0.00024 -0.00107
H18 0.00025 -0.00006 -0.00001
H19 -0.00043 0.00061 -0.00114
H20 0.00002 -0.00006 -0.00093
H21 0.00033 0.00016 0.00011
H22 -0.00038 -0.00002 0.00015
H23 0.00019 0.00000 0.00000
H24 0.00028 -0.00013 0.00002
H25 -0.00024 0.00037 0.00007
H26 -0.00038 -0.00004 0.00030
H27 0.00166 -0.00009 0.00059
H28 -0.00019 0.00048 0.00101
H29 0.00192 0.00041 0.00174
H30 0.00020 -0.00023 0.00020
H31 0.00038 -0.00007 -0.00086
H32 0.00020 -0.00006 0.00049
H33 0.00016 -0.00002 0.00031
H34 0.00030 -0.00045 0.00121
H35 -0.00223 -0.00013 -0.00113
H36 -0.00033 0.00016 -0.00002
H37 0.00027 0.00008 0.00063
H38 -0.00088 0.00018 -0.00071
H39 -0.00014 -0.00099 0.00099
H40 0.00042 0.00019 -0.00049
H41 -0.00288 -0.00063 -0.00215
H42 0.00036 0.00021 0.00021
Sc1 -0.00063 0.00142 0.00036
Sc2 -0.00056 -0.00025 0.00102
Sc3 0.00012 0.00121 -0.00068
Sc4 -0.00004 -0.00003 0.00000
Sc5 -0.00011 0.00017 -0.00108
Sc6 -0.00055 -0.00132 -0.00011
Sc7 -0.00350 -0.00030 -0.00620
Sc8 0.00019 -0.00085 -0.00072
Sc9 -0.00033 -0.00011 -0.00071
Sc10 0.00014 -0.00031 -0.00082
Sb1 -0.00160 -0.00008 0.00039
Sb2 -0.00005 -0.00051 0.00171
Sb3 -0.13515 0.00079 0.03302
Sb4 -0.00006 0.00060 0.00169

H10 moved by 0.00000 0.01500 -0.00002; energy -48076.244490
H1 -0.00001 0.00001 -0.00008
H2 0.00014 0.00008 0.00000
H3 0.00026 -0.00006 0.00042
H4 0.00126 0.00208 0.00302
H5 0.00003 0.00026 0.00010
H6 -0.00081 0.00015 -0.00080
H7 -0.00004 0.00025 -0.00026
H8 0.00028 -0.00010 -0.00001
H9 -0.00100 -0.00219 -0.00263
H10 0.00111 -0.01571 -0.00021
H11 -0.00027 -0.00009 0.00026
H12 -0.00019 -0.00009 -0.00034
H13 -0.00046 0.00019 0.00014
H14 0.00061 -0.00013 0.00051
H15 0.00016 0.00016 0.00016
H16 0.00029 -0.00008 -0.00012
H17 -0.00003 0.00135 0.00185
H18 0.00022 0.00014 -0.00013
H19 -0.00051 0.00060 -0.00109
H20 -0.00027 0.00126 -0.00187
H21 0.00013 0.00015 0.00003
H22 -0.00002 -0.00001 0.00000
H23 0.00022 -0.00002 -0.00012
H24 0.00029 -0.00010 -0.00012
H25 -0.00023 0.00035 0.00006
H26 -0.00046 -0.00003 0.00004
H27 0.00175 0.00032 0.00010
H28 0.00086 -0.00038 0.00046
H29 0.00231 0.00037 0.00191
H30 0.00019 -0.00022 0.00020
H31 -0.00002 -0.00075 -0.00072
H32 -0.00002 -0.00011 0.00000
H33 0.00012 0.00007 0.00014
H34 0.00048 -0.00047 0.00125
H35 -0.00181 -0.00026 -0.00067
H36 -0.00031 0.00017 -0.00005
H37 0.00014 -0.00001 0.00060
H38 -0.00015 0.00027 -0.00054
H39 -0.00063 -0.00029 -0.00079
H40 0.00039 0.00017 -0.00047
H41 -0.00244 -0.00003 -0.00153
H42 0.00004 0.00020 0.00004
Sc1 -0.00069 0.00084 -0.00010
Sc2 -0.00037 -0.00009 0.00004
Sc3 0.00023 0.00056 0.00023
Sc4 -0.00015 -0.00029 0.00047
Sc5 -0.00015 0.00028 0.00000
Sc6 0.00158 0.00077 0.00004
Sc7 -0.00032 0.00371 -0.00011
Sc8 0.00022 -0.00019 0.00003
Sc9 -0.00017 0.00005 0.00043
Sc10 0.00001 -0.00046 0.00013
Sb1 -0.00149 -0.00140 0.00039
Sb2 0.00005 -0.00007 0.00008
Sb3 -0.00033 0.00888 -0.00012
Sb4 -0.00001 -0.00006 -0.00002

H10 moved by 0.00000 -0.01500 0.00002; energy -48076.244488
H1 -0.00001 0.00000 -0.00008
H2 0.00014 0.00009 -0.00001
H3 0.00026 -0.00008 0.00042
H4 0.00126 0.00210 0.00303
H5 0.00003 0.00014 0.00010
H6 -0.00080 0.00015 -0.00080
H7 -0.00004 -0.00002 -0.00026
H8 0.00027 0.00017 -0.00002
H9 -0.00100 -0.00221 -0.00266
H10 -0.00012 0.01576 0.00051
H11 -0.00028 -0.00008 0.00031
H12 -0.00019 -0.00001 -0.00034
H13 -0.00042 0.00018 0.00017
H14 0.00061 -0.00014 0.00050
H15 0.00016 0.00017 0.00014
H16 0.00021 0.00006 0.00044
H17 -0.00009 -0.00160 -0.00205
H18 0.00022 -0.00027 -0.00012
H19 -0.00047 0.00061 -0.00115
H20 -0.00019 -0.00161 0.00195
H21 0.00013 0.00016 0.00003
H22 -0.00003 -0.00003 0.00000
H23 0.00020 -0.00004 -0.00014
H24 0.00031 -0.00011 -0.00010
H25 -0.00023 0.00038 0.00005
H26 -0.00044 -0.00003 0.00000
H27 0.00188 -0.00002 0.00069
H28 -0.00071 -0.00022 -0.00082
H29 0.00190 -0.00019 0.00107
H30 0.00020 -0.00024 0.00020
H31 -0.00006 0.00058 -0.00070
H32 -0.00002 -0.00001 0.00000
H33 0.00012 0.00008 0.00016
H34 0.00041 -0.00046 0.00121
H35 -0.00194 -0.00056 -0.00071
H36 -0.00031 0.00015 -0.00005
H37 0.00022 0.00013 0.00006
H38 -0.00014 0.00008 -0.00055
H39 0.00092 -0.00009 0.00043
H40 0.00036 0.00016 -0.00053
H41 -0.00224 -0.00031 -0.00166
H42 0.00004 0.00022 0.00003
Sc1 0.00148 -0.00074 0.00046
Sc2 -0.00035 -0.00042 0.00000
Sc3 0.00016 0.00056 0.00008
Sc4 -0.00015 0.00022 0.00045
Sc5 -0.00016 0.00006 0.00000
Sc6 -0.00061 -0.00065 -0.00062
Sc7 -0.00034 -0.00432 0.00007
Sc8 0.00030 -0.00020 0.00019
Sc9 -0.00016 -0.00026 0.00043
Sc10 0.00001 -0.00016 0.00013
Sb1 -0.00131 0.00129 0.00046
Sb2 0.00000 0.00015 0.00000
Sb3 0.00099 -0.00874 -0.00023
Sb4 0.00004 0.00016 0.00006

H10 moved by -0.00109 -0.00158 0.01488; energy -48076.244301
H1 -0.00007 0.00000 -0.00003
H2 0.00017 0.00010 0.00021
H3 0.00025 -0.00007 0.00062
H4 0.00123 0.00209 0.00303
H5 0.00010 0.00019 0.00021
H6 -0.00080 0.00016 -0.00082
H7 -0.00033 0.00009 -0.00014
H8 0.00084 0.00005 -0.00083
H9 -0.00096 -0.00221 -0.00265
H10 0.04124 0.00126 -0.04014
H11 -0.00021 -0.00009 0.00044
H12 -0.00025 -0.00005 -0.00017
H13 -0.00064 0.00007 0.00002
H14 0.00059 -0.00014 0.00054
H15 0.00019 0.00019 0.00028
H16 0.00015 0.00022 0.00040
H17 0.00050 0.00026 0.00009
H18 0.00000 -0.00008 -0.00012
H19 -0.00026 0.00063 -0.00125
H20 0.00034 -0.00084 0.00062
H21 0.00022 0.00016 0.00005
H22 -0.00010 -0.00003 0.00002
H23 0.00017 -0.00007 -0.00003
H24 0.00026 -0.00006 0.00000
H25 -0.00025 0.00037 0.00009
H26 -0.00038 -0.00002 0.00017
H27 0.00181 -0.00050 0.00096
H28 0.00025 0.00064 0.00041
H29 0.00227 0.00087 0.00221
H30 0.00022 -0.00022 0.00018
H31 0.00014 -0.00002 -0.00122
H32 0.00004 -0.00005 0.00011
H33 0.00015 0.00005 0.00029
H34 0.00001 -0.00034 0.00107
H35 -0.00207 -0.00025 -0.00101
H36 -0.00036 0.00016 0.00002
H37 0.00009 -0.00014 0.00050
H38 -0.00045 0.00016 0.00026
H39 0.00049 -0.00113 0.00055
H40 0.00047 0.00030 -0.00031
H41 -0.00273 -0.00026 -0.00184
H42 0.00010 0.00021 0.00009
Sc1 0.00470 -0.00019 0.00082
Sc2 -0.00017 -0.00027 0.00078
Sc3 0.00020 0.00060 -0.00041
Sc4 -0.00017 0.00000 0.00025
Sc5 -0.00018 0.00016 -0.00079
Sc6 0.00451 0.00008 0.00033
Sc7 -0.00550 -0.00072 0.01483
Sc8 0.00028 -0.00024 -0.00041
Sc9 0.00010 -0.00013 0.00045
Sc10 0.00018 -0.00030 -0.00039
Sb1 -0.00100 0.00004 0.00093
Sb2 0.00015 -0.00065 0.00088
Sb3 -0.04569 -0.00084 0.01916
Sb4 0.00014 0.00076 0.00087

H10 moved by 0.00109 0.00158 -0.01488; energy -48076.244282
H1 0.00004 0.00001 -0.00014
H2 0.00011 0.00007 -0.00022
H3 0.00027 -0.00007 0.00023
H4 0.00128 0.00209 0.00301
H5 -0.00003 0.00020 -0.00001
H6 -0.00081 0.00014 -0.00078
H7 0.00024 0.00014 -0.00037
H8 -0.00026 0.00002 0.00080
H9 -0.00105 -0.00219 -0.00264
H10 -0.04130 -0.00113 0.03843
H11 -0.00034 -0.00008 0.00013
H12 -0.00014 -0.00005 -0.00050
H13 -0.00024 0.00029 0.00028
H14 0.00062 -0.00013 0.00046
H15 0.00012 0.00014 0.00002
H16 0.00035 -0.00024 -0.00009
H17 -0.00060 -0.00050 -0.00034
H18 0.00044 -0.00005 -0.00015
H19 -0.00072 0.00058 -0.00098
H20 -0.00079 0.00047 -0.00056
H21 0.00004 0.00015 0.00001
H22 0.00005 -0.00002 -0.00002
H23 0.00025 0.00001 -0.00022
H24 0.00034 -0.00015 -0.00021
H25 -0.00021 0.00036 0.00003
H26 -0.00052 -0.00003 -0.00013
H27 0.00183 0.00080 -0.00016
H28 -0.00012 -0.00122 -0.00078
H29 0.00194 -0.00069 0.00078
H30 0.00017 -0.00024 0.00022
H31 -0.00023 -0.00016 -0.00021
H32 -0.00008 -0.00006 -0.00010
H33 0.00009 0.00010 0.00002
H34 0.00088 -0.00058 0.00138
H35 -0.00168 -0.00057 -0.00037
H36 -0.00026 0.00016 -0.00013
H37 0.00027 0.00026 0.00016
H38 0.00010 0.00018 -0.00136
H39 -0.00022 0.00072 -0.00092
H40 0.00028 0.00003 -0.00070
H41 -0.00194 -0.00008 -0.00134
H42 -0.00003 0.00021 -0.00002
Sc1 -0.00393 0.00028 -0.00050
Sc2 -0.00058 -0.00025 -0.00074
Sc3 0.00020 0.00052 0.00070
Sc4 -0.00014 -0.00007 0.00068
Sc5 -0.00014 0.00018 0.00077
Sc6 -0.00354 0.00006 -0.00096
Sc7 0.00461 0.00010 -0.01316
Sc8 0.00024 -0.00015 0.00061
Sc9 -0.00043 -0.00009 0.00039
Sc10 -0.00015 -0.00032 0.00063
Sb1 -0.00182 -0.00015 -0.00011
Sb2 -0.00011 0.00070 -0.00078
Sb3 0.04775 0.00091 -0.01901
Sb4 -0.00012 -0.00063 -0.00081

H11 moved by 0.01499 0.00000 -0.00042; energy -48076.244435
H1 -0.00005 0.00001 -0.00011
H2 0.00017 0.00011 0.00019
H3 0.00030 -0.00009 0.00062
H4 0.00126 0.00210 0.00302
H5 0.00086 0.00287 -0.00157
H6 -0.00081 0.00015 -0.00080
H7 0.00004 0.00016 -0.00016
H8 0.00038 0.00016 0.00002
H9 -0.00100 -0.00221 -0.00262
H10 -0.00012 0.00004 0.00030
H11 -0.02369 -0.00024 -0.00698
H12 0.00085 0.00414 0.00305
H13 -0.00044 0.00018 0.00014
H14 0.00061 -0.00014 0.00051
H15 0.00019 0.00017 0.00004
H16 -0.00081 -0.00001 -0.00226
H17 -0.00004 -0.00014 -0.00018
H18 0.00032 -0.00019 -0.00009
H19 -0.00049 0.00060 -0.00111
H20 -0.00022 -0.00016 -0.00001
H21 0.00014 0.00014 0.00007
H22 -0.00007 -0.00004 -0.00003
H23 0.00053 -0.00003 -0.00007
H24 0.00051 -0.00011 -0.00060
H25 -0.00024 0.00037 0.00006
H26 -0.00098 -0.00002 -0.00029
H27 0.00181 0.00015 0.00040
H28 0.00000 -0.00030 -0.00013
H29 0.00210 0.00009 0.00150
H30 0.00020 -0.00023 0.00020
H31 -0.00010 -0.00009 -0.00065
H32 0.00081 -0.00275 -0.00166
H33 0.00015 0.00007 0.00038
H34 0.00045 -0.00046 0.00122
H35 -0.00187 -0.00041 -0.00069
H36 0.00074 -0.00398 0.00339
H37 -0.00124 0.00008 0.00190
H38 -0.00007 0.00012 -0.00045
H39 0.00021 -0.00020 -0.00010
H40 0.00038 0.00016 -0.00050
H41 -0.00233 -0.00017 -0.00160
H42 0.00005 0.00023 0.00008
Sc1 -0.00003 0.00004 -0.00009
Sc2 0.00004 -0.00017 -0.00018
Sc3 -0.00001 0.00056 -0.00327
Sc4 0.00422 0.00777 0.00368
Sc5 0.00069 0.00017 0.00052
Sc6 0.00053 0.00007 -0.00110
Sc7 0.00006 -0.00039 -0.00011
Sc8 0.00215 -0.00020 0.00003
Sc9 0.00418 -0.00782 0.00364
Sc10 0.00085 -0.00031 0.00063
Sb1 -0.00136 -0.00014 0.00042
Sb2 0.00911 0.00006 0.00151
Sb3 0.00096 0.00015 -0.00027
Sb4 0.00011 0.00006 0.00040

H11 moved by -0.01499 0.00000 0.00042; energy -48076.244434
H1 0.00002 -0.00001 -0.00005
H2 0.00010 0.00007 -0.00019
H3 0.00023 -0.00006 0.00024
H4 0.00126 0.00209 0.00302
H5 -0.00079 -0.00250 0.00178
H6 -0.00081 0.00015 -0.00080
H7 -0.00012 0.00006 -0.00035
H8 0.00017 -0.00009 -0.00006
H9 -0.00100 -0.00220 -0.00267
H10 0.00000 0.00003 0.00018
H11 0.02270 0.00008 0.00778
H12 -0.00125 -0.00421 -0.00370
H13 -0.00044 0.00018 0.00016
H14 0.00061 -0.00014 0.00050
H15 0.00012 0.00016 0.00025
H16 0.00130 -0.00001 0.00262
H17 -0.00007 -0.00014 -0.00008
H18 0.00011 0.00005 -0.00017
H19 -0.00049 0.00061 -0.00113
H20 -0.00024 -0.00016 0.00004
H21 0.00013 0.00017 -0.00001
H22 0.00002 -0.00001 0.00003
H23 -0.00011 -0.00003 -0.00019
H24 0.00008 -0.00010 0.00038
H25 -0.00023 0.00037 0.00005
H26 0.00008 -0.00003 0.00033
H27 0.00182 0.00015 0.00040
H28 0.00014 -0.00030 -0.00023
H29 0.00211 0.00009 0.00149
H30 0.00019 -0.00023 0.00020
H31 0.00001 -0.00008 -0.00077
H32 -0.00085 0.00265 0.00167
H33 0.00009 0.00008 -0.00009
H34 0.00045 -0.00047 0.00124
H35 -0.00188 -0.00041 -0.00069
H36 -0.00137 0.00427 -0.00348
H37 0.00158 0.00004 -0.00124
H38 -0.00023 0.00023 -0.00064
H39 0.00007 -0.00019 -0.00026
H40 0.00037 0.00016 -0.00051
H41 -0.00234 -0.00017 -0.00159
H42 0.00003 0.00019 -0.00001
Sc1 0.00084 0.00004 0.00045
Sc2 -0.00078 -0.00034 0.00021
Sc3 0.00048 0.00056 0.00303
Sc4 -0.00428 -0.00759 -0.00263
Sc5 -0.00101 0.00021 -0.00050
Sc6 0.00046 0.00008 0.00050
Sc7 -0.00076 -0.00023 0.00027
Sc8 -0.00162 -0.00019 0.00019
Sc9 -0.00425 0.00736 -0.00267
Sc10 -0.00084 -0.00034 -0.00035
Sb1 -0.00146 0.00004 0.00042
Sb2 -0.00907 0.00001 -0.00153
Sb3 0.00086 -0.00003 -0.00028
Sb4 -0.00012 0.00004 -0.00035

H11 moved by 0.00000 0.01500 -0.00002; energy -48076.243705
H1 -0.00002 0.00002 -0.00008
H2 0.00022 -0.00064 -0.00102
H3 0.00018 -0.00081 0.00147
H4 0.00127 0.00210 0.00305
H5 0.00123 0.00280 -0.00192
H6 -0.00081 0.00014 -0.00080
H7 -0.00003 0.00022 -0.00028
H8 0.00008 0.00030 -0.00091
H9 -0.00101 -0.00225 -0.00267
H10 -0.00007 0.00003 0.00023
H11 0.00025 -0.12028 0.00229
H12 0.00202 0.00512 0.00380
H13 -0.00044 0.00019 0.00015
H14 0.00061 -0.00013 0.00050
H15 0.00015 0.00077 0.00015
H16 0.00025 0.00042 0.00025
H17 -0.00006 -0.00005 -0.00013
H18 0.00040 0.00023 0.00073
H19 -0.00049 0.00061 -0.00112
H20 -0.00023 -0.00023 0.00001
H21 0.00010 0.00017 0.00005
H22 -0.00002 -0.00001 -0.00001
H23 0.00021 0.00080 -0.00013
H24 0.00028 -0.00035 -0.00010
H25 -0.00024 0.00038 0.00008
H26 -0.00046 0.00494 0.00004
H27 0.00182 0.00015 0.00040
H28 0.00007 -0.00024 -0.00018
H29 0.00211 0.00009 0.00149
H30 0.00020 -0.00024 0.00019
H31 -0.00003 -0.00009 -0.00070
H32 -0.00124 0.00258 0.00203
H33 0.00014 -0.00015 0.00016
H34 0.00045 -0.00047 0.00123
H35 -0.00187 -0.00041 -0.00069
H36 -0.00247 0.00524 -0.00423
H37 0.00020 0.00902 0.00028
H38 -0.00015 0.00027 -0.00052
H39 0.00014 -0.00014 -0.00018
H40 0.00037 0.00016 -0.00050
H41 -0.00233 -0.00017 -0.00159
H42 0.00006 0.00022 0.00002
Sc1 0.00040 0.00039 0.00016
Sc2 -0.00047 -0.00027 0.00023
Sc3 0.00019 0.01402 -0.00019
Sc4 0.01160 0.03568 0.01822
Sc5 -0.00028 0.00120 0.00086
Sc6 0.00050 0.00036 -0.00028
Sc7 -0.00023 -0.00029 -0.00014
Sc8 0.00025 -0.00107 0.00008
Sc9 -0.01248 0.03794 -0.01905
Sc10 0.00016 0.00065 -0.00076
Sb1 -0.00141 -0.00005 0.00048
Sb2 0.00004 -0.00095 0.00009
Sb3 0.00090 0.00006 -0.00034
Sb4 0.00001 0.00198 0.00002

H11 moved by 0.00000 -0.01500 0.00002; energy -48076.243707
H1 -0.00001 -0.00001 -0.00008
H2 0.00006 0.00084 0.00101
H3 0.00034 0.00064 -0.00062
H4 0.00124 0.00208 0.00299
H5 -0.00118 -0.00242 0.00215
H6 -0.00081 0.00015 -0.00080
H7 -0.00004 0.00001 -0.00023
H8 0.00046 -0.00026 0.00086
H9 -0.00099 -0.00216 -0.00262
H10 -0.00005 0.00004 0.00024
H11 0.00049 0.12013 0.00233
H12 -0.00237 -0.00520 -0.00444
H13 -0.00044 0.00018 0.00016
H14 0.00061 -0.00014 0.00051
H15 0.00016 -0.00044 0.00015
H16 0.00025 -0.00044 0.00029
H17 -0.00006 -0.00023 -0.00013
H18 0.00002 -0.00034 -0.00101
H19 -0.00049 0.00060 -0.00111
H20 -0.00022 -0.00009 0.00001
H21 0.00016 0.00014 0.00001
H22 -0.00002 -0.00004 0.00001
H23 0.00021 -0.00086 -0.00013
H24 0.00029 0.00014 -0.00011
H25 -0.00023 0.00035 0.00003
H26 -0.00044 -0.00500 0.00007
H27 0.00182 0.00015 0.00040
H28 0.00007 -0.00036 -0.00018
H29 0.00210 0.00009 0.00149
H30 0.00019 -0.00022 0.00022
H31 -0.00006 -0.00008 -0.00071
H32 0.00118 -0.00269 -0.00201
H33 0.00013 0.00030 0.00016
H34 0.00045 -0.00046 0.00122
H35 -0.00187 -0.00041 -0.00069
H36 0.00189 -0.00495 0.00415
H37 0.00021 -0.00890 0.00034
H38 -0.00014 0.00007 -0.00056
H39 0.00014 -0.00025 -0.00018
H40 0.00038 0.00017 -0.00051
H41 -0.00233 -0.00016 -0.00159
H42 0.00001 0.00020 0.00005
Sc1 0.00040 -0.00031 0.00016
Sc2 -0.00025 -0.00026 -0.00021
Sc3 0.00019 -0.01290 -0.00026
Sc4 -0.01261 -0.03839 -0.01914
Sc5 -0.00002 -0.00082 -0.00087
Sc6 0.00051 -0.00021 -0.00030
Sc7 -0.00046 -0.00030 0.00030
Sc8 0.00025 0.00068 0.00013
Sc9 0.01145 -0.03552 0.01806
Sc10 -0.00012 -0.00131 0.00100
Sb1 -0.00141 -0.00005 0.00036
Sb2 0.00006 0.00102 0.00007
Sb3 0.00092 0.00006 -0.00021
Sb4 -0.00001 -0.00188 0.00002

H11 moved by -0.00109 -0.00158 0.01488; energy -48076.243574
H1 0.00002 -0.00003 -0.00011
H2 0.00015 -0.00267 0.00048
H3 0.00031 0.00290 0.00067
H4 0.00125 0.00218 0.00303
H5 -0.00127 -0.00309 0.00057
H6 -0.00082 0.00015 -0.00080
H7 0.00000 0.00024 0.00000
H8 0.00060 -0.00030 0.00126
H9 -0.00098 -0.00229 -0.00259
H10 -0.00033 0.00001 0.00037
H11 -0.00963 0.01193 -0.13893
H12 0.00061 0.00115 -0.00066
H13 -0.00044 0.00017 0.00009
H14 0.00061 -0.00014 0.00049
H15 -0.00031 0.00009 -0.00019
H16 0.00039 -0.00002 0.01150
H17 0.00041 -0.00015 -0.00012
H18 0.00050 0.00021 0.00096
H19 -0.00046 0.00057 -0.00099
H20 0.00022 -0.00015 0.00001
H21 0.00012 0.00013 -0.00002
H22 0.00000 0.00000 -0.00002
H23 0.00067 -0.00012 -0.00044
H24 0.00296 -0.00008 -0.00103
H25 -0.00026 0.00038 0.00009
H26 -0.00078 -0.00055 -0.00187
H27 0.00176 0.00015 0.00041
H28 -0.00009 -0.00030 -0.00001
H29 0.00205 0.00009 0.00151
H30 0.00022 -0.00026 0.00017
H31 -0.00031 -0.00006 -0.00058
H32 -0.00105 0.00266 -0.00001
H33 -0.00255 0.00009 -0.00067
H34 0.00043 -0.00042 0.00112
H35 -0.00181 -0.00040 -0.00071
H36 0.00098 -0.00215 0.00056
H37 -0.00188 -0.00089 0.00355
H38 -0.00011 0.00003 -0.00029
H39 -0.00018 -0.00020 -0.00005
H40 0.00039 0.00018 -0.00045
H41 -0.00228 -0.00016 -0.00163
H42 0.00004 0.00023 -0.00001
Sc1 0.00078 0.00000 -0.00077
Sc2 -0.00087 -0.00017 -0.00017
Sc3 -0.00047 -0.00068 0.08252
Sc4 0.00344 0.01470 0.01785
Sc5 -0.00035 -0.00131 0.00245
Sc6 0.00112 0.00004 -0.00232
Sc7 -0.00087 -0.00040 -0.00006
Sc8 0.00027 -0.00011 0.00297
Sc9 0.00584 -0.02215 0.02159
Sc10 -0.00021 0.00096 0.00274
Sb1 -0.00108 0.00011 0.00073
Sb2 0.00117 0.00015 -0.00091
Sb3 0.00125 -0.00010 0.00007
Sb4 0.00087 -0.00016 -0.00114

H11 moved by 0.00109 0.00158 -0.01488; energy -48076.243598
H1 -0.00004 0.00003 -0.00006
H2 0.00013 0.00276 -0.00051
H3 0.00022 -0.00296 0.00015
H4 0.00127 0.00201 0.00301
H5 0.00134 0.00352 -0.00038
H6 -0.00080 0.00015 -0.00080
H7 -0.00008 -0.00002 -0.00051
H8 -0.00005 0.00036 -0.00129
H9 -0.00102 -0.00212 -0.00270
H10 0.00020 0.00006 0.00011
H11 0.00934 -0.01294 0.13445
H12 -0.00103 -0.00133 -0.00010
H13 -0.00044 0.00020 0.00022
H14 0.00060 -0.00013 0.00052
H15 0.00063 0.00024 0.00047
H16 0.00012 0.00001 -0.01132
H17 -0.00052 -0.00013 -0.00014
H18 -0.00007 -0.00033 -0.00121
H19 -0.00052 0.00064 -0.00124
H20 -0.00067 -0.00016 0.00002
H21 0.00014 0.00018 0.00008
H22 -0.00005 -0.00005 0.00002
H23 -0.00025 0.00006 0.00018
H24 -0.00229 -0.00013 0.00079
H25 -0.00021 0.00035 0.00002
H26 -0.00013 0.00051 0.00189
H27 0.00188 0.00015 0.00039
H28 0.00023 -0.00029 -0.00035
H29 0.00217 0.00010 0.00147
H30 0.00018 -0.00020 0.00023
H31 0.00022 -0.00011 -0.00083
H32 0.00103 -0.00284 -0.00002
H33 0.00272 0.00006 0.00095
H34 0.00047 -0.00051 0.00133
H35 -0.00193 -0.00042 -0.00067
H36 -0.00161 0.00253 -0.00073
H37 0.00222 0.00103 -0.00286
H38 -0.00019 0.00032 -0.00080
H39 0.00047 -0.00019 -0.00031
H40 0.00036 0.00014 -0.00056
H41 -0.00239 -0.00017 -0.00156
H42 0.00003 0.00019 0.00008
Sc1 0.00002 0.00008 0.00098
Sc2 0.00014 -0.00034 0.00017
Sc3 0.00093 0.00189 -0.07653
Sc4 -0.00381 -0.01516 -0.01683
Sc5 0.00005 0.00158 -0.00243
Sc6 -0.00012 0.00011 0.00169
Sc7 0.00018 -0.00022 0.00020
Sc8 0.00024 -0.00029 -0.00267
Sc9 -0.00643 0.02311 -0.02103
Sc10 0.00024 -0.00152 -0.00246
Sb1 -0.00174 -0.00021 0.00011
Sb2 -0.00110 -0.00008 0.00101
Sb3 0.00057 0.00022 -0.00060
Sb4 -0.00084 0.00026 0.00118

H12 moved by 0.01499 0.00000 -0.00042; energy -48076.243995
H1 -0.00045 -0.00003 0.00026
H2 -0.00168 0.00009 -0.00228
H3 0.00081 -0.00009 -0.00108
H4 0.00126 0.00209 0.00303
H5 0.00057 0.00019 0.00073
H6 -0.00077 0.00014 -0.00076
H7 -0.00016 0.00011 -0.00047
H8 0.00014 0.00003 0.00165
H9 -0.00105 -0.00221 -0.00274
H10 0.00002 0.00003 0.00018
H11 0.00075 0.00203 0.00143
H12 -0.08276 0.00006 -0.00335
H13 -0.00042 0.00018 0.00016
H14 0.00057 -0.00013 0.00049
H15 0.00165 0.00077 0.00066
H16 0.00035 0.00029 0.00050
H17 0.00006 -0.00025 -0.00024
H18 0.00053 -0.00007 -0.00011
H19 -0.00049 0.00061 -0.00115
H20 -0.00011 -0.00005 -0.00011
H21 0.00071 0.00017 0.00034
H22 -0.00010 -0.00002 0.00010
H23 0.00183 0.00263 0.00137
H24 0.00195 -0.00275 0.00138
H25 -0.00019 0.00037 0.00000
H26 0.00056 -0.00212 0.00116
H27 0.00183 0.00015 0.00039
H28 -0.00001 -0.00037 -0.00021
H29 0.00211 0.00009 0.00149
H30 0.00018 -0.00022 0.00025
H31 -0.00002 -0.00009 -0.00076
H32 0.01566 -0.00006 -0.00361
H33 0.00162 -0.00052 0.00067
H34 0.00044 -0.00047 0.00125
H35 -0.00188 -0.00041 -0.00069
H36 -0.00109 0.00016 0.00067
H37 0.00028 -0.00024 0.00067
H38 -0.00022 0.00017 -0.00042
H39 0.00006 -0.00012 -0.00022
H40 0.00035 0.00017 -0.00049
H41 -0.00234 -0.00017 -0.00158
H42 0.00020 0.00021 -0.00004
Sc1 0.00067 -0.00064 0.00013
Sc2 -0.00025 -0.00026 0.00063
Sc3 0.01177 0.00249 -0.00161
Sc4 -0.00015 -0.00004 -0.00121
Sc5 0.02978 0.00019 0.01322
Sc6 0.00077 0.00075 -0.00034
Sc7 -0.00062 -0.00031 0.00053
Sc8 0.01192 -0.00226 -0.00175
Sc9 0.00128 -0.00012 -0.00566
Sc10 0.00063 -0.00030 0.00072
Sb1 -0.00140 -0.00005 0.00042
Sb2 0.00200 -0.00142 -0.00157
Sb3 0.00089 0.00006 -0.00023
Sb4 0.00199 0.00150 -0.00158

H12 moved by -0.01499 0.00000 0.00042; energy -48076.243999
H1 0.00040 0.00003 -0.00042
H2 0.00197 0.00008 0.00228
H3 -0.00022 -0.00005 0.00185
H4 0.00125 0.00209 0.00301
H5 -0.00049 0.00020 -0.00051
H6 -0.00084 0.00016 -0.00084
H7 0.00008 0.00011 -0.00005
H8 0.00041 0.00003 -0.00168
H9 -0.00096 -0.00219 -0.00256
H10 -0.00014 0.00003 0.00029
H11 -0.00123 -0.00213 -0.00083
H12 0.08009 -0.00017 0.00175
H13 -0.00046 0.00018 0.00015
H14 0.00064 -0.00014 0.00052
H15 -0.00132 -0.00039 -0.00037
H16 0.00014 -0.00031 -0.00017
H17 -0.00017 -0.00003 -0.00001
H18 -0.00009 -0.00006 -0.00015
H19 -0.00049 0.00060 -0.00108
H20 -0.00034 -0.00027 0.00013
H21 -0.00042 0.00014 -0.00026
H22 0.00005 -0.00002 -0.00010
H23 -0.00147 -0.00277 -0.00166
H24 -0.00141 0.00262 -0.00162
H25 -0.00027 0.00036 0.00011
H26 -0.00140 0.00201 -0.00110
H27 0.00181 0.00015 0.00040
H28 0.00015 -0.00023 -0.00015
H29 0.00210 0.00009 0.00150
H30 0.00021 -0.00024 0.00016
H31 -0.00008 -0.00009 -0.00065
H32 -0.01581 -0.00006 0.00359
H33 -0.00137 0.00062 -0.00036
H34 0.00045 -0.00046 0.00120
H35 -0.00187 -0.00041 -0.00070
H36 0.00045 0.00015 -0.00076
H37 0.00007 0.00036 0.00000
H38 -0.00008 0.00018 -0.00067
H39 0.00022 -0.00027 -0.00015
H40 0.00041 0.00016 -0.00052
H41 -0.00233 -0.00017 -0.00160
H42 -0.00012 0.00021 0.00011
Sc1 0.00014 0.00071 0.00020
Sc2 -0.00050 -0.00026 -0.00060
Sc3 -0.01160 -0.00185 0.00215
Sc4 -0.00016 -0.00004 0.00210
Sc5 -0.02714 0.00015 -0.01236
Sc6 0.00024 -0.00060 -0.00026
Sc7 -0.00007 -0.00031 -0.00037
Sc8 -0.01163 0.00236 0.00219
Sc9 -0.00181 -0.00010 0.00622
Sc10 -0.00057 -0.00032 -0.00048
Sb1 -0.00142 -0.00005 0.00042
Sb2 -0.00196 0.00147 0.00162
Sb3 0.00093 0.00006 -0.00031
Sb4 -0.00197 -0.00138 0.00160

H12 moved by 0.00000 0.01500 -0.00002; energy -48076.244190
H1 -0.00003 -0.00005 -0.00008
H2 0.00015 0.00440 -0.00001
H3 0.00036 -0.00110 0.00036
H4 0.00122 0.00204 0.00299
H5 0.00003 0.00121 0.00009
H6 -0.00079 0.00015 -0.00082
H7 -0.00004 0.00003 -0.00026
H8 0.00027 -0.00009 -0.00001
H9 -0.00097 -0.00217 -0.00269
H10 -0.00006 0.00000 0.00024
H11 0.00393 0.00507 0.00238
H12 0.00068 -0.05555 -0.00084
H13 -0.00044 0.00018 0.00015
H14 0.00060 -0.00013 0.00052
H15 -0.00035 -0.00016 0.00015
H16 0.00038 0.00041 0.00021
H17 -0.00006 -0.00013 -0.00016
H18 0.00022 0.00022 -0.00013
H19 -0.00049 0.00061 -0.00112
H20 -0.00022 -0.00015 0.00004
H21 0.00014 0.00031 0.00004
H22 -0.00002 0.00020 0.00000
H23 0.00351 0.00443 0.00268
H24 -0.00302 0.00437 -0.00287
H25 -0.00024 0.00036 0.00006
H26 -0.00469 0.00512 -0.00211
H27 0.00182 0.00015 0.00040
H28 0.00009 -0.00028 -0.00025
H29 0.00210 0.00009 0.00149
H30 0.00020 -0.00021 0.00020
H31 -0.00005 -0.00008 -0.00071
H32 0.00003 0.00014 -0.00001
H33 0.00060 -0.00020 0.00013
H34 0.00045 -0.00047 0.00123
H35 -0.00188 -0.00041 -0.00069
H36 -0.00029 0.00312 -0.00008
H37 0.00005 0.00046 0.00028
H38 -0.00015 0.00019 -0.00054
H39 0.00013 -0.00017 -0.00011
H40 0.00038 0.00016 -0.00051
H41 -0.00233 -0.00017 -0.00159
H42 0.00003 -0.00002 0.00003
Sc1 0.00035 0.00000 0.00014
Sc2 -0.00037 -0.00010 0.00001
Sc3 0.00413 0.00712 -0.00128
Sc4 -0.00017 -0.00294 0.00046
Sc5 -0.00030 0.01022 -0.00006
Sc6 0.00056 0.00005 -0.00028
Sc7 -0.00034 -0.00052 0.00008
Sc8 -0.00446 0.00768 0.00230
Sc9 -0.00017 0.00552 0.00041
Sc10 0.00002 -0.00125 0.00014
Sb1 -0.00141 -0.00001 0.00042
Sb2 -0.00086 0.00115 0.00061
Sb3 0.00091 0.00003 -0.00027
Sb4 0.00089 0.00114 -0.00057

H12 moved by 0.00000 -0.01500 0.00002; energy -48076.244192
H1 0.00000 0.00006 -0.00008
H2 0.00017 -0.00424 0.00001
H3 0.00029 0.00096 0.00039
H4 0.00129 0.00214 0.00305
H5 0.00003 -0.00081 0.00010
H6 -0.00082 0.00015 -0.00079
H7 -0.00004 0.00019 -0.00026
H8 0.00028 0.00016 -0.00001
H9 -0.00103 -0.00224 -0.00260
H10 -0.00006 0.00007 0.00024
H11 -0.00452 -0.00525 -0.00184
H12 0.00040 0.05545 -0.00092
H13 -0.00044 0.00018 0.00015
H14 0.00062 -0.00014 0.00048
H15 0.00064 0.00046 0.00013
H16 0.00013 -0.00042 0.00010
H17 -0.00005 -0.00015 -0.00010
H18 0.00021 -0.00035 -0.00013
H19 -0.00049 0.00060 -0.00112
H20 -0.00023 -0.00016 -0.00002
H21 0.00012 0.00001 0.00002
H22 -0.00001 -0.00025 0.00000
H23 -0.00307 -0.00447 -0.00289
H24 0.00364 -0.00460 0.00269
H25 -0.00023 0.00037 0.00004
H26 0.00375 -0.00516 0.00212
H27 0.00182 0.00015 0.00040
H28 0.00006 -0.00032 -0.00011
H29 0.00211 0.00009 0.00150
H30 0.00019 -0.00025 0.00021
H31 -0.00005 -0.00010 -0.00071
H32 0.00002 -0.00026 0.00001
H33 -0.00040 0.00038 0.00016
H34 0.00045 -0.00045 0.00123
H35 -0.00187 -0.00041 -0.00069
H36 -0.00029 -0.00281 -0.00008
H37 0.00031 -0.00035 0.00038
H38 -0.00015 0.00016 -0.00054
H39 0.00016 -0.00022 -0.00025
H40 0.00038 0.00016 -0.00050
H41 -0.00234 -0.00017 -0.00159
H42 0.00004 0.00044 0.00003
Sc1 0.00047 0.00007 0.00019
Sc2 -0.00037 -0.00042 0.00001
Sc3 -0.00441 -0.00701 0.00222
Sc4 -0.00015 0.00287 0.00047
Sc5 -0.00029 -0.00988 -0.00001
Sc6 0.00044 0.00010 -0.00032
Sc7 -0.00034 -0.00010 0.00007
Sc8 0.00429 -0.00704 -0.00145
Sc9 -0.00016 -0.00574 0.00043
Sc10 0.00002 0.00062 0.00016
Sb1 -0.00141 -0.00009 0.00042
Sb2 0.00091 -0.00105 -0.00055
Sb3 0.00091 0.00009 -0.00027
Sb4 -0.00086 -0.00106 0.00060

H12 moved by -0.00109 -0.00158 0.01488; energy -48076.244325
H1 -0.00008 0.00000 -0.00002
H2 0.00074 -0.00040 0.00034
H3 -0.00606 0.00012 0.00662
H4 0.00130 0.00218 0.00315
H5 -0.00033 0.00009 -0.00174
H6 -0.00083 0.00013 -0.00081
H7 -0.00001 0.00012 -0.00020
H8 0.00036 0.00005 0.00200
H9 -0.00100 -0.00232 -0.00258
H10 -0.00052 0.00004 0.00037
H11 0.00258 0.00333 0.00039
H12 0.00257 0.00590 -0.03727
H13 -0.00044 0.00018 0.00010
H14 0.00063 -0.00012 0.00050
H15 -0.00032 0.00081 -0.00034
H16 0.00009 0.00063 0.00115
H17 0.00012 -0.00015 0.00003
H18 0.00010 -0.00009 0.00034
H19 -0.00047 0.00059 -0.00104
H20 -0.00005 -0.00014 0.00017
H21 0.00027 0.00015 0.00008
H22 -0.00017 -0.00005 0.00011
H23 0.00215 0.00331 -0.00014
H24 0.00299 -0.00447 0.00047
H25 -0.00029 0.00041 0.00023
H26 0.00331 -0.00456 0.00059
H27 0.00178 0.00014 0.00041
H28 0.00005 -0.00019 -0.00001
H29 0.00207 0.00010 0.00151
H30 0.00023 -0.00027 0.00008
H31 -0.00008 -0.00009 -0.00063
H32 0.00212 -0.00009 -0.00081
H33 -0.00047 -0.00052 -0.00033
H34 0.00043 -0.00044 0.00116
H35 -0.00184 -0.00040 -0.00070
H36 0.00045 -0.00017 -0.00142
H37 0.00004 -0.00066 0.00133
H38 -0.00032 0.00017 -0.00056
H39 0.00012 -0.00031 -0.00003
H40 0.00038 0.00017 -0.00045
H41 -0.00231 -0.00017 -0.00161
H42 0.00032 0.00023 0.00002
Sc1 0.00096 0.00036 -0.00078
Sc2 -0.00078 -0.00027 -0.00055
Sc3 -0.00262 0.00110 0.01108
Sc4 -0.00001 0.00028 0.00245
Sc5 0.00135 -0.00091 0.00787
Sc6 0.00105 -0.00025 -0.00127
Sc7 -0.00048 -0.00029 -0.00047
Sc8 -0.00156 -0.00223 0.01073
Sc9 -0.00320 -0.00073 -0.00443
Sc10 -0.00106 -0.00019 0.00286
Sb1 -0.00133 -0.00006 0.00047
Sb2 -0.00146 0.00249 0.00082
Sb3 0.00118 0.00006 0.00005
Sb4 -0.00165 -0.00263 0.00093

H12 moved by 0.00109 0.00158 -0.01488; energy -48076.244323
H1 0.00005 0.00001 -0.00015
H2 -0.00047 0.00055 -0.00035
H3 0.00646 -0.00026 -0.00566
H4 0.00121 0.00200 0.00289
H5 0.00038 0.00030 0.00193
H6 -0.00079 0.00017 -0.00079
H7 -0.00007 0.00010 -0.00032
H8 0.00020 0.00002 -0.00207
H9 -0.00100 -0.00209 -0.00271
H10 0.00040 0.00003 0.00010
H11 -0.00309 -0.00344 0.00021
H12 -0.00205 -0.00574 0.03706
H13 -0.00044 0.00018 0.00021
H14 0.00059 -0.00015 0.00050
H15 0.00063 -0.00048 0.00063
H16 0.00042 -0.00067 -0.00084
H17 -0.00024 -0.00013 -0.00029
H18 0.00033 -0.00004 -0.00060
H19 -0.00051 0.00062 -0.00120
H20 -0.00041 -0.00017 -0.00014
H21 -0.00002 0.00016 -0.00002
H22 0.00012 0.00000 -0.00011
H23 -0.00175 -0.00340 -0.00015
H24 -0.00240 0.00426 -0.00071
H25 -0.00018 0.00032 -0.00011
H26 -0.00420 0.00448 -0.00053
H27 0.00186 0.00016 0.00039
H28 0.00010 -0.00040 -0.00035
H29 0.00214 0.00009 0.00148
H30 0.00016 -0.00019 0.00032
H31 0.00000 -0.00009 -0.00079
H32 -0.00204 -0.00003 0.00083
H33 0.00070 0.00067 0.00062
H34 0.00047 -0.00048 0.00129
H35 -0.00190 -0.00042 -0.00068
H36 -0.00106 0.00047 0.00132
H37 0.00032 0.00080 -0.00068
H38 0.00003 0.00018 -0.00054
H39 0.00016 -0.00009 -0.00034
H40 0.00037 0.00016 -0.00056
H41 -0.00236 -0.00016 -0.00157
H42 -0.00025 0.00019 0.00005
Sc1 -0.00016 -0.00026 0.00113
Sc2 0.00005 -0.00024 0.00057
Sc3 0.00272 -0.00041 -0.01057
Sc4 -0.00029 -0.00034 -0.00155
Sc5 -0.00179 0.00124 -0.00809
Sc6 -0.00005 0.00038 0.00069
Sc7 -0.00021 -0.00033 0.00062
Sc8 0.00195 0.00203 -0.01048
Sc9 0.00249 0.00051 0.00480
Sc10 0.00111 -0.00043 -0.00265
Sb1 -0.00149 -0.00005 0.00036
Sb2 0.00152 -0.00246 -0.00073
Sb3 0.00064 0.00006 -0.00059
Sb4 0.00169 0.00277 -0.00089

H13 moved by 0.01499 0.00000 -0.00042; energy -48076.243205
H1 -0.00004 0.00003 -0.00013
H2 0.00014 0.00005 -0.00015
H3 0.00024 -0.00004 0.00039
H4 0.00150 0.00250 0.00328
H5 0.00002 0.00020 0.00010
H6 -0.00052 0.00030 -0.00078
H7 -0.00002 0.00011 -0.00026
H8 0.00027 0.00003 0.00001
H9 -0.00095 -0.00231 -0.00319
H10 0.00002 0.00001 0.00005
H11 -0.00028 -0.00008 0.00029
H12 -0.00017 -0.00005 -0.00033
H13 -0.17867 0.02815 0.26397
H14 0.00076 0.00011 0.00076
H15 0.00016 0.00018 0.00017
H16 0.00025 -0.00001 0.00017
H17 -0.00007 -0.00013 -0.00010
H18 0.00021 -0.00007 -0.00012
H19 -0.00029 0.00027 -0.00128
H20 -0.00024 -0.00016 0.00003
H21 0.00013 0.00015 0.00005
H22 0.00010 -0.00002 -0.00014
H23 0.00022 0.00001 -0.00008
H24 0.00032 -0.00014 -0.00008
H25 -0.00009 0.00013 -0.00012
H26 -0.00045 -0.00003 0.00002
H27 0.00179 0.00014 0.00039
H28 0.00008 -0.00030 -0.00017
H29 0.00186 0.00007 0.00146
H30 0.00001 -0.00003 0.00036
H31 0.00000 -0.00007 -0.00080
H32 -0.00003 -0.00006 0.00000
H33 0.00012 0.00006 0.00018
H34 0.00062 -0.00117 0.00118
H35 -0.00184 -0.00039 -0.00067
H36 -0.00029 0.00016 -0.00006
H37 0.00017 0.00006 0.00034
H38 -0.00013 0.00017 -0.00053
H39 0.00015 -0.00020 -0.00017
H40 0.17625 -0.02750 -0.26466
H41 -0.00151 -0.00026 -0.00115
H42 0.00011 0.00031 0.00059
Sc1 0.00039 0.00007 0.00017
Sc2 -0.00037 -0.00026 -0.00001
Sc3 0.00026 0.00051 0.00024
Sc4 -0.00015 -0.00004 0.00045
Sc5 -0.00015 0.00018 -0.00008
Sc6 0.00047 0.00004 -0.00035
Sc7 -0.00030 -0.00031 0.00003
Sc8 0.00028 -0.00014 0.00011
Sc9 -0.00016 -0.00011 0.00040
Sc10 0.00004 -0.00030 -0.00028
Sb1 -0.00133 -0.00012 0.00056
Sb2 0.00002 0.00003 0.00007
Sb3 0.00112 0.00015 0.00002
Sb4 0.00001 0.00006 0.00005

H13 moved by -0.01499 0.00000 0.00042; energy -48076.243208
H1 0.00002 -0.00002 -0.00003
H2 0.00014 0.00011 0.00014
H3 0.00029 -0.00011 0.00046
H4 0.00101 0.00168 0.00276
H5 0.00005 0.00020 0.00010
H6 -0.00111 -0.00001 -0.00083
H7 -0.00006 0.00011 -0.00026
H8 0.00029 0.00003 -0.00004
H9 -0.00105 -0.00209 -0.00211
H10 -0.00015 0.00006 0.00043
H11 -0.00028 -0.00008 0.00029
H12 -0.00021 -0.00005 -0.00034
H13 0.18029 -0.02623 -0.24923
H14 0.00046 -0.00040 0.00025
H15 0.00016 0.00015 0.00012
H16 0.00026 -0.00001 0.00014
H17 -0.00003 -0.00015 -0.00015
H18 0.00022 -0.00007 -0.00014
H19 -0.00070 0.00096 -0.00095
H20 -0.00021 -0.00015 -0.00001
H21 0.00013 0.00016 0.00001
H22 -0.00015 -0.00003 0.00014
H23 0.00020 -0.00007 -0.00018
H24 0.00028 -0.00007 -0.00013
H25 -0.00038 0.00061 0.00023
H26 -0.00045 -0.00003 0.00002
H27 0.00185 0.00016 0.00041
H28 0.00006 -0.00030 -0.00019
H29 0.00235 0.00012 0.00153
H30 0.00039 -0.00044 0.00004
H31 -0.00009 -0.00010 -0.00062
H32 -0.00001 -0.00006 0.00000
H33 0.00012 0.00009 0.00012
H34 0.00028 0.00025 0.00128
H35 -0.00191 -0.00043 -0.00071
H36 -0.00033 0.00016 -0.00005
H37 0.00018 0.00006 0.00031
H38 -0.00016 0.00017 -0.00056
H39 0.00014 -0.00019 -0.00020
H40 -0.17799 0.02626 0.24922
H41 -0.00314 -0.00008 -0.00202
H42 -0.00004 0.00011 -0.00053
Sc1 0.00042 0.00000 0.00018
Sc2 -0.00037 -0.00026 0.00004
Sc3 0.00014 0.00061 0.00006
Sc4 -0.00016 -0.00003 0.00048
Sc5 -0.00016 0.00017 0.00007
Sc6 0.00053 0.00011 -0.00024
Sc7 -0.00039 -0.00031 0.00013
Sc8 0.00024 -0.00025 0.00010
Sc9 -0.00017 -0.00011 0.00045
Sc10 -0.00002 -0.00032 0.00053
Sb1 -0.00150 0.00002 0.00028
Sb2 0.00003 0.00004 0.00000
Sb3 0.00070 -0.00003 -0.00057
Sb4 0.00002 0.00005 -0.00001

H13 moved by 0.00000 0.01500 -0.00002; energy -48076.244558
H1 -0.00001 -0.00007 -0.00008
H2 0.00014 -0.00003 -0.00003
H3 0.00025 0.00003 0.00047
H4 0.00157 0.00235 0.00314
H5 0.00003 0.00019 0.00009
H6 -0.00069 0.00011 -0.00090
H7 -0.00007 0.00012 -0.00024
H8 0.00027 0.00003 -0.00006
H9 -0.00076 -0.00226 -0.00298
H10 -0.00004 0.00004 0.00013
H11 -0.00028 -0.00008 0.00027
H12 -0.00019 -0.00005 -0.00034
H13 0.02815 -0.00736 -0.04147
H14 0.00089 0.00013 0.00073
H15 0.00017 0.00016 0.00016
H16 0.00025 0.00000 0.00015
H17 -0.00005 -0.00019 -0.00013
H18 0.00023 -0.00007 -0.00010
H19 -0.00064 0.00074 -0.00090
H20 -0.00022 -0.00012 0.00000
H21 0.00012 0.00015 0.00006
H22 -0.00004 0.00010 -0.00003
H23 0.00021 -0.00004 -0.00014
H24 0.00031 -0.00010 -0.00013
H25 -0.00070 0.00096 0.00086
H26 -0.00045 -0.00003 0.00002
H27 0.00182 0.00016 0.00040
H28 0.00007 -0.00033 -0.00018
H29 0.00214 0.00008 0.00148
H30 0.00025 0.00015 -0.00009
H31 -0.00007 -0.00010 -0.00063
H32 -0.00002 -0.00005 0.00000
H33 0.00010 0.00008 0.00011
H34 -0.00014 0.00072 0.00138
H35 -0.00188 -0.00045 -0.00072
H36 -0.00031 0.00016 -0.00006
H37 0.00018 0.00005 0.00032
H38 -0.00012 0.00017 -0.00056
H39 0.00014 -0.00016 -0.00018
H40 -0.02786 0.00505 0.04043
H41 -0.00249 -0.00016 -0.00164
H42 0.00004 0.00017 0.00000
Sc1 0.00043 -0.00014 0.00011
Sc2 -0.00028 -0.00028 -0.00005
Sc3 0.00017 0.00054 0.00037
Sc4 -0.00016 -0.00003 0.00046
Sc5 -0.00015 0.00013 0.00002
Sc6 0.00051 0.00022 -0.00030
Sc7 -0.00047 -0.00030 0.00017
Sc8 0.00029 -0.00017 0.00000
Sc9 -0.00016 -0.00011 0.00046
Sc10 0.00001 -0.00028 0.00019
Sb1 -0.00139 0.00004 0.00035
Sb2 0.00002 0.00004 0.00002
Sb3 0.00089 0.00001 -0.00024
Sb4 0.00001 0.00004 0.00000

H13 moved by 0.00000 -0.01500 0.00002; energy -48076.244566
H1 -0.00002 0.00008 -0.00008
H2 0.00014 0.00019 0.00001
H3 0.00028 -0.00017 0.00038
H4 0.00095 0.00183 0.00290
H5 0.00004 0.00020 0.00011
H6 -0.00093 0.00018 -0.00071
H7 0.00000 0.00011 -0.00028
H8 0.00029 0.00004 0.00003
H9 -0.00124 -0.00214 -0.00232
H10 -0.00008 0.00003 0.00034
H11 -0.00028 -0.00009 0.00030
H12 -0.00019 -0.00005 -0.00034
H13 -0.02328 0.00502 0.03346
H14 0.00032 -0.00040 0.00028
H15 0.00014 0.00017 0.00013
H16 0.00025 -0.00003 0.00016
H17 -0.00005 -0.00009 -0.00013
H18 0.00020 -0.00006 -0.00016
H19 -0.00035 0.00048 -0.00134
H20 -0.00023 -0.00019 0.00002
H21 0.00014 0.00016 0.00000
H22 -0.00001 -0.00015 0.00003
H23 0.00021 -0.00002 -0.00012
H24 0.00030 -0.00011 -0.00009
H25 0.00024 -0.00025 -0.00076
H26 -0.00045 -0.00002 0.00002
H27 0.00181 0.00014 0.00039
H28 0.00007 -0.00027 -0.00018
H29 0.00208 0.00011 0.00150
H30 0.00014 -0.00064 0.00049
H31 -0.00002 -0.00007 -0.00079
H32 -0.00002 -0.00007 0.00001
H33 0.00014 0.00007 0.00019
H34 0.00102 -0.00161 0.00109
H35 -0.00187 -0.00037 -0.00067
H36 -0.00031 0.00016 -0.00005
H37 0.00018 0.00007 0.00033
H38 -0.00018 0.00018 -0.00053
H39 0.00014 -0.00023 -0.00018
H40 0.02288 -0.00203 -0.03310
H41 -0.00218 -0.00017 -0.00154
H42 0.00003 0.00025 0.00006
Sc1 0.00039 0.00022 0.00022
Sc2 -0.00046 -0.00024 0.00007
Sc3 0.00022 0.00058 -0.00006
Sc4 -0.00015 -0.00004 0.00047
Sc5 -0.00016 0.00021 -0.00002
Sc6 0.00049 -0.00008 -0.00030
Sc7 -0.00022 -0.00031 -0.00001
Sc8 0.00023 -0.00021 0.00021
Sc9 -0.00017 -0.00010 0.00039
Sc10 0.00001 -0.00034 0.00007
Sb1 -0.00143 -0.00014 0.00048
Sb2 0.00002 0.00002 0.00005
Sb3 0.00093 0.00011 -0.00031
Sb4 0.00001 0.00006 0.00003

H13 moved by -0.00109 -0.00158 0.01488; energy -48076.241804
H1 -0.00002 0.00001 -0.00006
H2 0.00005 0.00011 0.00002
H3 0.00026 -0.00011 0.00018
H4 0.00124 0.00199 0.00289
H5 0.00003 0.00020 0.00007
H6 -0.00121 -0.00002 -0.00081
H7 -0.00009 0.00010 -0.00026
H8 0.00028 0.00003 -0.00009
H9 -0.00087 -0.00209 -0.00256
H10 -0.00005 0.00002 0.00013
H11 -0.00029 -0.00009 0.00022
H12 -0.00019 -0.00005 -0.00039
H13 0.24105 -0.03584 -0.35928
H14 0.00089 0.00009 0.00039
H15 0.00014 0.00017 0.00007
H16 0.00026 0.00000 0.00009
H17 0.00000 -0.00018 -0.00023
H18 0.00023 -0.00007 -0.00016
H19 -0.00060 0.00093 -0.00081
H20 -0.00020 -0.00014 -0.00002
H21 0.00015 0.00015 0.00003
H22 0.00020 -0.00004 0.00008
H23 0.00024 -0.00001 -0.00020
H24 0.00033 -0.00012 -0.00018
H25 -0.00033 0.00068 0.00006
H26 -0.00046 -0.00002 -0.00005
H27 0.00180 0.00016 0.00041
H28 0.00006 -0.00032 -0.00018
H29 0.00233 0.00007 0.00190
H30 0.00033 -0.00068 0.00000
H31 -0.00006 -0.00009 -0.00069
H32 -0.00002 -0.00006 -0.00005
H33 0.00011 0.00007 0.00009
H34 0.00032 -0.00020 0.00090
H35 -0.00192 -0.00046 -0.00076
H36 -0.00030 0.00016 -0.00008
H37 0.00019 0.00006 0.00026
H38 -0.00016 0.00018 -0.00056
H39 0.00014 -0.00018 -0.00017
H40 -0.24115 0.03583 0.35859
H41 -0.00214 -0.00015 -0.00182
H42 -0.00024 0.00020 0.00021
Sc1 0.00052 -0.00010 0.00025
Sc2 -0.00040 -0.00021 0.00006
Sc3 0.00023 0.00065 0.00041
Sc4 -0.00015 -0.00003 0.00056
Sc5 -0.00017 0.00018 0.00030
Sc6 0.00065 0.00018 -0.00025
Sc7 -0.00051 -0.00037 0.00024
Sc8 0.00026 -0.00029 0.00043
Sc9 -0.00016 -0.00011 0.00055
Sc10 0.00000 -0.00032 0.00035
Sb1 -0.00143 -0.00025 0.00039
Sb2 0.00002 0.00004 -0.00006
Sb3 0.00080 0.00025 -0.00016
Sb4 0.00002 0.00005 -0.00008

H13 moved by 0.00109 0.00158 -0.01488; energy -48076.241682
H1 -0.00001 -0.00001 -0.00011
H2 0.00023 0.00005 -0.00005
H3 0.00027 -0.00003 0.00065
H4 0.00127 0.00219 0.00315
H5 0.00004 0.00020 0.00013
H6 -0.00041 0.00031 -0.00080
H7 0.00001 0.00012 -0.00026
H8 0.00028 0.00004 0.00006
H9 -0.00113 -0.00231 -0.00273
H10 -0.00007 0.00004 0.00034
H11 -0.00027 -0.00008 0.00035
H12 -0.00020 -0.00005 -0.00028
H13 -0.26836 0.04240 0.38200
H14 0.00033 -0.00035 0.00063
H15 0.00018 0.00016 0.00022
H16 0.00024 -0.00002 0.00022
H17 -0.00010 -0.00010 -0.00004
H18 0.00020 -0.00006 -0.00010
H19 -0.00038 0.00028 -0.00142
H20 -0.00025 -0.00018 0.00004
H21 0.00012 0.00016 0.00003
H22 -0.00024 -0.00001 -0.00008
H23 0.00018 -0.00004 -0.00006
H24 0.00027 -0.00009 -0.00004
H25 -0.00014 0.00006 0.00006
H26 -0.00044 -0.00003 0.00008
H27 0.00183 0.00014 0.00039
H28 0.00009 -0.00028 -0.00018
H29 0.00189 0.00011 0.00110
H30 0.00007 0.00022 0.00040
H31 -0.00003 -0.00009 -0.00072
H32 -0.00002 -0.00006 0.00005
H33 0.00013 0.00008 0.00021
H34 0.00058 -0.00074 0.00154
H35 -0.00183 -0.00036 -0.00063
H36 -0.00032 0.00016 -0.00003
H37 0.00016 0.00006 0.00039
H38 -0.00013 0.00016 -0.00053
H39 0.00014 -0.00021 -0.00019
H40 0.26832 -0.04167 -0.38197
H41 -0.00252 -0.00018 -0.00137
H42 0.00031 0.00022 -0.00014
Sc1 0.00030 0.00017 0.00009
Sc2 -0.00035 -0.00030 -0.00003
Sc3 0.00017 0.00047 -0.00009
Sc4 -0.00015 -0.00004 0.00037
Sc5 -0.00014 0.00017 -0.00029
Sc6 0.00036 -0.00003 -0.00034
Sc7 -0.00019 -0.00025 -0.00007
Sc8 0.00025 -0.00010 -0.00020
Sc9 -0.00017 -0.00010 0.00031
Sc10 0.00002 -0.00031 -0.00008
Sb1 -0.00139 0.00014 0.00044
Sb2 0.00002 0.00003 0.00012
Sb3 0.00102 -0.00014 -0.00042
Sb4 0.00001 0.00005 0.00011

H14 moved by 0.01499 0.00000 -0.00042; energy -48076.241660
H1 -0.00004 -0.00020 -0.00036
H2 0.00016 -0.00003 0.00021
H3 0.00023 0.00001 0.00058
H4 0.00125 0.00210 0.00291
H5 0.00006 0.00019 0.00011
H6 0.39295 0.04983 0.20449
H7 -0.00004 0.00011 -0.00027
H8 0.00029 0.00003 -0.00002
H9 -0.00099 -0.00206 -0.00255
H10 -0.00006 0.00003 0.00022
H11 -0.00028 -0.00008 0.00029
H12 -0.00023 -0.00006 -0.00032
H13 -0.00028 0.00046 0.00048
H14 -0.39517 -0.05008 -0.20436
H15 0.00018 0.00015 0.00014
H16 0.00025 -0.00001 0.00015
H17 -0.00004 -0.00013 -0.00015
H18 0.00022 -0.00006 -0.00016
H19 -0.00047 0.00028 -0.00103
H20 -0.00021 -0.00017 0.00000
H21 0.00020 0.00023 0.00010
H22 0.00007 0.00045 -0.00084
H23 0.00022 -0.00003 -0.00016
H24 0.00030 -0.00010 -0.00014
H25 -0.00017 0.00072 0.00081
H26 -0.00045 -0.00003 0.00003
H27 0.00190 0.00026 0.00027
H28 0.00007 -0.00029 -0.00018
H29 0.00203 0.00007 0.00145
H30 0.00070 -0.00037 -0.00037
H31 -0.00003 -0.00009 -0.00077
H32 0.00000 -0.00005 0.00000
H33 0.00015 0.00010 0.00007
H34 0.00081 -0.00106 0.00138
H35 -0.00193 -0.00049 -0.00065
H36 -0.00034 0.00017 -0.00004
H37 0.00018 0.00006 0.00032
H38 -0.00017 0.00018 -0.00055
H39 0.00014 -0.00020 -0.00017
H40 0.00074 0.00023 -0.00083
H41 -0.00233 -0.00012 -0.00148
H42 0.00025 0.00022 -0.00004
Sc1 0.00045 0.00008 0.00017
Sc2 -0.00043 -0.00026 0.00005
Sc3 0.00023 0.00060 0.00012
Sc4 -0.00016 -0.00004 0.00047
Sc5 -0.00012 0.00019 0.00027
Sc6 0.00055 0.00002 -0.00030
Sc7 -0.00036 -0.00031 0.00009
Sc8 0.00042 -0.00022 0.00005
Sc9 -0.00017 -0.00011 0.00043
Sc10 0.00009 -0.00028 0.00051
Sb1 -0.00149 -0.00003 0.00012
Sb2 0.00002 0.00003 -0.00001
Sb3 0.00090 0.00003 -0.00034
Sb4 0.00001 0.00005 -0.00003

H14 moved by -0.01499 0.00000 0.00042; energy -48076.241513
H1 0.00001 0.00020 0.00019
H2 0.00011 0.00019 -0.00022
H3 0.00030 -0.00015 0.00027
H4 0.00127 0.00208 0.00313
H5 0.00001 0.00020 0.00009
H6 -0.42122 -0.05540 -0.23087
H7 -0.00003 0.00011 -0.00025
H8 0.00027 0.00003 -0.00001
H9 -0.00101 -0.00235 -0.00274
H10 -0.00006 0.00003 0.00026
H11 -0.00028 -0.00008 0.00028
H12 -0.00016 -0.00004 -0.00035
H13 -0.00060 -0.00009 -0.00017
H14 0.42300 0.05567 0.23016
H15 0.00014 0.00018 0.00015
H16 0.00025 -0.00001 0.00016
H17 -0.00007 -0.00015 -0.00011
H18 0.00021 -0.00007 -0.00010
H19 -0.00051 0.00093 -0.00121
H20 -0.00024 -0.00015 0.00002
H21 0.00007 0.00008 -0.00004
H22 -0.00011 -0.00049 0.00083
H23 0.00020 -0.00003 -0.00010
H24 0.00031 -0.00011 -0.00008
H25 -0.00030 0.00001 -0.00070
H26 -0.00046 -0.00003 0.00001
H27 0.00174 0.00004 0.00052
H28 0.00007 -0.00030 -0.00018
H29 0.00219 0.00011 0.00153
H30 -0.00030 -0.00010 0.00077
H31 -0.00006 -0.00009 -0.00065
H32 -0.00004 -0.00006 0.00000
H33 0.00009 0.00005 0.00023
H34 0.00009 0.00012 0.00108
H35 -0.00181 -0.00033 -0.00073
H36 -0.00027 0.00015 -0.00007
H37 0.00018 0.00006 0.00033
H38 -0.00013 0.00017 -0.00054
H39 0.00014 -0.00019 -0.00019
H40 0.00004 0.00010 -0.00019
H41 -0.00234 -0.00021 -0.00170
H42 -0.00017 0.00020 0.00011
Sc1 0.00037 -0.00001 0.00017
Sc2 -0.00031 -0.00026 -0.00002
Sc3 0.00017 0.00052 0.00019
Sc4 -0.00015 -0.00004 0.00045
Sc5 -0.00019 0.00015 -0.00027
Sc6 0.00045 0.00013 -0.00030
Sc7 -0.00033 -0.00030 0.00007
Sc8 0.00010 -0.00017 0.00017
Sc9 -0.00016 -0.00011 0.00042
Sc10 -0.00006 -0.00034 -0.00025
Sb1 -0.00133 -0.00007 0.00071
Sb2 0.00002 0.00004 0.00008
Sb3 0.00092 0.00009 -0.00021
Sb4 0.00001 0.00005 0.00007

H14 moved by 0.00000 0.01500 -0.00002; energy -48076.244529
H1 0.00001 0.00011 0.00003
H2 0.00011 0.00013 -0.00012
H3 0.00030 -0.00001 0.00052
H4 0.00128 0.00230 0.00312
H5 0.00003 0.00020 0.00009
H6 0.05649 0.00847 0.03006
H7 -0.00004 0.00011 -0.00025
H8 0.00028 0.00003 -0.00002
H9 -0.00119 -0.00200 -0.00283
H10 -0.00006 0.00003 0.00024
H11 -0.00028 -0.00008 0.00028
H12 -0.00019 -0.00005 -0.00032
H13 -0.00017 0.00045 0.00043
H14 -0.05686 -0.01094 -0.02987
H15 0.00016 0.00014 0.00014
H16 0.00025 -0.00001 0.00016
H17 -0.00005 -0.00014 -0.00013
H18 0.00021 -0.00007 -0.00012
H19 -0.00077 0.00160 -0.00126
H20 -0.00023 -0.00015 0.00001
H21 0.00012 0.00013 -0.00002
H22 0.00005 0.00016 -0.00044
H23 0.00020 -0.00002 -0.00010
H24 0.00031 -0.00009 -0.00011
H25 -0.00013 0.00043 0.00024
H26 -0.00045 -0.00003 0.00002
H27 0.00186 0.00021 0.00032
H28 0.00007 -0.00030 -0.00018
H29 0.00196 0.00017 0.00169
H30 0.00045 -0.00027 0.00003
H31 -0.00004 -0.00009 -0.00072
H32 -0.00002 -0.00006 0.00001
H33 0.00012 0.00011 0.00014
H34 0.00024 -0.00036 0.00115
H35 -0.00192 -0.00041 -0.00066
H36 -0.00031 0.00015 -0.00006
H37 0.00018 0.00006 0.00033
H38 -0.00015 0.00018 -0.00056
H39 0.00014 -0.00019 -0.00018
H40 0.00048 0.00009 -0.00071
H41 -0.00229 -0.00010 -0.00150
H42 0.00011 0.00028 -0.00009
Sc1 0.00041 0.00003 0.00019
Sc2 -0.00035 -0.00025 0.00001
Sc3 0.00021 0.00047 0.00018
Sc4 -0.00015 -0.00003 0.00046
Sc5 -0.00016 0.00018 -0.00004
Sc6 0.00050 0.00009 -0.00030
Sc7 -0.00036 -0.00032 0.00009
Sc8 0.00025 -0.00008 0.00009
Sc9 -0.00017 -0.00011 0.00043
Sc10 0.00006 -0.00027 0.00017
Sb1 -0.00140 -0.00004 0.00043
Sb2 0.00002 0.00004 0.00004
Sb3 0.00089 0.00006 -0.00029
Sb4 0.00002 0.00004 0.00002

H14 moved by 0.00000 -0.01500 0.00002; energy -48076.244551
H1 -0.00003 -0.00011 -0.00020
H2 0.00017 0.00004 0.00011
H3 0.00022 -0.00013 0.00032
H4 0.00123 0.00189 0.00292
H5 0.00003 0.00020 0.00012
H6 -0.04952 -0.00462 -0.02708
H7 -0.00004 0.00012 -0.00026
H8 0.00028 0.00003 -0.00001
H9 -0.00082 -0.00239 -0.00246
H10 -0.00006 0.00003 0.00024
H11 -0.00028 -0.00009 0.00029
H12 -0.00020 -0.00005 -0.00035
H13 -0.00070 -0.00008 -0.00011
H14 0.04946 0.00713 0.02631
H15 0.00016 0.00019 0.00015
H16 0.00025 -0.00001 0.00016
H17 -0.00006 -0.00014 -0.00012
H18 0.00022 -0.00007 -0.00014
H19 -0.00020 -0.00042 -0.00099
H20 -0.00022 -0.00016 0.00001
H21 0.00014 0.00018 0.00008
H22 -0.00009 -0.00021 0.00042
H23 0.00022 -0.00004 -0.00016
H24 0.00030 -0.00011 -0.00010
H25 -0.00035 0.00031 -0.00012
H26 -0.00045 -0.00002 0.00002
H27 0.00178 0.00009 0.00047
H28 0.00007 -0.00030 -0.00018
H29 0.00225 0.00002 0.00130
H30 -0.00006 -0.00020 0.00037
H31 -0.00005 -0.00009 -0.00070
H32 -0.00002 -0.00006 -0.00001
H33 0.00012 0.00004 0.00016
H34 0.00067 -0.00058 0.00132
H35 -0.00183 -0.00041 -0.00072
H36 -0.00030 0.00016 -0.00005
H37 0.00018 0.00006 0.00033
H38 -0.00015 0.00017 -0.00054
H39 0.00014 -0.00020 -0.00018
H40 0.00028 0.00024 -0.00030
H41 -0.00238 -0.00023 -0.00168
H42 -0.00003 0.00014 0.00015
Sc1 0.00041 0.00005 0.00015
Sc2 -0.00039 -0.00027 0.00002
Sc3 0.00018 0.00065 0.00012
Sc4 -0.00015 -0.00004 0.00046
Sc5 -0.00015 0.00016 0.00003
Sc6 0.00050 0.00006 -0.00029
Sc7 -0.00033 -0.00030 0.00007
Sc8 0.00027 -0.00031 0.00014
Sc9 -0.00016 -0.00011 0.00043
Sc10 -0.00003 -0.00036 0.00008
Sb1 -0.00142 -0.00006 0.00041
Sb2 0.00003 0.00003 0.00003
Sb3 0.00093 0.00006 -0.00025
Sb4 0.00001 0.00006 0.00002

H14 moved by -0.00109 -0.00158 0.01488; energy -48076.243975
H1 0.00004 0.00013 0.00003
H2 0.00024 -0.00010 0.00009
H3 0.00033 0.00002 0.00036
H4 0.00124 0.00211 0.00305
H5 0.00004 0.00020 0.00010
H6 0.18117 0.02355 0.10049
H7 -0.00004 0.00011 -0.00028
H8 0.00029 0.00003 -0.00002
H9 -0.00100 -0.00210 -0.00266
H10 -0.00007 0.00004 0.00028
H11 -0.00028 -0.00009 0.00027
H12 -0.00021 -0.00003 -0.00034
H13 -0.00023 0.00036 0.00002
H14 -0.18092 -0.02285 -0.10233
H15 0.00012 0.00017 0.00008
H16 0.00025 -0.00002 0.00015
H17 -0.00004 -0.00012 -0.00014
H18 0.00022 -0.00006 -0.00017
H19 -0.00036 0.00041 -0.00103
H20 -0.00021 -0.00017 0.00001
H21 0.00010 0.00014 0.00008
H22 0.00003 -0.00033 0.00039
H23 0.00016 -0.00004 -0.00011
H24 0.00030 -0.00010 -0.00017
H25 -0.00040 0.00035 -0.00018
H26 -0.00044 -0.00002 0.00002
H27 0.00177 0.00009 0.00046
H28 0.00007 -0.00029 -0.00017
H29 0.00181 0.00032 0.00188
H30 0.00001 -0.00035 0.00030
H31 -0.00009 -0.00009 -0.00064
H32 -0.00002 -0.00006 -0.00001
H33 0.00010 0.00007 0.00012
H34 0.00060 -0.00082 0.00126
H35 -0.00186 -0.00041 -0.00069
H36 -0.00032 0.00014 -0.00004
H37 0.00018 0.00007 0.00031
H38 -0.00018 0.00017 -0.00054
H39 0.00014 -0.00021 -0.00017
H40 0.00047 0.00012 -0.00032
H41 -0.00226 -0.00009 -0.00140
H42 -0.00017 0.00004 0.00045
Sc1 0.00044 0.00013 0.00017
Sc2 -0.00046 -0.00025 0.00005
Sc3 0.00021 0.00062 0.00031
Sc4 -0.00016 -0.00004 0.00049
Sc5 -0.00012 0.00015 0.00016
Sc6 0.00053 -0.00002 -0.00031
Sc7 -0.00033 -0.00031 0.00005
Sc8 0.00009 -0.00027 -0.00001
Sc9 -0.00017 -0.00010 0.00044
Sc10 0.00003 -0.00031 0.00035
Sb1 -0.00156 -0.00004 0.00007
Sb2 0.00002 0.00003 0.00001
Sb3 0.00089 0.00004 -0.00035
Sb4 0.00003 0.00006 -0.00002

H14 moved by 0.00109 0.00158 -0.01488; energy -48076.243999
H1 -0.00006 -0.00013 -0.00020
H2 0.00004 0.00026 -0.00011
H3 0.00020 -0.00016 0.00048
H4 0.00128 0.00207 0.00299
H5 0.00003 0.00019 0.00010
H6 -0.18500 -0.02435 -0.09461
H7 -0.00003 0.00011 -0.00024
H8 0.00026 0.00003 -0.00002
H9 -0.00100 -0.00230 -0.00263
H10 -0.00005 0.00003 0.00020
H11 -0.00028 -0.00008 0.00031
H12 -0.00018 -0.00007 -0.00033
H13 -0.00066 0.00000 0.00028
H14 0.18435 0.02365 0.09587
H15 0.00019 0.00016 0.00022
H16 0.00025 -0.00001 0.00017
H17 -0.00007 -0.00015 -0.00012
H18 0.00021 -0.00007 -0.00009
H19 -0.00062 0.00081 -0.00120
H20 -0.00024 -0.00014 0.00002
H21 0.00016 0.00017 -0.00002
H22 -0.00007 0.00030 -0.00040
H23 0.00027 -0.00001 -0.00014
H24 0.00030 -0.00011 -0.00005
H25 -0.00008 0.00038 0.00029
H26 -0.00046 -0.00003 0.00002
H27 0.00186 0.00021 0.00034
H28 0.00008 -0.00031 -0.00019
H29 0.00239 -0.00013 0.00112
H30 0.00038 -0.00011 0.00010
H31 0.00000 -0.00009 -0.00078
H32 -0.00002 -0.00005 0.00001
H33 0.00014 0.00008 0.00018
H34 0.00030 -0.00012 0.00119
H35 -0.00189 -0.00041 -0.00069
H36 -0.00030 0.00018 -0.00007
H37 0.00018 0.00005 0.00034
H38 -0.00012 0.00017 -0.00055
H39 0.00014 -0.00018 -0.00020
H40 0.00029 0.00021 -0.00069
H41 -0.00241 -0.00024 -0.00177
H42 0.00025 0.00040 -0.00040
Sc1 0.00038 -0.00005 0.00017
Sc2 -0.00028 -0.00026 -0.00002
Sc3 0.00018 0.00050 0.00001
Sc4 -0.00015 -0.00003 0.00044
Sc5 -0.00019 0.00020 -0.00016
Sc6 0.00047 0.00016 -0.00029
Sc7 -0.00036 -0.00030 0.00011
Sc8 0.00043 -0.00012 0.00024
Sc9 -0.00016 -0.00011 0.00042
Sc10 -0.00001 -0.00031 -0.00011
Sb1 -0.00127 -0.00007 0.00076
Sb2 0.00002 0.00004 0.00006
Sb3 0.00093 0.00008 -0.00020
Sb4 0.00000 0.00005 0.00006

H15 moved by 0.01499 0.00000 -0.00042; energy -48076.243913
H1 -0.00028 -0.00045 0.00024
H2 0.00132 0.00188 0.00011
H3 0.00144 -0.00187 0.00056
H4 0.00123 0.00206 0.00299
H5 0.00122 0.00264 -0.00234
H6 -0.00085 0.00015 -0.00080
H7 0.00000 0.00013 -0.00028
H8 0.00014 -0.00005 -0.00009
H9 -0.00095 -0.00219 -0.00262
H10 -0.00009 0.00003 0.00027
H11 -0.00025 -0.00009 -0.00018
H12 0.00127 -0.00056 -0.00075
H13 -0.00044 0.00020 0.00014
H14 0.00063 -0.00013 0.00047
H15 -0.09315 -0.00023 0.00475
H16 0.00035 -0.00001 -0.00022
H17 -0.00013 -0.00014 -0.00007
H18 0.00008 0.00002 -0.00020
H19 -0.00048 0.00060 -0.00106
H20 -0.00034 -0.00016 0.00013
H21 0.00125 0.00041 0.00017
H22 -0.00026 0.00035 0.00026
H23 0.01686 -0.00003 -0.00004
H24 0.00181 -0.00010 -0.00198
H25 -0.00018 0.00030 0.00009
H26 -0.00050 -0.00003 -0.00265
H27 0.00181 0.00015 0.00041
H28 0.00014 -0.00030 -0.00015
H29 0.00209 0.00009 0.00150
H30 0.00013 -0.00016 0.00014
H31 -0.00008 -0.00009 -0.00068
H32 0.00119 -0.00254 -0.00249
H33 -0.00065 0.00008 -0.00026
H34 0.00043 -0.00046 0.00119
H35 -0.00186 -0.00041 -0.00070
H36 0.00116 0.00067 -0.00046
H37 0.00018 0.00006 -0.00022
H38 -0.00011 0.00016 -0.00057
H39 0.00016 -0.00020 -0.00019
H40 0.00038 0.00015 -0.00050
H41 -0.00233 -0.00017 -0.00160
H42 0.00110 -0.00005 0.00013
Sc1 0.00051 0.00004 0.00026
Sc2 -0.00046 -0.00030 -0.00019
Sc3 -0.00024 0.00059 0.00030
Sc4 0.00017 -0.00069 0.00190
Sc5 0.01455 0.00783 0.00517
Sc6 0.00044 0.00007 -0.00012
Sc7 -0.00044 -0.00026 -0.00011
Sc8 0.03827 -0.00009 -0.00903
Sc9 0.00016 0.00054 0.00187
Sc10 0.01437 -0.00757 0.00516
Sb1 -0.00143 -0.00004 0.00041
Sb2 -0.00027 0.00005 0.00123
Sb3 0.00089 0.00005 -0.00027
Sb4 0.00006 0.00005 0.00117

H15 moved by -0.01499 0.00000 0.00042; energy -48076.243921
H1 0.00029 0.00046 -0.00041
H2 -0.00106 -0.00168 -0.00010
H3 -0.00093 0.00169 0.00031
H4 0.00128 0.00212 0.00305
H5 -0.00118 -0.00231 0.00259
H6 -0.00076 0.00015 -0.00081
H7 -0.00007 0.00010 -0.00023
H8 0.00041 0.00012 0.00005
H9 -0.00105 -0.00222 -0.00267
H10 -0.00003 0.00003 0.00021
H11 -0.00031 -0.00008 0.00075
H12 -0.00164 0.00043 0.00007
H13 -0.00044 0.00017 0.00017
H14 0.00059 -0.00014 0.00053
H15 0.09073 0.00057 -0.00339
H16 0.00016 -0.00001 0.00052
H17 0.00002 -0.00014 -0.00018
H18 0.00035 -0.00015 -0.00006
H19 -0.00050 0.00061 -0.00117
H20 -0.00011 -0.00016 -0.00011
H21 -0.00100 -0.00008 -0.00011
H22 0.00024 -0.00041 -0.00026
H23 -0.01645 -0.00002 -0.00018
H24 -0.00120 -0.00011 0.00176
H25 -0.00029 0.00043 0.00002
H26 -0.00040 -0.00002 0.00261
H27 0.00183 0.00015 0.00039
H28 0.00000 -0.00030 -0.00021
H29 0.00212 0.00009 0.00148
H30 0.00026 -0.00030 0.00026
H31 -0.00002 -0.00009 -0.00074
H32 -0.00125 0.00249 0.00254
H33 0.00088 0.00007 0.00056
H34 0.00047 -0.00047 0.00127
H35 -0.00188 -0.00042 -0.00068
H36 -0.00176 -0.00033 0.00034
H37 0.00017 0.00006 0.00087
H38 -0.00018 0.00019 -0.00052
H39 0.00012 -0.00019 -0.00018
H40 0.00037 0.00018 -0.00051
H41 -0.00234 -0.00017 -0.00158
H42 -0.00104 0.00045 -0.00007
Sc1 0.00030 0.00004 0.00008
Sc2 -0.00028 -0.00021 0.00020
Sc3 0.00066 0.00053 0.00002
Sc4 -0.00046 0.00058 -0.00096
Sc5 -0.01510 -0.00804 -0.00539
Sc6 0.00056 0.00008 -0.00047
Sc7 -0.00025 -0.00035 0.00026
Sc8 -0.03454 -0.00029 0.00848
Sc9 -0.00048 -0.00072 -0.00099
Sc10 -0.01457 0.00748 -0.00512
Sb1 -0.00139 -0.00006 0.00043
Sb2 0.00031 0.00002 -0.00114
Sb3 0.00093 0.00007 -0.00027
Sb4 -0.00004 0.00006 -0.00110

H15 moved by 0.00000 0.01500 -0.00002; energy -48076.244116
H1 0.00161 -0.00022 0.00037
H2 0.00251 0.00080 -0.00058
H3 -0.00206 0.00061 0.00103
H4 0.00126 0.00206 0.00297
H5 0.00208 0.00423 -0.00445
H6 -0.00080 0.00015 -0.00078
H7 0.00007 0.00013 -0.00006
H8 0.00042 0.00001 -0.00002
H9 -0.00102 -0.00215 -0.00261
H10 -0.00015 0.00003 0.00026
H11 -0.00027 0.00053 0.00028
H12 0.00038 -0.00035 0.00032
H13 -0.00042 0.00018 0.00016
H14 0.00059 -0.00016 0.00050
H15 0.00089 -0.06552 0.00028
H16 0.00025 0.00009 0.00016
H17 -0.00005 -0.00012 -0.00013
H18 0.00007 -0.00009 -0.00012
H19 -0.00050 0.00062 -0.00109
H20 -0.00022 -0.00016 0.00001
H21 0.00055 0.00158 -0.00100
H22 -0.00186 -0.00022 -0.00030
H23 0.00027 0.00007 -0.00011
H24 0.00028 0.00268 -0.00008
H25 -0.00022 0.00036 0.00005
H26 -0.00045 -0.00026 0.00003
H27 0.00182 0.00015 0.00040
H28 0.00007 -0.00016 -0.00018
H29 0.00211 0.00009 0.00149
H30 0.00020 -0.00019 0.00033
H31 0.00004 -0.00009 -0.00073
H32 -0.00206 0.00397 0.00456
H33 0.00013 0.00252 0.00016
H34 0.00046 -0.00047 0.00121
H35 -0.00187 -0.00041 -0.00069
H36 -0.00090 -0.00014 -0.00070
H37 0.00018 -0.00015 0.00033
H38 -0.00026 0.00019 -0.00074
H39 0.00014 -0.00031 -0.00018
H40 0.00036 0.00016 -0.00051
H41 -0.00233 -0.00017 -0.00159
H42 -0.00033 0.00183 0.00108
Sc1 0.00041 0.00047 0.00017
Sc2 -0.00027 -0.00023 -0.00009
Sc3 0.00021 0.00022 0.00012
Sc4 -0.00017 0.00058 0.00214
Sc5 0.00681 0.01764 0.00649
Sc6 0.00050 -0.00037 -0.00030
Sc7 -0.00044 -0.00029 0.00019
Sc8 0.00012 0.01053 0.00008
Sc9 -0.00015 0.00048 -0.00127
Sc10 -0.00748 0.01798 -0.00683
Sb1 -0.00146 -0.00004 0.00038
Sb2 0.00002 0.00225 0.00002
Sb3 0.00096 0.00007 -0.00023
Sb4 0.00001 -0.00099 0.00003

H15 moved by 0.00000 -0.01500 0.00002; energy -48076.244113
H1 -0.00165 0.00022 -0.00055
H2 -0.00220 -0.00067 0.00058
H3 0.00263 -0.00072 -0.00018
H4 0.00126 0.00212 0.00307
H5 -0.00202 -0.00384 0.00460
H6 -0.00081 0.00014 -0.00082
H7 -0.00015 0.00010 -0.00045
H8 0.00013 0.00006 -0.00002
H9 -0.00099 -0.00226 -0.00269
H10 0.00003 0.00004 0.00022
H11 -0.00027 -0.00069 0.00030
H12 -0.00082 0.00027 -0.00100
H13 -0.00046 0.00019 0.00014
H14 0.00062 -0.00011 0.00050
H15 0.00169 0.06585 0.00126
H16 0.00025 -0.00011 0.00016
H17 -0.00005 -0.00016 -0.00013
H18 0.00036 -0.00004 -0.00014
H19 -0.00048 0.00059 -0.00115
H20 -0.00023 -0.00015 0.00001
H21 -0.00032 -0.00129 0.00109
H22 0.00180 0.00018 0.00029
H23 0.00030 -0.00013 -0.00016
H24 0.00031 -0.00289 -0.00013
H25 -0.00024 0.00037 0.00006
H26 -0.00045 0.00020 0.00005
H27 0.00182 0.00015 0.00040
H28 0.00007 -0.00043 -0.00018
H29 0.00211 0.00009 0.00149
H30 0.00020 -0.00027 0.00008
H31 -0.00013 -0.00008 -0.00069
H32 0.00201 -0.00408 -0.00460
H33 0.00014 -0.00237 0.00014
H34 0.00043 -0.00045 0.00125
H35 -0.00187 -0.00041 -0.00069
H36 0.00024 0.00043 0.00059
H37 0.00018 0.00027 0.00033
H38 -0.00004 0.00016 -0.00035
H39 0.00014 -0.00008 -0.00019
H40 0.00039 0.00017 -0.00050
H41 -0.00233 -0.00017 -0.00159
H42 0.00038 -0.00138 -0.00099
Sc1 0.00041 -0.00040 0.00019
Sc2 -0.00046 -0.00027 0.00013
Sc3 0.00018 0.00090 0.00019
Sc4 -0.00013 -0.00062 -0.00122
Sc5 -0.00817 -0.01887 -0.00716
Sc6 0.00049 0.00052 -0.00030
Sc7 -0.00024 -0.00034 -0.00001
Sc8 0.00009 -0.01092 0.00024
Sc9 -0.00017 -0.00073 0.00212
Sc10 0.00648 -0.01705 0.00642
Sb1 -0.00136 -0.00006 0.00046
Sb2 0.00004 -0.00219 -0.00001
Sb3 0.00086 0.00006 -0.00031
Sb4 0.00003 0.00109 0.00004

H15 moved by -0.00109 -0.00158 0.01488; energy -48076.244352
H1 -0.00178 -0.00007 -0.00015
H2 0.00181 0.00128 -0.00121
H3 0.00240 -0.00136 -0.00087
H4 0.00126 0.00207 0.00309
H5 -0.00148 -0.00305 0.00152
H6 -0.00079 0.00014 -0.00073
H7 0.00003 0.00006 -0.00012
H8 0.00019 0.00007 0.00008
H9 -0.00103 -0.00221 -0.00271
H10 -0.00020 0.00004 0.00036
H11 -0.00039 -0.00015 -0.00002
H12 0.00014 0.00003 -0.00082
H13 -0.00042 0.00020 0.00008
H14 0.00060 -0.00014 0.00043
H15 0.00999 0.00646 -0.03507
H16 0.00028 -0.00002 0.00022
H17 -0.00010 -0.00014 -0.00007
H18 0.00016 -0.00009 -0.00003
H19 -0.00045 0.00059 -0.00105
H20 -0.00030 -0.00016 -0.00002
H21 -0.00109 -0.00207 0.00107
H22 -0.00165 0.00024 0.00016
H23 -0.00185 -0.00004 -0.00161
H24 0.00170 -0.00041 -0.00258
H25 -0.00014 0.00026 -0.00003
H26 -0.00025 0.00000 -0.00055
H27 0.00178 0.00014 0.00041
H28 0.00010 -0.00031 -0.00001
H29 0.00207 0.00009 0.00151
H30 0.00009 -0.00015 0.00016
H31 -0.00020 -0.00010 -0.00058
H32 -0.00112 0.00237 0.00046
H33 -0.00025 -0.00019 -0.00059
H34 0.00040 -0.00043 0.00116
H35 -0.00185 -0.00040 -0.00070
H36 0.00015 0.00015 -0.00039
H37 0.00023 0.00008 0.00030
H38 -0.00006 0.00023 -0.00037
H39 0.00017 -0.00018 -0.00011
H40 0.00034 0.00013 -0.00044
H41 -0.00231 -0.00017 -0.00161
H42 -0.00100 0.00228 0.00080
Sc1 0.00030 -0.00001 -0.00011
Sc2 0.00001 0.00001 -0.00028
Sc3 0.00079 0.00061 0.00253
Sc4 -0.00015 -0.00052 0.00096
Sc5 0.00162 0.00384 0.01151
Sc6 0.00020 0.00012 -0.00077
Sc7 0.00006 -0.00058 -0.00023
Sc8 -0.01101 -0.00140 0.00970
Sc9 -0.00017 0.00027 0.00130
Sc10 0.00308 -0.00738 0.01290
Sb1 -0.00131 -0.00005 0.00046
Sb2 0.00032 -0.00021 0.00025
Sb3 0.00100 0.00005 -0.00022
Sb4 0.00010 0.00016 0.00284

H15 moved by 0.00109 0.00158 -0.01488; energy -48076.244320
H1 0.00174 0.00006 0.00000
H2 -0.00154 -0.00112 0.00118
H3 -0.00187 0.00122 0.00170
H4 0.00125 0.00211 0.00296
H5 0.00156 0.00348 -0.00130
H6 -0.00082 0.00016 -0.00088
H7 -0.00010 0.00017 -0.00039
H8 0.00036 0.00000 -0.00012
H9 -0.00097 -0.00220 -0.00258
H10 0.00007 0.00002 0.00012
H11 -0.00016 -0.00002 0.00059
H12 -0.00052 -0.00013 0.00015
H13 -0.00046 0.00017 0.00022
H14 0.00062 -0.00014 0.00057
H15 -0.00949 -0.00636 0.03486
H16 0.00022 0.00000 0.00010
H17 -0.00001 -0.00014 -0.00018
H18 0.00027 -0.00004 -0.00022
H19 -0.00053 0.00062 -0.00118
H20 -0.00015 -0.00016 0.00005
H21 0.00128 0.00231 -0.00098
H22 0.00159 -0.00027 -0.00014
H23 0.00234 -0.00001 0.00136
H24 -0.00111 0.00020 0.00236
H25 -0.00033 0.00046 0.00014
H26 -0.00066 -0.00005 0.00061
H27 0.00186 0.00016 0.00039
H28 0.00005 -0.00028 -0.00035
H29 0.00214 0.00009 0.00147
H30 0.00030 -0.00031 0.00024
H31 0.00011 -0.00008 -0.00084
H32 0.00108 -0.00249 -0.00043
H33 0.00049 0.00035 0.00089
H34 0.00050 -0.00049 0.00130
H35 -0.00190 -0.00042 -0.00068
H36 -0.00077 0.00017 0.00028
H37 0.00013 0.00004 0.00035
H38 -0.00024 0.00012 -0.00072
H39 0.00012 -0.00021 -0.00025
H40 0.00041 0.00020 -0.00057
H41 -0.00236 -0.00017 -0.00157
H42 0.00104 -0.00180 -0.00072
Sc1 0.00051 0.00009 0.00044
Sc2 -0.00076 -0.00054 0.00029
Sc3 -0.00038 0.00052 -0.00220
Sc4 -0.00014 0.00046 -0.00007
Sc5 -0.00189 -0.00344 -0.01133
Sc6 0.00080 0.00003 0.00018
Sc7 -0.00076 -0.00003 0.00038
Sc8 0.01148 0.00099 -0.00925
Sc9 -0.00015 -0.00049 -0.00048
Sc10 -0.00317 0.00693 -0.01258
Sb1 -0.00151 -0.00006 0.00038
Sb2 -0.00028 0.00028 -0.00017
Sb3 0.00082 0.00007 -0.00032
Sb4 -0.00008 -0.00006 -0.00288

H16 moved by 0.01499 0.00000 -0.00042; energy -48076.244412
H1 -0.00003 0.00000 -0.00009
H2 0.00018 0.00006 -0.00011
H3 0.00031 -0.00005 0.00031
H4 0.00125 0.00209 0.00302
H5 0.00028 0.00000 0.00008
H6 -0.00081 0.00015 -0.00080
H7 0.00029 -0.00084 -0.00162
H8 0.00082 -0.00255 0.00182
H9 -0.00100 -0.00220 -0.00265
H10 -0.00015 0.00008 0.00013
H11 -0.00126 -0.00008 0.00000
H12 -0.00010 0.00007 -0.00051
H13 -0.00044 0.00018 0.00016
H14 0.00061 -0.00014 0.00050
H15 0.00026 0.00017 0.00018
H16 -0.02750 -0.00011 0.01689
H17 -0.00002 -0.00014 -0.00002
H18 0.00076 0.00250 0.00171
H19 -0.00050 0.00061 -0.00114
H20 -0.00052 -0.00016 -0.00028
H21 0.00015 0.00015 0.00002
H22 -0.00004 -0.00002 0.00000
H23 0.00014 -0.00003 -0.00010
H24 0.00026 -0.00011 -0.00016
H25 -0.00023 0.00037 0.00005
H26 -0.00198 -0.00003 -0.00224
H27 0.00184 0.00015 0.00040
H28 0.00008 -0.00030 -0.00028
H29 0.00211 0.00009 0.00150
H30 0.00019 -0.00023 0.00020
H31 -0.00014 -0.00013 -0.00081
H32 0.00022 0.00013 -0.00002
H33 0.00014 0.00007 0.00020
H34 0.00045 -0.00047 0.00125
H35 -0.00189 -0.00041 -0.00069
H36 -0.00022 0.00004 -0.00024
H37 -0.00020 0.00007 0.00044
H38 0.00018 0.00113 -0.00192
H39 0.00056 -0.00019 -0.00052
H40 0.00038 0.00016 -0.00051
H41 -0.00234 -0.00017 -0.00159
H42 0.00006 0.00021 0.00003
Sc1 0.00153 0.00003 -0.00390
Sc2 0.00054 0.00099 -0.00027
Sc3 -0.00031 0.00057 0.00005
Sc4 0.00503 0.00743 -0.00350
Sc5 -0.00001 -0.00019 -0.00051
Sc6 0.00164 0.00007 -0.00108
Sc7 0.00057 -0.00156 -0.00021
Sc8 0.00018 -0.00020 0.00154
Sc9 0.00495 -0.00750 -0.00346
Sc10 0.00016 0.00005 -0.00039
Sb1 -0.00166 -0.00044 0.00032
Sb2 0.01435 0.00005 -0.00037
Sb3 0.00066 0.00045 -0.00036
Sb4 0.00023 0.00006 -0.00023

H16 moved by -0.01499 0.00000 0.00042; energy -48076.244382
H1 0.00000 0.00000 -0.00008
H2 0.00009 0.00011 0.00010
H3 0.00022 -0.00009 0.00054
H4 0.00126 0.00209 0.00303
H5 -0.00021 0.00039 0.00013
H6 -0.00081 0.00015 -0.00080
H7 -0.00037 0.00105 0.00109
H8 -0.00024 0.00261 -0.00185
H9 -0.00100 -0.00221 -0.00264
H10 0.00003 -0.00002 0.00035
H11 0.00072 -0.00008 0.00052
H12 -0.00029 -0.00017 -0.00016
H13 -0.00043 0.00018 0.00014
H14 0.00061 -0.00013 0.00050
H15 0.00005 0.00016 0.00011
H16 0.02757 0.00009 -0.01687
H17 -0.00009 -0.00014 -0.00023
H18 -0.00030 -0.00263 -0.00196
H19 -0.00048 0.00060 -0.00109
H20 0.00008 -0.00016 0.00031
H21 0.00011 0.00016 0.00004
H22 -0.00001 -0.00002 0.00000
H23 0.00029 -0.00003 -0.00016
H24 0.00034 -0.00010 -0.00006
H25 -0.00023 0.00036 0.00006
H26 0.00107 -0.00003 0.00229
H27 0.00180 0.00015 0.00039
H28 0.00006 -0.00030 -0.00008
H29 0.00210 0.00009 0.00149
H30 0.00020 -0.00023 0.00020
H31 0.00004 -0.00004 -0.00060
H32 -0.00026 -0.00025 0.00002
H33 0.00010 0.00008 0.00010
H34 0.00044 -0.00046 0.00120
H35 -0.00186 -0.00041 -0.00070
H36 -0.00040 0.00028 0.00012
H37 0.00056 0.00005 0.00021
H38 -0.00048 -0.00077 0.00081
H39 -0.00027 -0.00020 0.00017
H40 0.00037 0.00017 -0.00050
H41 -0.00233 -0.00017 -0.00159
H42 0.00002 0.00021 0.00004
Sc1 -0.00082 0.00005 0.00466
Sc2 -0.00129 -0.00153 0.00026
Sc3 0.00069 0.00056 0.00024
Sc4 -0.00509 -0.00746 0.00442
Sc5 -0.00030 0.00053 0.00050
Sc6 -0.00063 0.00008 0.00047
Sc7 -0.00128 0.00097 0.00033
Sc8 0.00033 -0.00019 -0.00133
Sc9 -0.00503 0.00724 0.00430
Sc10 -0.00014 -0.00066 0.00064
Sb1 -0.00115 0.00033 0.00052
Sb2 -0.01431 0.00002 0.00050
Sb3 0.00117 -0.00033 -0.00018
Sb4 -0.00022 0.00005 0.00026

H16 moved by 0.00000 0.01500 -0.00002; energy -48076.243915
H1 -0.00002 0.00000 -0.00008
H2 0.00017 0.00014 -0.00004
H3 0.00024 -0.00002 0.00045
H4 0.00126 0.00209 0.00302
H5 0.00051 0.00002 -0.00092
H6 -0.00080 0.00015 -0.00080
H7 -0.00026 0.00094 0.00196
H8 -0.00279 0.00449 -0.00370
H9 -0.00100 -0.00221 -0.00265
H10 -0.00004 -0.00004 0.00046
H11 -0.00026 0.00034 0.00019
H12 0.00013 0.00036 0.00038
H13 -0.00044 0.00020 0.00016
H14 0.00061 -0.00013 0.00050
H15 0.00015 0.00026 0.00015
H16 0.00092 -0.09226 -0.00130
H17 -0.00006 0.00069 -0.00013
H18 0.00324 0.00438 0.00354
H19 -0.00049 0.00062 -0.00113
H20 -0.00021 -0.00045 0.00001
H21 0.00012 0.00015 0.00004
H22 -0.00002 -0.00003 0.00000
H23 0.00021 0.00013 -0.00013
H24 0.00030 -0.00011 -0.00011
H25 -0.00023 0.00037 0.00005
H26 -0.00044 0.00895 0.00002
H27 0.00182 0.00015 0.00040
H28 0.00008 0.00019 -0.00018
H29 0.00211 0.00010 0.00149
H30 0.00020 -0.00023 0.00020
H31 -0.00007 -0.00015 -0.00093
H32 -0.00052 -0.00026 0.00107
H33 0.00012 -0.00014 0.00015
H34 0.00045 -0.00047 0.00124
H35 -0.00188 -0.00042 -0.00069
H36 -0.00061 0.00057 -0.00076
H37 0.00018 0.00416 0.00030
H38 0.00009 0.00101 -0.00284
H39 0.00013 -0.00072 -0.00019
H40 0.00038 0.00015 -0.00051
H41 -0.00233 -0.00016 -0.00159
H42 0.00005 0.00020 0.00003
Sc1 0.00041 0.01238 0.00050
Sc2 -0.00119 0.00076 0.00080
Sc3 0.00020 0.00136 0.00016
Sc4 0.01309 0.02600 -0.01277
Sc5 -0.00008 0.00012 0.00026
Sc6 0.00052 -0.00076 -0.00029
Sc7 0.00045 0.00074 -0.00070
Sc8 0.00026 -0.00018 0.00008
Sc9 -0.01409 0.02799 0.01500
Sc10 -0.00004 -0.00039 -0.00012
Sb1 -0.00198 -0.00057 0.00079
Sb2 0.00001 -0.00188 0.00000
Sb3 0.00150 -0.00050 -0.00064
Sb4 0.00000 0.00191 0.00001

H16 moved by 0.00000 -0.01500 0.00002; energy -48076.243916
H1 -0.00001 0.00001 -0.00008
H2 0.00011 0.00004 0.00003
H3 0.00029 -0.00013 0.00039
H4 0.00126 0.00209 0.00302
H5 -0.00046 0.00040 0.00116
H6 -0.00081 0.00015 -0.00080
H7 0.00019 -0.00071 -0.00254
H8 0.00330 -0.00441 0.00365
H9 -0.00100 -0.00220 -0.00265
H10 -0.00009 0.00010 0.00001
H11 -0.00026 -0.00051 0.00017
H12 -0.00050 -0.00047 -0.00105
H13 -0.00044 0.00017 0.00014
H14 0.00061 -0.00014 0.00051
H15 0.00016 0.00007 0.00015
H16 0.00110 0.09223 -0.00175
H17 -0.00006 -0.00097 -0.00013
H18 -0.00285 -0.00453 -0.00382
H19 -0.00049 0.00059 -0.00111
H20 -0.00021 0.00014 0.00001
H21 0.00014 0.00016 0.00003
H22 -0.00003 -0.00002 0.00000
H23 0.00021 -0.00019 -0.00013
H24 0.00030 -0.00010 -0.00011
H25 -0.00023 0.00036 0.00006
H26 -0.00042 -0.00901 0.00003
H27 0.00182 0.00015 0.00040
H28 0.00007 -0.00078 -0.00018
H29 0.00210 0.00009 0.00149
H30 0.00020 -0.00023 0.00020
H31 -0.00002 -0.00002 -0.00049
H32 0.00046 0.00012 -0.00103
H33 0.00012 0.00029 0.00015
H34 0.00044 -0.00045 0.00122
H35 -0.00187 -0.00040 -0.00069
H36 0.00001 -0.00024 0.00065
H37 0.00019 -0.00404 0.00030
H38 -0.00038 -0.00066 0.00168
H39 0.00013 0.00033 -0.00018
H40 0.00038 0.00018 -0.00049
H41 -0.00233 -0.00017 -0.00159
H42 0.00003 0.00022 0.00004
Sc1 0.00042 -0.01230 0.00055
Sc2 0.00045 -0.00130 -0.00076
Sc3 0.00020 -0.00023 0.00015
Sc4 -0.01417 -0.02821 0.01523
Sc5 -0.00021 0.00024 -0.00025
Sc6 0.00050 0.00091 -0.00031
Sc7 -0.00115 -0.00133 0.00087
Sc8 0.00026 -0.00021 0.00012
Sc9 0.01299 -0.02606 -0.01262
Sc10 0.00008 -0.00025 0.00038
Sb1 -0.00083 0.00050 0.00006
Sb2 0.00002 0.00195 -0.00001
Sb3 0.00033 0.00059 0.00010
Sb4 -0.00001 -0.00181 0.00002

H16 moved by -0.00109 -0.00158 0.01488; energy -48076.243671
H1 -0.00011 0.00000 -0.00002
H2 0.00016 -0.00016 0.00069
H3 0.00029 0.00018 0.00111
H4 0.00126 0.00210 0.00303
H5 -0.00022 0.00000 0.00073
H6 -0.00081 0.00014 -0.00080
H7 -0.00064 0.00133 -0.00079
H8 0.00227 -0.00313 0.00160
H9 -0.00099 -0.00223 -0.00261
H10 -0.00035 -0.00024 0.00041
H11 -0.00231 -0.00013 0.01161
H12 0.00013 -0.00005 0.00062
H13 -0.00043 0.00017 0.00009
H14 0.00060 -0.00013 0.00049
H15 -0.00022 0.00015 0.00018
H16 0.01565 0.01011 -0.12268
H17 0.00029 -0.00022 -0.00034
H18 0.00157 0.00217 0.00072
H19 -0.00046 0.00059 -0.00099
H20 0.00245 -0.00013 -0.00068
H21 0.00024 0.00017 0.00008
H22 -0.00014 -0.00002 0.00007
H23 0.00068 -0.00004 -0.00015
H24 0.00089 -0.00010 -0.00024
H25 -0.00024 0.00036 0.00009
H26 0.00131 -0.00098 0.00349
H27 0.00174 0.00014 0.00039
H28 0.00003 -0.00035 -0.00018
H29 0.00204 0.00009 0.00151
H30 0.00021 -0.00023 0.00019
H31 -0.00032 0.00019 -0.00050
H32 -0.00017 0.00018 0.00040
H33 -0.00043 0.00009 0.00007
H34 0.00043 -0.00043 0.00113
H35 -0.00179 -0.00040 -0.00071
H36 0.00008 0.00007 0.00106
H37 0.00025 -0.00039 -0.00157
H38 -0.00080 -0.00122 -0.00060
H39 -0.00160 -0.00015 -0.00023
H40 0.00038 0.00017 -0.00046
H41 -0.00228 -0.00016 -0.00163
H42 0.00016 0.00020 0.00008
Sc1 -0.00153 -0.00118 0.06680
Sc2 -0.00120 -0.00123 0.00211
Sc3 0.00007 0.00049 -0.00105
Sc4 -0.00905 -0.01710 0.02066
Sc5 -0.00070 0.00012 -0.00014
Sc6 0.00178 0.00016 0.00203
Sc7 -0.00135 0.00045 0.00235
Sc8 0.00031 -0.00023 -0.00289
Sc9 -0.00598 0.01084 0.01738
Sc10 -0.00053 -0.00024 0.00002
Sb1 -0.00017 0.00128 0.00086
Sb2 -0.00132 0.00023 -0.00173
Sb3 0.00205 -0.00118 0.00026
Sb4 -0.00113 -0.00016 -0.00110

H16 moved by 0.00109 0.00158 -0.01488; energy -48076.243652
H1 0.00009 0.00001 -0.00015
H2 0.00012 0.00031 -0.00070
H3 0.00024 -0.00032 -0.00026
H4 0.00126 0.00208 0.00301
H5 0.00029 0.00039 -0.00053
H6 -0.00081 0.00015 -0.00081
H7 0.00057 -0.00111 0.00032
H8 -0.00169 0.00313 -0.00158
H9 -0.00101 -0.00218 -0.00268
H10 0.00022 0.00031 0.00006
H11 0.00174 -0.00004 -0.01089
H12 -0.00051 -0.00006 -0.00130
H13 -0.00045 0.00019 0.00022
H14 0.00061 -0.00014 0.00051
H15 0.00053 0.00018 0.00011
H16 -0.01481 -0.00939 0.12723
H17 -0.00040 -0.00005 0.00009
H18 -0.00109 -0.00221 -0.00090
H19 -0.00053 0.00062 -0.00124
H20 -0.00295 -0.00018 0.00071
H21 0.00002 0.00014 -0.00002
H22 0.00009 -0.00003 -0.00007
H23 -0.00026 -0.00001 -0.00011
H24 -0.00028 -0.00010 0.00002
H25 -0.00023 0.00037 0.00002
H26 -0.00221 0.00090 -0.00345
H27 0.00190 0.00016 0.00040
H28 0.00012 -0.00025 -0.00017
H29 0.00217 0.00009 0.00147
H30 0.00018 -0.00023 0.00022
H31 0.00022 -0.00037 -0.00093
H32 0.00013 -0.00030 -0.00040
H33 0.00066 0.00006 0.00022
H34 0.00047 -0.00049 0.00133
H35 -0.00195 -0.00042 -0.00067
H36 -0.00069 0.00025 -0.00118
H37 0.00009 0.00050 0.00226
H38 0.00051 0.00158 -0.00046
H39 0.00193 -0.00024 -0.00013
H40 0.00038 0.00015 -0.00055
H41 -0.00238 -0.00017 -0.00155
H42 -0.00009 0.00022 -0.00001
Sc1 0.00241 0.00119 -0.07144
Sc2 0.00046 0.00076 -0.00213
Sc3 0.00031 0.00063 0.00148
Sc4 0.00844 0.01592 -0.01939
Sc5 0.00040 0.00023 0.00017
Sc6 -0.00077 -0.00001 -0.00267
Sc7 0.00065 -0.00110 -0.00223
Sc8 0.00020 -0.00016 0.00312
Sc9 0.00559 -0.01061 -0.01655
Sc10 0.00056 -0.00039 0.00026
Sb1 -0.00267 -0.00143 -0.00001
Sb2 0.00131 -0.00016 0.00178
Sb3 -0.00025 0.00133 -0.00080
Sb4 0.00117 0.00026 0.00115

H17 moved by 0.01499 0.00000 -0.00042; energy -48076.243835
H1 0.00003 0.00000 -0.00010
H2 0.00012 0.00010 0.00000
H3 0.00025 -0.00009 0.00044
H4 0.00125 0.00209 0.00302
H5 -0.00006 0.00030 0.00012
H6 -0.00082 0.00015 -0.00081
H7 0.00264 0.00098 -0.00022
H8 0.00174 -0.00325 0.00195
H9 -0.00099 -0.00220 -0.00264
H10 -0.00032 0.00003 0.00077
H11 -0.00025 -0.00008 0.00076
H12 -0.00007 -0.00006 -0.00015
H13 -0.00046 0.00018 0.00020
H14 0.00062 -0.00013 0.00052
H15 0.00008 0.00016 0.00010
H16 0.00029 -0.00001 0.00052
H17 -0.10332 -0.00006 0.00176
H18 0.00169 0.00321 0.00183
H19 -0.00051 0.00062 -0.00117
H20 -0.00144 -0.00016 0.00015
H21 0.00010 0.00016 0.00000
H22 0.00002 -0.00002 -0.00002
H23 0.00037 -0.00003 -0.00024
H24 0.00042 -0.00010 -0.00017
H25 -0.00024 0.00037 0.00006
H26 -0.00043 -0.00003 0.00048
H27 0.00185 0.00016 0.00044
H28 0.01345 -0.00028 -0.00046
H29 0.00219 0.00010 0.00150
H30 0.00020 -0.00023 0.00020
H31 -0.00031 -0.00008 -0.00016
H32 -0.00011 -0.00016 0.00002
H33 0.00000 0.00008 0.00007
H34 0.00045 -0.00048 0.00127
H35 -0.00196 -0.00042 -0.00068
H36 -0.00019 0.00016 0.00013
H37 -0.00004 0.00006 0.00309
H38 0.00253 -0.00068 -0.00050
H39 0.00252 -0.00021 0.00195
H40 0.00040 0.00017 -0.00056
H41 -0.00242 -0.00017 -0.00156
H42 0.00000 0.00021 0.00001
Sc1 -0.00013 0.00003 0.00065
Sc2 0.01827 -0.01728 -0.00615
Sc3 0.00030 0.00056 0.00001
Sc4 0.00023 -0.00070 -0.00082
Sc5 -0.00044 0.00014 0.00001
Sc6 0.04303 0.00012 0.00519
Sc7 0.01825 0.01657 -0.00611
Sc8 0.00022 -0.00019 0.00001
Sc9 0.00022 0.00055 -0.00086
Sc10 -0.00027 -0.00028 0.00014
Sb1 -0.00083 0.00228 -0.00024
Sb2 -0.00004 0.00004 -0.00133
Sb3 0.00148 -0.00226 -0.00088
Sb4 0.00045 0.00005 -0.00136

H17 moved by -0.01499 0.00000 0.00042; energy -48076.243855
H1 -0.00005 0.00001 -0.00007
H2 0.00016 0.00007 -0.00001
H3 0.00028 -0.00005 0.00041
H4 0.00126 0.00209 0.00302
H5 0.00012 0.00010 0.00009
H6 -0.00079 0.00015 -0.00079
H7 -0.00270 -0.00071 -0.00029
H8 -0.00121 0.00340 -0.00201
H9 -0.00101 -0.00221 -0.00265
H10 0.00019 0.00007 -0.00028
H11 -0.00030 -0.00008 -0.00018
H12 -0.00031 -0.00005 -0.00052
H13 -0.00042 0.00018 0.00010
H14 0.00059 -0.00014 0.00049
H15 0.00024 0.00017 0.00020
H16 0.00021 -0.00001 -0.00020
H17 0.09991 -0.00023 -0.00270
H18 -0.00129 -0.00343 -0.00212
H19 -0.00047 0.00059 -0.00107
H20 0.00099 -0.00016 -0.00013
H21 0.00016 0.00016 0.00006
H22 -0.00007 -0.00003 0.00001
H23 0.00005 -0.00003 -0.00002
H24 0.00019 -0.00011 -0.00005
H25 -0.00022 0.00036 0.00005
H26 -0.00047 -0.00003 -0.00043
H27 0.00178 0.00014 0.00035
H28 -0.01334 -0.00032 0.00002
H29 0.00203 0.00009 0.00149
H30 0.00019 -0.00023 0.00020
H31 0.00021 -0.00013 -0.00124
H32 0.00007 0.00004 -0.00001
H33 0.00024 0.00007 0.00023
H34 0.00044 -0.00044 0.00119
H35 -0.00179 -0.00040 -0.00071
H36 -0.00043 0.00015 -0.00024
H37 0.00039 0.00006 -0.00235
H38 -0.00281 0.00099 -0.00058
H39 -0.00223 -0.00018 -0.00231
H40 0.00036 0.00016 -0.00045
H41 -0.00224 -0.00016 -0.00162
H42 0.00007 0.00021 0.00006
Sc1 0.00099 0.00004 -0.00032
Sc2 -0.01926 0.01757 0.00630
Sc3 0.00009 0.00057 0.00030
Sc4 -0.00053 0.00060 0.00172
Sc5 0.00013 0.00021 -0.00001
Sc6 -0.03818 0.00003 -0.00535
Sc7 -0.01919 -0.01799 0.00640
Sc8 0.00030 -0.00020 0.00020
Sc9 -0.00054 -0.00073 0.00169
Sc10 0.00030 -0.00035 0.00011
Sb1 -0.00201 -0.00242 0.00111
Sb2 0.00008 0.00003 0.00139
Sb3 0.00033 0.00242 0.00037
Sb4 -0.00042 0.00005 0.00136

H17 moved by 0.00000 0.01500 -0.00002; energy -48076.243835
H1 -0.00002 0.00000 -0.00007
H2 0.00011 0.00008 0.00000
H3 0.00029 -0.00007 0.00042
H4 0.00126 0.00209 0.00302
H5 -0.00002 0.00015 0.00008
H6 -0.00081 0.00015 -0.00081
H7 -0.00101 0.00008 -0.00032
H8 -0.00230 0.00440 -0.00311
H9 -0.00100 -0.00220 -0.00265
H10 0.00005 0.00149 0.00077
H11 -0.00028 0.00000 0.00029
H12 -0.00030 -0.00004 -0.00036
H13 -0.00043 0.00014 0.00011
H14 0.00062 -0.00014 0.00052
H15 0.00016 0.00019 0.00015
H16 0.00025 0.00081 0.00016
H17 0.00184 -0.10273 -0.00058
H18 0.00280 0.00434 0.00302
H19 -0.00048 0.00056 -0.00107
H20 -0.00019 0.00356 0.00001
H21 0.00017 0.00015 0.00002
H22 -0.00001 -0.00003 -0.00002
H23 0.00021 -0.00001 -0.00013
H24 0.00030 -0.00011 -0.00011
H25 -0.00024 0.00037 0.00007
H26 -0.00045 -0.00010 0.00002
H27 0.00183 0.00019 0.00040
H28 0.00014 -0.00078 -0.00014
H29 0.00210 0.00004 0.00149
H30 0.00020 -0.00023 0.00019
H31 -0.00013 0.00135 -0.00127
H32 0.00004 -0.00010 0.00002
H33 0.00012 0.00007 0.00015
H34 0.00043 -0.00041 0.00118
H35 -0.00187 -0.00040 -0.00069
H36 -0.00020 0.00016 -0.00003
H37 0.00018 -0.00023 0.00032
H38 0.00075 0.00017 -0.00049
H39 0.00011 0.00442 -0.00022
H40 0.00037 0.00021 -0.00046
H41 -0.00233 -0.00019 -0.00159
H42 -0.00001 0.00021 0.00004
Sc1 0.00042 -0.00011 0.00018
Sc2 -0.01851 0.03537 0.00933
Sc3 0.00020 0.00053 0.00015
Sc4 -0.00005 0.00057 -0.00061
Sc5 -0.00015 0.00021 -0.00011
Sc6 0.00031 0.01024 -0.00034
Sc7 0.01602 0.03271 -0.00872
Sc8 0.00026 -0.00013 0.00011
Sc9 -0.00026 0.00048 0.00150
Sc10 0.00001 -0.00026 0.00022
Sb1 -0.00137 0.00068 -0.00088
Sb2 0.00003 0.00175 0.00005
Sb3 0.00085 0.00091 0.00103
Sb4 0.00003 -0.00060 -0.00002

H17 moved by 0.00000 -0.01500 0.00002; energy -48076.243840
H1 -0.00001 0.00000 -0.00010
H2 0.00017 0.00008 -0.00001
H3 0.00024 -0.00007 0.00043
H4 0.00125 0.00209 0.00302
H5 0.00009 0.00024 0.00012
H6 -0.00080 0.00015 -0.00079
H7 0.00088 0.00012 -0.00020
H8 0.00285 -0.00435 0.00313
H9 -0.00100 -0.00220 -0.00264
H10 -0.00017 -0.00145 -0.00032
H11 -0.00028 -0.00017 0.00029
H12 -0.00008 -0.00006 -0.00031
H13 -0.00045 0.00023 0.00020
H14 0.00060 -0.00013 0.00049
H15 0.00016 0.00014 0.00015
H16 0.00025 -0.00084 0.00016
H17 0.00161 0.10244 -0.00084
H18 -0.00237 -0.00445 -0.00323
H19 -0.00050 0.00065 -0.00116
H20 -0.00020 -0.00388 0.00001
H21 0.00009 0.00016 0.00004
H22 -0.00003 -0.00002 0.00002
H23 0.00021 -0.00004 -0.00013
H24 0.00030 -0.00010 -0.00011
H25 -0.00023 0.00036 0.00004
H26 -0.00045 0.00004 0.00002
H27 0.00181 0.00011 0.00039
H28 0.00014 0.00018 -0.00016
H29 0.00211 0.00014 0.00150
H30 0.00019 -0.00023 0.00021
H31 0.00004 -0.00151 -0.00017
H32 -0.00007 -0.00002 -0.00001
H33 0.00012 0.00008 0.00015
H34 0.00047 -0.00051 0.00128
H35 -0.00187 -0.00043 -0.00069
H36 -0.00042 0.00015 -0.00007
H37 0.00018 0.00035 0.00031
H38 -0.00110 0.00021 -0.00061
H39 0.00014 -0.00481 -0.00019
H40 0.00039 0.00012 -0.00055
H41 -0.00233 -0.00014 -0.00159
H42 0.00008 0.00022 0.00003
Sc1 0.00042 0.00018 0.00018
Sc2 0.01612 -0.03351 -0.00870
Sc3 0.00019 0.00059 0.00015
Sc4 -0.00025 -0.00062 0.00154
Sc5 -0.00015 0.00012 0.00010
Sc6 0.00031 -0.01009 -0.00031
Sc7 -0.01835 -0.03569 0.00950
Sc8 0.00025 -0.00026 0.00010
Sc9 -0.00007 -0.00071 -0.00064
Sc10 0.00002 -0.00035 0.00001
Sb1 -0.00146 -0.00082 0.00172
Sb2 0.00003 -0.00168 0.00007
Sb3 0.00095 -0.00075 -0.00157
Sb4 0.00004 0.00071 -0.00001

H17 moved by -0.00109 -0.00158 0.01488; energy -48076.244354
H1 -0.00012 0.00000 -0.00001
H2 0.00013 0.00010 0.00012
H3 0.00024 -0.00008 0.00054
H4 0.00126 0.00209 0.00303
H5 0.00007 0.00018 0.00013
H6 -0.00079 0.00015 -0.00079
H7 -0.00048 -0.00015 -0.00033
H8 0.00192 -0.00304 0.00051
H9 -0.00101 -0.00221 -0.00265
H10 0.00086 0.00178 0.00061
H11 -0.00033 -0.00009 0.00026
H12 -0.00030 -0.00008 -0.00020
H13 -0.00042 0.00019 0.00006
H14 0.00059 -0.00014 0.00049
H15 0.00022 0.00016 0.00021
H16 0.00034 -0.00010 -0.00008
H17 0.00881 0.01089 -0.02897
H18 0.00131 0.00205 -0.00030
H19 -0.00047 0.00059 -0.00107
H20 0.00001 -0.00056 -0.00005
H21 0.00023 0.00016 0.00009
H22 -0.00013 -0.00003 0.00008
H23 0.00017 -0.00003 0.00006
H24 0.00024 -0.00010 -0.00006
H25 -0.00023 0.00036 0.00005
H26 -0.00048 -0.00002 -0.00002
H27 0.00183 0.00013 0.00036
H28 0.00133 -0.00024 -0.00138
H29 0.00200 0.00009 0.00146
H30 0.00020 -0.00023 0.00021
H31 0.00086 -0.00207 -0.00025
H32 0.00000 -0.00004 0.00002
H33 0.00025 0.00007 0.00013
H34 0.00042 -0.00044 0.00119
H35 -0.00179 -0.00040 -0.00069
H36 -0.00044 0.00019 0.00008
H37 -0.00012 0.00009 -0.00059
H38 -0.00079 0.00044 -0.00064
H39 -0.00145 -0.00069 -0.00182
H40 0.00035 0.00016 -0.00042
H41 -0.00226 -0.00016 -0.00162
H42 0.00016 0.00022 0.00009
Sc1 0.00057 0.00006 0.00167
Sc2 -0.00270 0.00376 0.00631
Sc3 0.00030 0.00057 -0.00028
Sc4 -0.00018 0.00051 0.00163
Sc5 -0.00057 0.00034 -0.00002
Sc6 0.00272 -0.00101 0.00438
Sc7 -0.00647 -0.01183 0.00842
Sc8 0.00038 -0.00021 -0.00033
Sc9 -0.00017 -0.00078 0.00136
Sc10 -0.00041 -0.00049 0.00008
Sb1 -0.00339 -0.00414 0.00282
Sb2 -0.00013 -0.00015 0.00018
Sb3 -0.00105 0.00402 0.00185
Sb4 -0.00107 0.00012 0.00433

H17 moved by 0.00109 0.00158 -0.01488; energy -48076.244400
H1 0.00009 0.00000 -0.00015
H2 0.00015 0.00007 -0.00013
H3 0.00029 -0.00006 0.00030
H4 0.00126 0.00209 0.00301
H5 0.00000 0.00021 0.00008
H6 -0.00082 0.00014 -0.00081
H7 0.00040 0.00037 -0.00018
H8 -0.00136 0.00309 -0.00058
H9 -0.00099 -0.00219 -0.00264
H10 -0.00100 -0.00178 -0.00017
H11 -0.00023 -0.00007 0.00031
H12 -0.00009 -0.00002 -0.00047
H13 -0.00046 0.00018 0.00024
H14 0.00063 -0.00013 0.00052
H15 0.00010 0.00017 0.00009
H16 0.00016 0.00008 0.00039
H17 -0.00867 -0.01086 0.02918
H18 -0.00088 -0.00219 0.00001
H19 -0.00051 0.00062 -0.00116
H20 -0.00046 0.00024 0.00007
H21 0.00003 0.00016 -0.00003
H22 0.00009 -0.00002 -0.00008
H23 0.00025 -0.00003 -0.00031
H24 0.00036 -0.00010 -0.00015
H25 -0.00024 0.00037 0.00006
H26 -0.00042 -0.00003 0.00006
H27 0.00180 0.00017 0.00044
H28 -0.00115 -0.00035 0.00103
H29 0.00221 0.00010 0.00152
H30 0.00019 -0.00023 0.00020
H31 -0.00099 0.00198 -0.00122
H32 -0.00004 -0.00008 -0.00002
H33 -0.00001 0.00008 0.00017
H34 0.00047 -0.00049 0.00127
H35 -0.00196 -0.00042 -0.00069
H36 -0.00018 0.00013 -0.00019
H37 0.00048 0.00003 0.00123
H38 0.00049 -0.00009 -0.00045
H39 0.00171 0.00029 0.00145
H40 0.00040 0.00017 -0.00058
H41 -0.00241 -0.00018 -0.00156
H42 -0.00008 0.00020 -0.00002
Sc1 0.00027 0.00002 -0.00134
Sc2 0.00209 -0.00452 -0.00647
Sc3 0.00009 0.00055 0.00059
Sc4 -0.00012 -0.00058 -0.00067
Sc5 0.00025 0.00001 0.00003
Sc6 -0.00203 0.00116 -0.00506
Sc7 0.00573 0.01116 -0.00847
Sc8 0.00014 -0.00018 0.00053
Sc9 -0.00014 0.00056 -0.00047
Sc10 0.00042 -0.00013 0.00018
Sb1 0.00058 0.00414 -0.00199
Sb2 0.00018 0.00022 -0.00011
Sb3 0.00289 -0.00399 -0.00239
Sb4 0.00106 -0.00002 -0.00418

H18 moved by 0.01499 0.00000 -0.00042; energy -48076.244088
H1 -0.00007 0.00000 -0.00008
H2 0.00014 0.00008 0.00009
H3 0.00030 -0.00007 0.00045
H4 0.00125 0.00208 0.00301
H5 -0.00042 0.00020 0.00084
H6 -0.00081 0.00015 -0.00081
H7 0.01559 0.00011 -0.00705
H8 -0.00052 0.00003 0.00053
H9 -0.00099 -0.00220 -0.00263
H10 -0.00011 0.00003 0.00001
H11 -0.00017 0.00008 0.00056
H12 0.00011 -0.00005 -0.00044
H13 -0.00045 0.00020 0.00017
H14 0.00061 -0.00014 0.00051
H15 0.00003 0.00002 0.00006
H16 0.00076 0.00291 0.00182
H17 0.00145 0.00239 0.00137
H18 -0.06797 -0.00010 -0.00702
H19 -0.00050 0.00062 -0.00115
H20 0.00129 -0.00269 0.00151
H21 0.00018 0.00016 0.00005
H22 0.00018 -0.00002 -0.00008
H23 0.00030 -0.00013 -0.00030
H24 0.00039 0.00000 -0.00028
H25 -0.00024 0.00036 0.00004
H26 -0.00034 -0.00018 0.00029
H27 0.00184 0.00016 0.00040
H28 0.00154 -0.00029 0.00003
H29 0.00213 0.00009 0.00149
H30 0.00020 -0.00023 0.00021
H31 -0.00067 -0.00009 -0.00020
H32 -0.00022 -0.00006 -0.00001
H33 -0.00001 0.00022 0.00006
H34 0.00045 -0.00048 0.00125
H35 -0.00190 -0.00041 -0.00069
H36 -0.00050 0.00016 -0.00005
H37 0.00069 -0.00287 0.00201
H38 0.00113 0.00018 0.00080
H39 0.00160 -0.00021 0.00002
H40 0.00038 0.00015 -0.00053
H41 -0.00236 -0.00018 -0.00159
H42 -0.00019 0.00021 -0.00005
Sc1 0.01011 0.00167 -0.00196
Sc2 0.01618 -0.00027 0.00962
Sc3 0.00004 -0.00018 0.00023
Sc4 0.00780 -0.00003 0.00392
Sc5 0.00031 0.00017 0.00032
Sc6 0.01021 -0.00152 -0.00241
Sc7 -0.00003 -0.00030 0.00027
Sc8 0.00010 0.00054 0.00017
Sc9 -0.00008 -0.00011 -0.00132
Sc10 0.00014 -0.00031 0.00117
Sb1 -0.00153 -0.00004 0.00059
Sb2 0.00135 -0.00226 -0.00211
Sb3 0.00000 0.00004 -0.00079
Sb4 0.00134 0.00234 -0.00215

H18 moved by -0.01499 0.00000 0.00042; energy -48076.244093
H1 0.00005 0.00000 -0.00009
H2 0.00015 0.00009 -0.00011
H3 0.00023 -0.00007 0.00039
H4 0.00126 0.00210 0.00303
H5 0.00049 0.00020 -0.00064
H6 -0.00080 0.00014 -0.00080
H7 -0.01557 0.00011 0.00647
H8 0.00109 0.00003 -0.00057
H9 -0.00101 -0.00221 -0.00266
H10 -0.00001 0.00003 0.00046
H11 -0.00039 -0.00025 0.00000
H12 -0.00050 -0.00005 -0.00024
H13 -0.00043 0.00017 0.00013
H14 0.00061 -0.00013 0.00050
H15 0.00029 0.00031 0.00023
H16 -0.00030 -0.00298 -0.00152
H17 -0.00150 -0.00261 -0.00159
H18 0.07025 -0.00003 0.00813
H19 -0.00048 0.00059 -0.00108
H20 -0.00169 0.00232 -0.00145
H21 0.00008 0.00016 0.00001
H22 -0.00023 -0.00003 0.00008
H23 0.00012 0.00008 0.00005
H24 0.00021 -0.00021 0.00007
H25 -0.00023 0.00037 0.00007
H26 -0.00056 0.00014 -0.00027
H27 0.00179 0.00014 0.00040
H28 -0.00140 -0.00035 -0.00038
H29 0.00208 0.00009 0.00149
H30 0.00019 -0.00023 0.00019
H31 0.00060 -0.00008 -0.00125
H32 0.00018 -0.00006 0.00002
H33 0.00025 -0.00008 0.00023
H34 0.00045 -0.00045 0.00121
H35 -0.00184 -0.00041 -0.00070
H36 -0.00013 0.00016 -0.00009
H37 -0.00037 0.00304 -0.00137
H38 -0.00143 0.00017 -0.00189
H39 -0.00133 -0.00014 -0.00038
H40 0.00037 0.00017 -0.00048
H41 -0.00230 -0.00016 -0.00160
H42 0.00026 0.00021 0.00012
Sc1 -0.00908 -0.00118 0.00206
Sc2 -0.01915 -0.00025 -0.01058
Sc3 0.00035 0.00130 0.00008
Sc4 -0.00824 -0.00004 -0.00290
Sc5 -0.00062 0.00017 -0.00032
Sc6 -0.00900 0.00126 0.00158
Sc7 -0.00069 -0.00032 -0.00012
Sc8 0.00042 -0.00093 0.00005
Sc9 -0.00026 -0.00010 0.00220
Sc10 -0.00010 -0.00032 -0.00092
Sb1 -0.00131 -0.00006 0.00029
Sb2 -0.00131 0.00235 0.00220
Sb3 0.00181 0.00008 0.00024
Sb4 -0.00132 -0.00227 0.00220

H18 moved by 0.00000 0.01500 -0.00002; energy -48076.244162
H1 -0.00002 0.00001 -0.00008
H2 0.00013 0.00003 -0.00001
H3 0.00026 0.00003 0.00042
H4 0.00126 0.00209 0.00302
H5 0.00003 0.00000 0.00010
H6 -0.00081 0.00015 -0.00080
H7 -0.00010 0.00029 -0.00023
H8 0.00026 0.00229 -0.00001
H9 -0.00100 -0.00220 -0.00265
H10 -0.00007 0.00024 0.00024
H11 -0.00039 0.00020 0.00058
H12 -0.00019 0.00023 -0.00034
H13 -0.00044 0.00018 0.00015
H14 0.00061 -0.00014 0.00050
H15 0.00024 0.00014 0.00012
H16 0.00292 0.00446 0.00304
H17 0.00334 0.00425 0.00271
H18 -0.00050 -0.05923 0.00065
H19 -0.00049 0.00061 -0.00113
H20 -0.00365 0.00425 -0.00286
H21 0.00013 0.00015 0.00003
H22 -0.00003 -0.00001 0.00000
H23 0.00024 -0.00001 -0.00016
H24 0.00027 -0.00009 -0.00007
H25 -0.00023 0.00036 0.00006
H26 -0.00034 0.00025 -0.00028
H27 0.00183 0.00015 0.00040
H28 -0.00025 -0.00051 -0.00010
H29 0.00210 0.00009 0.00149
H30 0.00020 -0.00023 0.00020
H31 -0.00005 -0.00022 -0.00072
H32 -0.00002 -0.00016 0.00000
H33 0.00004 0.00005 0.00018
H34 0.00045 -0.00046 0.00123
H35 -0.00188 -0.00042 -0.00069
H36 -0.00031 0.00003 -0.00006
H37 -0.00247 0.00450 -0.00256
H38 -0.00014 0.00243 -0.00053
H39 0.00049 -0.00044 -0.00025
H40 0.00038 0.00017 -0.00050
H41 -0.00232 -0.00017 -0.00160
H42 0.00004 0.00019 0.00004
Sc1 0.00446 0.00999 -0.00436
Sc2 -0.00027 0.00845 0.00003
Sc3 0.00031 0.00049 0.00011
Sc4 -0.00015 0.00854 0.00035
Sc5 -0.00015 0.00018 0.00000
Sc6 -0.00282 0.00894 0.00355
Sc7 -0.00037 -0.00097 0.00006
Sc8 0.00014 -0.00028 0.00015
Sc9 -0.00016 -0.00143 0.00043
Sc10 0.00002 -0.00021 0.00013
Sb1 -0.00142 -0.00055 0.00045
Sb2 -0.00022 0.00108 0.00144
Sb3 0.00090 0.00109 -0.00028
Sb4 0.00025 0.00112 -0.00139

H18 moved by 0.00000 -0.01500 0.00002; energy -48076.244165
H1 -0.00001 0.00000 -0.00008
H2 0.00014 0.00014 -0.00001
H3 0.00027 -0.00018 0.00042
H4 0.00126 0.00209 0.00302
H5 0.00004 0.00039 0.00010
H6 -0.00081 0.00015 -0.00080
H7 -0.00011 -0.00006 -0.00022
H8 0.00026 -0.00223 0.00001
H9 -0.00100 -0.00220 -0.00264
H10 -0.00006 -0.00017 0.00023
H11 -0.00016 -0.00036 -0.00001
H12 -0.00019 -0.00033 -0.00034
H13 -0.00044 0.00018 0.00015
H14 0.00061 -0.00014 0.00050
H15 0.00007 0.00019 0.00017
H16 -0.00237 -0.00445 -0.00270
H17 -0.00346 -0.00454 -0.00300
H18 -0.00050 0.05910 0.00034
H19 -0.00049 0.00060 -0.00111
H20 0.00319 -0.00455 0.00285
H21 0.00013 0.00016 0.00003
H22 -0.00002 -0.00004 0.00000
H23 0.00018 -0.00005 -0.00009
H24 0.00033 -0.00012 -0.00015
H25 -0.00023 0.00037 0.00005
H26 -0.00057 -0.00030 0.00031
H27 0.00181 0.00015 0.00039
H28 0.00042 -0.00006 -0.00025
H29 0.00211 0.00009 0.00150
H30 0.00020 -0.00023 0.00020
H31 -0.00005 0.00005 -0.00071
H32 -0.00002 0.00004 0.00000
H33 0.00020 0.00010 0.00012
H34 0.00045 -0.00046 0.00123
H35 -0.00186 -0.00040 -0.00070
H36 -0.00031 0.00029 -0.00006
H37 0.00287 -0.00440 0.00324
H38 -0.00015 -0.00208 -0.00053
H39 -0.00018 0.00002 -0.00011
H40 0.00038 0.00016 -0.00051
H41 -0.00234 -0.00016 -0.00159
H42 0.00004 0.00023 0.00003
Sc1 -0.00296 -0.00891 0.00406
Sc2 -0.00025 -0.00896 0.00005
Sc3 0.00008 0.00064 0.00021
Sc4 -0.00015 -0.00862 0.00042
Sc5 -0.00016 0.00016 0.00001
Sc6 0.00451 -0.00979 -0.00478
Sc7 -0.00035 0.00036 0.00006
Sc8 0.00038 -0.00011 0.00007
Sc9 -0.00017 0.00122 0.00042
Sc10 0.00001 -0.00041 0.00013
Sb1 -0.00143 0.00044 0.00044
Sb2 0.00025 -0.00104 -0.00137
Sb3 0.00088 -0.00097 -0.00025
Sb4 -0.00022 -0.00099 0.00143

H18 moved by -0.00109 -0.00158 0.01488; energy -48076.244177
H1 -0.00008 0.00000 -0.00004
H2 0.00017 0.00009 0.00057
H3 0.00022 -0.00007 0.00071
H4 0.00126 0.00210 0.00303
H5 -0.00067 0.00022 0.00130
H6 -0.00079 0.00014 -0.00078
H7 -0.00079 0.00010 -0.00163
H8 0.00085 -0.00020 -0.00109
H9 -0.00100 -0.00222 -0.00262
H10 -0.00017 0.00001 0.00026
H11 -0.00020 0.00076 0.00142
H12 -0.00018 -0.00008 0.00014
H13 -0.00043 0.00021 0.00013
H14 0.00058 -0.00013 0.00046
H15 0.00009 0.00019 0.00025
H16 0.00177 0.00292 0.00104
H17 0.00146 0.00233 -0.00020
H18 -0.00439 0.00609 -0.05876
H19 -0.00047 0.00064 -0.00106
H20 0.00201 -0.00354 0.00055
H21 0.00019 0.00016 0.00007
H22 -0.00029 -0.00003 0.00014
H23 0.00040 -0.00008 0.00009
H24 0.00050 -0.00005 0.00010
H25 -0.00022 0.00036 0.00005
H26 -0.00040 -0.00092 0.00122
H27 0.00175 0.00013 0.00039
H28 -0.00027 0.00037 -0.00034
H29 0.00206 0.00010 0.00151
H30 0.00020 -0.00023 0.00020
H31 -0.00075 -0.00008 -0.00159
H32 -0.00010 -0.00005 0.00006
H33 0.00007 0.00005 0.00025
H34 0.00045 -0.00048 0.00123
H35 -0.00180 -0.00042 -0.00070
H36 0.00139 0.00018 0.00208
H37 0.00228 -0.00383 0.00184
H38 -0.00198 -0.00007 -0.00308
H39 -0.00026 -0.00081 -0.00033
H40 0.00037 0.00014 -0.00046
H41 -0.00226 -0.00016 -0.00161
H42 0.00036 0.00022 0.00016
Sc1 -0.00211 -0.00276 0.01194
Sc2 0.00363 -0.00117 0.01087
Sc3 0.00044 0.00039 -0.00124
Sc4 0.00307 -0.00092 0.01447
Sc5 -0.00102 0.00018 -0.00031
Sc6 -0.00132 0.00095 0.01063
Sc7 -0.00003 -0.00024 0.00250
Sc8 0.00055 0.00000 -0.00128
Sc9 0.00096 0.00003 0.00230
Sc10 -0.00054 -0.00034 -0.00089
Sb1 -0.00229 -0.00004 0.00587
Sb2 -0.00166 0.00190 0.00025
Sb3 0.00113 -0.00002 -0.00039
Sb4 -0.00172 -0.00204 0.00054

H18 moved by 0.00109 0.00158 -0.01488; energy -48076.244175
H1 0.00005 0.00001 -0.00013
H2 0.00011 0.00007 -0.00057
H3 0.00031 -0.00007 0.00014
H4 0.00126 0.00208 0.00301
H5 0.00071 0.00018 -0.00106
H6 -0.00083 0.00015 -0.00082
H7 0.00061 0.00013 0.00116
H8 -0.00029 0.00027 0.00105
H9 -0.00100 -0.00218 -0.00267
H10 0.00004 0.00006 0.00022
H11 -0.00035 -0.00089 -0.00084
H12 -0.00020 -0.00002 -0.00081
H13 -0.00045 0.00015 0.00018
H14 0.00064 -0.00014 0.00054
H15 0.00022 0.00014 0.00005
H16 -0.00131 -0.00301 -0.00077
H17 -0.00154 -0.00257 -0.00002
H18 0.00387 -0.00651 0.05646
H19 -0.00051 0.00057 -0.00117
H20 -0.00245 0.00321 -0.00049
H21 0.00008 0.00016 0.00000
H22 0.00024 -0.00002 -0.00014
H23 0.00002 0.00002 -0.00034
H24 0.00011 -0.00015 -0.00031
H25 -0.00025 0.00037 0.00006
H26 -0.00050 0.00083 -0.00117
H27 0.00188 0.00017 0.00040
H28 0.00042 -0.00095 -0.00002
H29 0.00215 0.00008 0.00148
H30 0.00019 -0.00023 0.00020
H31 0.00065 -0.00010 0.00020
H32 0.00006 -0.00007 -0.00005
H33 0.00017 0.00010 0.00006
H34 0.00045 -0.00045 0.00122
H35 -0.00195 -0.00041 -0.00068
H36 -0.00197 0.00014 -0.00214
H37 -0.00194 0.00400 -0.00121
H38 0.00170 0.00043 0.00199
H39 0.00055 0.00041 -0.00003
H40 0.00038 0.00019 -0.00055
H41 -0.00241 -0.00017 -0.00157
H42 -0.00028 0.00020 -0.00009
Sc1 0.00322 0.00332 -0.01176
Sc2 -0.00439 0.00066 -0.01065
Sc3 -0.00004 0.00072 0.00152
Sc4 -0.00273 0.00086 -0.01157
Sc5 0.00071 0.00016 0.00031
Sc6 0.00246 -0.00102 -0.01124
Sc7 -0.00070 -0.00038 -0.00231
Sc8 -0.00002 -0.00037 0.00146
Sc9 -0.00129 -0.00025 -0.00142
Sc10 0.00055 -0.00029 0.00113
Sb1 -0.00050 -0.00007 -0.00514
Sb2 0.00168 -0.00181 -0.00020
Sb3 0.00070 0.00015 -0.00015
Sb4 0.00172 0.00211 -0.00052

H19 moved by 0.01499 0.00000 -0.00042; energy -48076.244098
H1 -0.00002 0.00002 -0.00033
H2 0.00013 0.00009 0.00003
H3 0.00021 -0.00008 0.00046
H4 0.00184 0.00227 0.00343
H5 0.00003 0.00020 0.00012
H6 -0.00051 -0.00031 -0.00066
H7 -0.00002 0.00011 -0.00025
H8 0.00028 0.00003 0.00003
H9 -0.00025 -0.00140 -0.00241
H10 -0.00012 0.00001 0.00047
H11 -0.00028 -0.00008 0.00032
H12 -0.00019 -0.00005 -0.00032
H13 -0.00024 0.00003 0.00003
H14 0.00063 -0.00041 0.00060
H15 0.00017 0.00015 0.00018
H16 0.00024 -0.00001 0.00019
H17 -0.00007 -0.00013 -0.00011
H18 0.00021 -0.00007 -0.00011
H19 -0.07058 0.07624 -0.15927
H20 -0.00025 -0.00018 0.00005
H21 0.00002 0.00013 0.00045
H22 -0.00002 -0.00004 -0.00002
H23 0.00021 -0.00005 -0.00009
H24 0.00030 -0.00008 -0.00007
H25 0.00042 0.00075 -0.00036
H26 -0.00045 -0.00003 0.00005
H27 0.00222 0.00024 0.00036
H28 0.00007 -0.00029 -0.00020
H29 0.00209 0.00005 0.00153
H30 0.00030 0.00013 0.00013
H31 -0.00005 -0.00008 -0.00067
H32 -0.00002 -0.00006 0.00002
H33 0.00013 0.00008 0.00019
H34 0.06774 -0.07625 0.15813
H35 -0.00172 -0.00061 -0.00106
H36 -0.00030 0.00016 -0.00004
H37 0.00018 0.00007 0.00035
H38 -0.00015 0.00018 -0.00053
H39 0.00015 -0.00020 -0.00018
H40 0.00028 0.00001 -0.00038
H41 -0.00233 -0.00016 -0.00159
H42 0.00003 0.00020 0.00004
Sc1 0.00032 0.00009 0.00013
Sc2 -0.00035 -0.00025 -0.00001
Sc3 0.00022 0.00056 0.00005
Sc4 -0.00015 -0.00003 0.00042
Sc5 -0.00014 0.00018 -0.00029
Sc6 0.00044 0.00000 -0.00032
Sc7 -0.00024 -0.00034 0.00001
Sc8 0.00028 -0.00019 0.00003
Sc9 -0.00017 -0.00011 0.00036
Sc10 0.00001 -0.00032 0.00003
Sb1 -0.00141 -0.00003 0.00059
Sb2 0.00002 0.00003 0.00009
Sb3 0.00085 -0.00025 0.00053
Sb4 0.00001 0.00005 0.00007

H19 moved by -0.01499 0.00000 0.00042; energy -48076.244073
H1 -0.00001 -0.00002 0.00015
H2 0.00015 0.00007 -0.00004
H3 0.00032 -0.00006 0.00039
H4 0.00065 0.00190 0.00259
H5 0.00003 0.00020 0.00008
H6 -0.00111 0.00063 -0.00095
H7 -0.00006 0.00012 -0.00026
H8 0.00027 0.00003 -0.00007
H9 -0.00176 -0.00303 -0.00289
H10 -0.00001 0.00005 0.00001
H11 -0.00028 -0.00008 0.00026
H12 -0.00020 -0.00005 -0.00035
H13 -0.00064 0.00033 0.00028
H14 0.00059 0.00014 0.00040
H15 0.00014 0.00018 0.00011
H16 0.00026 -0.00001 0.00013
H17 -0.00004 -0.00015 -0.00015
H18 0.00022 -0.00006 -0.00015
H19 0.07739 -0.07515 0.15708
H20 -0.00020 -0.00013 -0.00003
H21 0.00025 0.00018 -0.00038
H22 -0.00003 -0.00001 0.00002
H23 0.00021 -0.00001 -0.00017
H24 0.00030 -0.00013 -0.00015
H25 -0.00087 0.00000 0.00047
H26 -0.00045 -0.00003 -0.00001
H27 0.00141 0.00006 0.00044
H28 0.00007 -0.00031 -0.00016
H29 0.00212 0.00013 0.00146
H30 0.00010 -0.00059 0.00027
H31 -0.00004 -0.00009 -0.00075
H32 -0.00002 -0.00006 -0.00002
H33 0.00010 0.00007 0.00011
H34 -0.07458 0.07543 -0.15566
H35 -0.00204 -0.00021 -0.00031
H36 -0.00031 0.00016 -0.00007
H37 0.00018 0.00005 0.00030
H38 -0.00015 0.00017 -0.00056
H39 0.00013 -0.00018 -0.00018
H40 0.00047 0.00031 -0.00063
H41 -0.00233 -0.00018 -0.00159
H42 0.00005 0.00022 0.00003
Sc1 0.00050 -0.00001 0.00022
Sc2 -0.00039 -0.00027 0.00004
Sc3 0.00018 0.00056 0.00026
Sc4 -0.00015 -0.00004 0.00051
Sc5 -0.00017 0.00017 0.00030
Sc6 0.00056 0.00015 -0.00028
Sc7 -0.00045 -0.00028 0.00015
Sc8 0.00024 -0.00020 0.00018
Sc9 -0.00016 -0.00011 0.00049
Sc10 0.00002 -0.00031 0.00022
Sb1 -0.00141 -0.00007 0.00025
Sb2 0.00003 0.00004 -0.00002
Sb3 0.00096 0.00038 -0.00110
Sb4 0.00002 0.00005 -0.00004

H19 moved by 0.00000 0.01500 -0.00002; energy -48076.243924
H1 0.00007 -0.00002 -0.00023
H2 0.00013 0.00000 -0.00006
H3 0.00027 -0.00001 0.00036
H4 0.00112 0.00194 0.00302
H5 0.00003 0.00020 0.00008
H6 -0.00113 0.00057 -0.00107
H7 -0.00009 0.00011 -0.00022
H8 0.00026 0.00004 -0.00008
H9 -0.00011 -0.00182 -0.00244
H10 -0.00006 0.00002 0.00026
H11 -0.00028 -0.00008 0.00026
H12 -0.00019 -0.00004 -0.00035
H13 -0.00077 0.00031 0.00047
H14 0.00028 0.00090 0.00038
H15 0.00015 0.00018 0.00013
H16 0.00025 0.00000 0.00014
H17 -0.00004 -0.00018 -0.00014
H18 0.00023 -0.00006 -0.00009
H19 0.08008 -0.09263 0.17879
H20 -0.00021 -0.00009 -0.00001
H21 0.00008 0.00005 -0.00010
H22 -0.00005 -0.00002 -0.00002
H23 0.00021 -0.00002 -0.00013
H24 0.00032 -0.00011 -0.00016
H25 0.00043 0.00053 -0.00026
H26 -0.00045 -0.00003 0.00000
H27 0.00178 0.00012 0.00039
H28 0.00005 -0.00033 -0.00018
H29 0.00210 0.00008 0.00150
H30 0.00056 0.00019 -0.00005
H31 -0.00006 -0.00009 -0.00073
H32 -0.00002 -0.00006 -0.00002
H33 0.00011 0.00007 0.00012
H34 -0.08028 0.08948 -0.17678
H35 -0.00210 -0.00035 -0.00061
H36 -0.00030 0.00015 -0.00007
H37 0.00019 0.00004 0.00030
H38 -0.00012 0.00018 -0.00057
H39 0.00014 -0.00016 -0.00019
H40 0.00035 0.00048 -0.00079
H41 -0.00234 -0.00017 -0.00160
H42 0.00006 0.00026 0.00003
Sc1 0.00043 -0.00019 0.00020
Sc2 -0.00025 -0.00024 -0.00002
Sc3 0.00022 0.00058 0.00037
Sc4 -0.00016 -0.00003 0.00048
Sc5 -0.00016 0.00015 0.00014
Sc6 0.00055 0.00038 -0.00041
Sc7 -0.00052 -0.00030 0.00018
Sc8 0.00024 -0.00022 0.00012
Sc9 -0.00016 -0.00011 0.00050
Sc10 0.00001 -0.00027 0.00018
Sb1 -0.00126 0.00010 0.00076
Sb2 0.00002 0.00004 0.00000
Sb3 0.00039 0.00042 -0.00155
Sb4 0.00002 0.00004 -0.00001

H19 moved by 0.00000 -0.01500 0.00002; energy -48076.243944
H1 -0.00010 0.00003 0.00006
H2 0.00015 0.00016 0.00005
H3 0.00026 -0.00013 0.00049
H4 0.00139 0.00223 0.00301
H5 0.00004 0.00020 0.00012
H6 -0.00051 -0.00026 -0.00055
H7 0.00001 0.00012 -0.00030
H8 0.00029 0.00003 0.00005
H9 -0.00190 -0.00258 -0.00286
H10 -0.00006 0.00004 0.00021
H11 -0.00027 -0.00009 0.00032
H12 -0.00019 -0.00006 -0.00032
H13 -0.00010 0.00005 -0.00016
H14 0.00093 -0.00113 0.00062
H15 0.00017 0.00016 0.00016
H16 0.00025 -0.00002 0.00017
H17 -0.00007 -0.00010 -0.00011
H18 0.00020 -0.00007 -0.00017
H19 -0.08214 0.08622 -0.18339
H20 -0.00023 -0.00023 0.00003
H21 0.00019 0.00027 0.00016
H22 0.00001 -0.00003 0.00002
H23 0.00021 -0.00004 -0.00013
H24 0.00028 -0.00010 -0.00006
H25 -0.00087 0.00020 0.00036
H26 -0.00045 -0.00002 0.00004
H27 0.00186 0.00018 0.00041
H28 0.00009 -0.00027 -0.00018
H29 0.00211 0.00010 0.00148
H30 -0.00016 -0.00064 0.00044
H31 -0.00003 -0.00008 -0.00069
H32 -0.00002 -0.00006 0.00002
H33 0.00013 0.00008 0.00018
H34 0.08227 -0.08285 0.18168
H35 -0.00166 -0.00048 -0.00077
H36 -0.00031 0.00017 -0.00004
H37 0.00017 0.00008 0.00036
H38 -0.00018 0.00017 -0.00052
H39 0.00014 -0.00023 -0.00018
H40 0.00040 -0.00016 -0.00022
H41 -0.00233 -0.00016 -0.00158
H42 0.00002 0.00016 0.00004
Sc1 0.00038 0.00026 0.00015
Sc2 -0.00048 -0.00028 0.00004
Sc3 0.00017 0.00054 -0.00006
Sc4 -0.00015 -0.00004 0.00045
Sc5 -0.00015 0.00020 -0.00012
Sc6 0.00045 -0.00023 -0.00019
Sc7 -0.00018 -0.00031 -0.00002
Sc8 0.00028 -0.00017 0.00009
Sc9 -0.00017 -0.00010 0.00036
Sc10 0.00001 -0.00036 0.00007
Sb1 -0.00156 -0.00021 0.00008
Sb2 0.00003 0.00003 0.00007
Sb3 0.00142 -0.00028 0.00098
Sb4 0.00001 0.00006 0.00005

H19 moved by -0.00109 -0.00158 0.01488; energy -48076.241660
H1 -0.00041 -0.00020 0.00053
H2 0.00017 0.00014 0.00038
H3 0.00024 -0.00006 0.00071
H4 0.00206 0.00251 0.00343
H5 0.00006 0.00020 0.00018
H6 -0.00049 -0.00047 -0.00058
H7 0.00008 0.00010 -0.00026
H8 0.00027 0.00003 0.00016
H9 -0.00107 -0.00225 -0.00268
H10 -0.00004 0.00006 0.00009
H11 -0.00026 -0.00009 0.00042
H12 -0.00022 -0.00005 -0.00026
H13 -0.00057 0.00039 0.00044
H14 0.00073 -0.00036 0.00059
H15 0.00022 0.00020 0.00022
H16 0.00023 -0.00002 0.00028
H17 -0.00010 -0.00009 -0.00008
H18 0.00018 -0.00008 -0.00008
H19 -0.18111 0.19239 -0.39170
H20 -0.00030 -0.00025 0.00012
H21 0.00052 0.00002 0.00080
H22 -0.00006 -0.00007 -0.00006
H23 0.00016 0.00000 -0.00006
H24 0.00025 -0.00014 -0.00003
H25 -0.00068 0.00019 0.00057
H26 -0.00044 -0.00002 0.00014
H27 0.00157 0.00012 0.00057
H28 0.00006 -0.00026 -0.00021
H29 0.00214 0.00008 0.00148
H30 -0.00042 -0.00084 0.00041
H31 -0.00002 -0.00009 -0.00079
H32 -0.00001 -0.00006 0.00007
H33 0.00017 0.00003 0.00019
H34 0.18020 -0.19030 0.38569
H35 -0.00166 -0.00034 -0.00064
H36 -0.00034 0.00016 0.00003
H37 0.00017 0.00009 0.00042
H38 -0.00012 0.00019 -0.00046
H39 0.00017 -0.00023 -0.00020
H40 0.00018 0.00060 -0.00073
H41 -0.00234 -0.00018 -0.00154
H42 0.00008 0.00017 -0.00004
Sc1 0.00017 0.00030 0.00007
Sc2 -0.00037 -0.00022 0.00001
Sc3 0.00017 0.00055 -0.00047
Sc4 -0.00016 -0.00003 0.00029
Sc5 -0.00012 0.00015 -0.00002
Sc6 0.00035 -0.00030 -0.00039
Sc7 0.00001 -0.00038 -0.00010
Sc8 0.00027 -0.00018 -0.00040
Sc9 -0.00019 -0.00011 0.00019
Sc10 0.00001 -0.00032 -0.00024
Sb1 -0.00132 0.00009 0.00093
Sb2 0.00001 0.00002 0.00015
Sb3 0.00195 -0.00088 0.00255
Sb4 0.00001 0.00006 0.00013

H19 moved by 0.00109 0.00158 -0.01488; energy -48076.241808
H1 0.00041 0.00021 -0.00074
H2 0.00011 0.00002 -0.00040
H3 0.00029 -0.00008 0.00013
H4 0.00044 0.00165 0.00260
H5 0.00001 0.00020 0.00002
H6 -0.00113 0.00078 -0.00102
H7 -0.00016 0.00013 -0.00026
H8 0.00028 0.00003 -0.00020
H9 -0.00091 -0.00215 -0.00261
H10 -0.00009 0.00000 0.00039
H11 -0.00029 -0.00008 0.00016
H12 -0.00016 -0.00005 -0.00041
H13 -0.00031 -0.00003 -0.00014
H14 0.00048 0.00008 0.00042
H15 0.00010 0.00013 0.00007
H16 0.00027 0.00000 0.00004
H17 -0.00001 -0.00019 -0.00018
H18 0.00025 -0.00006 -0.00018
H19 0.16039 -0.17350 0.36699
H20 -0.00014 -0.00006 -0.00010
H21 -0.00028 0.00030 -0.00077
H22 0.00001 0.00003 0.00005
H23 0.00026 -0.00006 -0.00020
H24 0.00036 -0.00007 -0.00018
H25 0.00022 0.00054 -0.00046
H26 -0.00047 -0.00003 -0.00010
H27 0.00206 0.00019 0.00023
H28 0.00008 -0.00033 -0.00015
H29 0.00207 0.00010 0.00151
H30 0.00083 0.00040 -0.00001
H31 -0.00007 -0.00008 -0.00063
H32 -0.00003 -0.00006 -0.00007
H33 0.00007 0.00012 0.00011
H34 -0.15956 0.17164 -0.36060
H35 -0.00208 -0.00048 -0.00075
H36 -0.00027 0.00016 -0.00014
H37 0.00019 0.00003 0.00023
H38 -0.00018 0.00016 -0.00064
H39 0.00011 -0.00016 -0.00016
H40 0.00058 -0.00028 -0.00028
H41 -0.00232 -0.00016 -0.00164
H42 -0.00001 0.00025 0.00012
Sc1 0.00065 -0.00022 0.00028
Sc2 -0.00037 -0.00029 0.00002
Sc3 0.00022 0.00057 0.00079
Sc4 -0.00015 -0.00004 0.00064
Sc5 -0.00019 0.00019 0.00001
Sc6 0.00065 0.00046 -0.00021
Sc7 -0.00071 -0.00023 0.00026
Sc8 0.00025 -0.00021 0.00062
Sc9 -0.00014 -0.00010 0.00067
Sc10 0.00001 -0.00030 0.00050
Sb1 -0.00150 -0.00019 -0.00010
Sb2 0.00004 0.00005 -0.00008
Sb3 -0.00015 0.00101 -0.00315
Sb4 0.00002 0.00004 -0.00010

H20 moved by 0.01499 0.00000 -0.00042; energy -48076.243833
H1 0.00003 0.00001 -0.00010
H2 0.00012 0.00006 0.00000
H3 0.00025 -0.00005 0.00043
H4 0.00125 0.00209 0.00302
H5 -0.00006 0.00010 0.00012
H6 -0.00082 0.00015 -0.00081
H7 0.00264 -0.00074 -0.00022
H8 0.00176 0.00334 0.00195
H9 -0.00099 -0.00220 -0.00264
H10 -0.00033 0.00003 0.00078
H11 -0.00025 -0.00008 0.00075
H12 -0.00007 -0.00004 -0.00015
H13 -0.00046 0.00019 0.00018
H14 0.00062 -0.00014 0.00052
H15 0.00003 0.00017 0.00006
H16 0.00003 0.00000 0.00292
H17 -0.00127 -0.00013 0.00002
H18 0.00170 -0.00335 0.00185
H19 -0.00052 0.00062 -0.00120
H20 -0.10343 -0.00024 0.00193
H21 0.00010 0.00016 0.00000
H22 0.00002 -0.00003 -0.00002
H23 0.00033 -0.00003 -0.00018
H24 0.00047 -0.00010 -0.00022
H25 -0.00024 0.00036 0.00007
H26 -0.00042 -0.00002 0.00049
H27 0.00190 0.00016 0.00041
H28 0.00246 -0.00028 0.00196
H29 0.00213 0.00010 0.00154
H30 0.00020 -0.00023 0.00020
H31 -0.00031 -0.00009 -0.00016
H32 -0.00011 0.00004 0.00002
H33 0.00004 0.00008 0.00010
H34 0.00046 -0.00048 0.00130
H35 -0.00196 -0.00042 -0.00067
H36 -0.00019 0.00015 0.00013
H37 0.00022 0.00006 0.00068
H38 0.00253 0.00103 -0.00051
H39 0.01348 -0.00019 -0.00044
H40 0.00039 0.00016 -0.00054
H41 -0.00241 -0.00017 -0.00158
H42 0.00001 0.00021 0.00001
Sc1 0.04277 0.00002 0.00557
Sc2 0.01832 0.01679 -0.00615
Sc3 0.00015 0.00056 0.00005
Sc4 0.00023 0.00062 -0.00082
Sc5 -0.00044 0.00020 0.00002
Sc6 -0.00007 0.00007 0.00022
Sc7 0.01830 -0.01730 -0.00602
Sc8 0.00037 -0.00020 -0.00003
Sc9 0.00022 -0.00077 -0.00086
Sc10 -0.00027 -0.00034 0.00014
Sb1 -0.00081 -0.00238 -0.00028
Sb2 0.00046 0.00003 -0.00135
Sb3 0.00150 0.00237 -0.00093
Sb4 -0.00005 0.00005 -0.00134

H20 moved by -0.01499 0.00000 0.00042; energy -48076.243858
H1 -0.00005 0.00000 -0.00007
H2 0.00016 0.00010 -0.00001
H3 0.00028 -0.00009 0.00041
H4 0.00127 0.00209 0.00302
H5 0.00012 0.00030 0.00009
H6 -0.00079 0.00014 -0.00079
H7 -0.00270 0.00093 -0.00028
H8 -0.00123 -0.00337 -0.00201
H9 -0.00101 -0.00221 -0.00265
H10 0.00019 0.00000 -0.00029
H11 -0.00030 -0.00008 -0.00016
H12 -0.00031 -0.00006 -0.00052
H13 -0.00042 0.00018 0.00013
H14 0.00060 -0.00013 0.00049
H15 0.00028 0.00016 0.00023
H16 0.00046 -0.00002 -0.00253
H17 0.00116 -0.00014 -0.00028
H18 -0.00130 0.00331 -0.00214
H19 -0.00046 0.00059 -0.00103
H20 0.09969 -0.00007 -0.00259
H21 0.00016 0.00016 0.00006
H22 -0.00007 -0.00002 0.00001
H23 0.00010 -0.00003 -0.00007
H24 0.00014 -0.00010 0.00000
H25 -0.00022 0.00037 0.00004
H26 -0.00048 -0.00003 -0.00045
H27 0.00173 0.00014 0.00038
H28 -0.00231 -0.00032 -0.00231
H29 0.00208 0.00009 0.00144
H30 0.00019 -0.00023 0.00020
H31 0.00021 -0.00006 -0.00125
H32 0.00007 -0.00016 -0.00001
H33 0.00020 0.00007 0.00020
H34 0.00043 -0.00045 0.00116
H35 -0.00178 -0.00041 -0.00072
H36 -0.00043 0.00016 -0.00024
H37 0.00013 0.00006 -0.00002
H38 -0.00281 -0.00064 -0.00057
H39 -0.01323 -0.00020 -0.00001
H40 0.00036 0.00017 -0.00047
H41 -0.00226 -0.00016 -0.00160
H42 0.00007 0.00021 0.00006
Sc1 -0.03811 0.00006 -0.00479
Sc2 -0.01931 -0.01812 0.00630
Sc3 0.00024 0.00056 0.00025
Sc4 -0.00053 -0.00066 0.00172
Sc5 0.00013 0.00014 -0.00002
Sc6 0.00111 0.00007 -0.00083
Sc7 -0.01924 0.01749 0.00631
Sc8 0.00015 -0.00019 0.00025
Sc9 -0.00054 0.00052 0.00169
Sc10 0.00030 -0.00028 0.00011
Sb1 -0.00203 0.00231 0.00115
Sb2 -0.00042 0.00004 0.00138
Sb3 0.00030 -0.00229 0.00043
Sb4 0.00007 0.00006 0.00137

H20 moved by 0.00000 0.01500 -0.00002; energy -48076.243834
H1 -0.00001 0.00000 -0.00010
H2 0.00017 0.00008 -0.00001
H3 0.00024 -0.00007 0.00043
H4 0.00126 0.00209 0.00302
H5 0.00009 0.00016 0.00012
H6 -0.00080 0.00015 -0.00079
H7 0.00088 0.00010 -0.00019
H8 0.00286 0.00443 0.00310
H9 -0.00100 -0.00220 -0.00264
H10 -0.00017 0.00148 -0.00029
H11 -0.00028 -0.00015 0.00028
H12 -0.00008 -0.00004 -0.00031
H13 -0.00045 0.00022 0.00018
H14 0.00060 -0.00013 0.00049
H15 0.00016 0.00016 0.00015
H16 0.00025 -0.00030 0.00014
H17 -0.00003 0.00358 -0.00014
H18 -0.00238 0.00433 -0.00323
H19 -0.00052 0.00067 -0.00121
H20 0.00151 -0.10300 -0.00045
H21 0.00009 0.00015 0.00004
H22 -0.00003 -0.00003 0.00002
H23 0.00021 -0.00004 -0.00013
H24 0.00030 -0.00009 -0.00011
H25 -0.00023 0.00036 0.00003
H26 -0.00045 0.00006 0.00002
H27 0.00181 0.00012 0.00040
H28 0.00007 0.00434 -0.00022
H29 0.00211 0.00014 0.00150
H30 0.00019 -0.00023 0.00021
H31 0.00005 0.00133 -0.00019
H32 -0.00007 -0.00010 -0.00001
H33 0.00012 0.00009 0.00015
H34 0.00048 -0.00052 0.00132
H35 -0.00188 -0.00044 -0.00069
H36 -0.00042 0.00017 -0.00008
H37 0.00018 0.00089 0.00032
H38 -0.00111 0.00014 -0.00061
H39 0.00021 -0.00068 -0.00015
H40 0.00038 0.00014 -0.00053
H41 -0.00233 -0.00015 -0.00159
H42 0.00008 0.00021 0.00003
Sc1 0.00022 0.01022 0.00011
Sc2 0.01611 0.03305 -0.00873
Sc3 0.00019 0.00062 0.00016
Sc4 -0.00025 0.00055 0.00154
Sc5 -0.00015 0.00023 0.00010
Sc6 0.00051 -0.00007 -0.00029
Sc7 -0.01845 0.03530 0.00937
Sc8 0.00026 -0.00022 0.00010
Sc9 -0.00007 0.00050 -0.00064
Sc10 0.00002 -0.00027 0.00002
Sb1 -0.00149 0.00070 0.00178
Sb2 0.00004 -0.00063 0.00001
Sb3 0.00101 0.00082 -0.00162
Sb4 0.00002 0.00176 0.00004

H20 moved by 0.00000 -0.01500 0.00002; energy -48076.243837
H1 -0.00002 0.00001 -0.00006
H2 0.00011 0.00009 0.00000
H3 0.00029 -0.00007 0.00042
H4 0.00126 0.00209 0.00302
H5 -0.00002 0.00024 0.00008
H6 -0.00081 0.00014 -0.00081
H7 -0.00102 0.00015 -0.00033
H8 -0.00231 -0.00435 -0.00309
H9 -0.00100 -0.00220 -0.00265
H10 0.00005 -0.00139 0.00074
H11 -0.00027 -0.00002 0.00029
H12 -0.00030 -0.00006 -0.00036
H13 -0.00043 0.00015 0.00013
H14 0.00062 -0.00014 0.00052
H15 0.00016 0.00017 0.00015
H16 0.00025 0.00028 0.00014
H17 -0.00002 -0.00386 -0.00012
H18 0.00281 -0.00447 0.00302
H19 -0.00046 0.00054 -0.00103
H20 0.00161 0.10269 -0.00069
H21 0.00017 0.00016 0.00002
H22 -0.00001 -0.00002 -0.00002
H23 0.00021 -0.00002 -0.00013
H24 0.00030 -0.00012 -0.00011
H25 -0.00024 0.00037 0.00008
H26 -0.00045 -0.00011 0.00002
H27 0.00183 0.00018 0.00040
H28 0.00004 -0.00494 -0.00020
H29 0.00210 0.00004 0.00149
H30 0.00020 -0.00023 0.00019
H31 -0.00014 -0.00152 -0.00125
H32 0.00004 -0.00002 0.00002
H33 0.00012 0.00006 0.00015
H34 0.00041 -0.00041 0.00113
H35 -0.00186 -0.00038 -0.00069
H36 -0.00020 0.00015 -0.00003
H37 0.00018 -0.00077 0.00033
H38 0.00075 0.00018 -0.00048
H39 0.00020 0.00029 -0.00015
H40 0.00037 0.00019 -0.00048
H41 -0.00233 -0.00018 -0.00159
H42 -0.00001 0.00022 0.00004
Sc1 0.00021 -0.01014 0.00018
Sc2 -0.01851 -0.03595 0.00937
Sc3 0.00020 0.00050 0.00015
Sc4 -0.00005 -0.00065 -0.00061
Sc5 -0.00015 0.00013 -0.00011
Sc6 0.00052 0.00021 -0.00029
Sc7 0.01610 -0.03354 -0.00861
Sc8 0.00026 -0.00016 0.00010
Sc9 -0.00026 -0.00069 0.00150
Sc10 0.00001 -0.00037 0.00022
Sb1 -0.00135 -0.00076 -0.00094
Sb2 0.00004 0.00069 0.00000
Sb3 0.00079 -0.00074 0.00108
Sb4 0.00002 -0.00166 0.00004

H20 moved by -0.00109 -0.00158 0.01488; energy -48076.244355
H1 -0.00012 -0.00001 -0.00001
H2 0.00012 0.00008 0.00012
H3 0.00025 -0.00005 0.00055
H4 0.00127 0.00210 0.00303
H5 0.00005 0.00022 0.00012
H6 -0.00080 0.00014 -0.00079
H7 -0.00068 0.00037 -0.00035
H8 0.00136 0.00215 -0.00017
H9 -0.00101 -0.00222 -0.00265
H10 0.00088 -0.00196 0.00068
H11 -0.00030 -0.00008 0.00025
H12 -0.00033 -0.00002 -0.00020
H13 -0.00042 0.00017 0.00012
H14 0.00060 -0.00013 0.00050
H15 0.00029 0.00017 0.00013
H16 -0.00005 0.00002 -0.00077
H17 0.00017 -0.00053 -0.00019
H18 0.00186 -0.00312 0.00036
H19 -0.00044 0.00058 -0.00099
H20 0.00868 0.01090 -0.02892
H21 0.00024 0.00016 0.00009
H22 -0.00013 -0.00002 0.00007
H23 0.00015 -0.00003 -0.00008
H24 0.00026 -0.00010 0.00008
H25 -0.00022 0.00037 0.00005
H26 -0.00050 -0.00004 -0.00001
H27 0.00172 0.00013 0.00038
H28 -0.00151 -0.00081 -0.00180
H29 0.00212 0.00008 0.00144
H30 0.00019 -0.00024 0.00020
H31 0.00087 0.00161 -0.00037
H32 0.00001 -0.00007 0.00003
H33 0.00018 0.00007 0.00021
H34 0.00039 -0.00043 0.00109
H35 -0.00178 -0.00040 -0.00073
H36 -0.00042 0.00013 0.00008
H37 0.00027 -0.00003 0.00009
H38 -0.00059 -0.00008 -0.00062
H39 0.00141 -0.00014 -0.00137
H40 0.00037 0.00017 -0.00045
H41 -0.00226 -0.00016 -0.00157
H42 0.00015 0.00021 0.00009
Sc1 0.00265 -0.00104 0.00489
Sc2 -0.00645 -0.01172 0.00818
Sc3 0.00032 0.00056 -0.00029
Sc4 -0.00015 -0.00071 0.00141
Sc5 -0.00057 0.00000 -0.00004
Sc6 0.00066 0.00009 0.00119
Sc7 -0.00268 0.00373 0.00638
Sc8 0.00037 -0.00020 -0.00032
Sc9 -0.00019 0.00045 0.00159
Sc10 -0.00041 -0.00015 0.00011
Sb1 -0.00343 0.00379 0.00261
Sb2 -0.00110 0.00011 0.00438
Sb3 -0.00115 -0.00396 0.00223
Sb4 -0.00014 -0.00013 0.00016

H20 moved by 0.00109 0.00158 -0.01488; energy -48076.244397
H1 0.00009 0.00001 -0.00016
H2 0.00016 0.00009 -0.00013
H3 0.00028 -0.00009 0.00030
H4 0.00125 0.00209 0.00301
H5 0.00001 0.00017 0.00008
H6 -0.00082 0.00015 -0.00081
H7 0.00059 -0.00015 -0.00016
H8 -0.00081 -0.00209 0.00011
H9 -0.00099 -0.00219 -0.00264
H10 -0.00104 0.00211 -0.00026
H11 -0.00025 -0.00009 0.00033
H12 -0.00006 -0.00008 -0.00047
H13 -0.00046 0.00020 0.00018
H14 0.00062 -0.00014 0.00051
H15 0.00003 0.00016 0.00016
H16 0.00055 -0.00004 0.00106
H17 -0.00028 0.00025 -0.00007
H18 -0.00142 0.00298 -0.00066
H19 -0.00054 0.00063 -0.00124
H20 -0.00889 -0.01092 0.02942
H21 0.00002 0.00015 -0.00002
H22 0.00008 -0.00003 -0.00007
H23 0.00027 -0.00003 -0.00017
H24 0.00034 -0.00010 -0.00030
H25 -0.00024 0.00036 0.00007
H26 -0.00040 -0.00002 0.00005
H27 0.00192 0.00017 0.00042
H28 0.00163 0.00019 0.00144
H29 0.00209 0.00011 0.00154
H30 0.00020 -0.00023 0.00020
H31 -0.00099 -0.00184 -0.00109
H32 -0.00005 -0.00004 -0.00002
H33 0.00006 0.00008 0.00009
H34 0.00051 -0.00049 0.00136
H35 -0.00197 -0.00042 -0.00066
H36 -0.00020 0.00019 -0.00019
H37 0.00009 0.00015 0.00056
H38 0.00029 0.00043 -0.00047
H39 -0.00108 -0.00024 0.00102
H40 0.00039 0.00016 -0.00056
H41 -0.00240 -0.00017 -0.00162
H42 -0.00007 0.00021 -0.00002
Sc1 -0.00215 0.00112 -0.00462
Sc2 0.00567 0.01116 -0.00837
Sc3 0.00008 0.00056 0.00059
Sc4 -0.00014 0.00063 -0.00045
Sc5 0.00025 0.00034 0.00005
Sc6 0.00037 0.00007 -0.00181
Sc7 0.00212 -0.00459 -0.00642
Sc8 0.00015 -0.00019 0.00054
Sc9 -0.00013 -0.00065 -0.00070
Sc10 0.00043 -0.00047 0.00016
Sb1 0.00063 -0.00399 -0.00178
Sb2 0.00110 -0.00004 -0.00420
Sb3 0.00299 0.00418 -0.00278
Sb4 0.00017 0.00023 -0.00013

H21 moved by 0.01499 0.00000 -0.00042; energy -48076.240936
H1 0.49025 0.02291 -0.00588
H2 0.00011 0.00009 -0.00014
H3 0.00048 0.00002 -0.00038
H4 0.00144 0.00217 0.00310
H5 0.00024 0.00021 0.00031
H6 -0.00071 -0.00006 -0.00102
H7 -0.00004 0.00011 -0.00043
H8 0.00008 0.00003 0.00025
H9 -0.00105 -0.00227 -0.00280
H10 -0.00024 0.00003 0.00032
H11 -0.00027 -0.00011 0.00027
H12 0.00037 -0.00004 -0.00016
H13 -0.00044 0.00017 0.00016
H14 0.00067 -0.00015 0.00047
H15 0.00123 0.00065 -0.00095
H16 0.00027 -0.00002 0.00026
H17 -0.00008 -0.00010 -0.00003
H18 0.00026 -0.00006 -0.00007
H19 -0.00061 0.00056 -0.00076
H20 -0.00025 -0.00020 0.00011
H21 -0.49633 -0.02278 0.01690
H22 0.00063 -0.00004 -0.00021
H23 0.00004 -0.00162 0.00169
H24 0.00009 0.00140 0.00160
H25 -0.00022 0.00027 -0.00023
H26 -0.00046 0.00000 0.00001
H27 0.00180 0.00015 0.00041
H28 0.00012 -0.00033 -0.00006
H29 0.00210 0.00009 0.00149
H30 0.00030 -0.00007 0.00042
H31 -0.00032 -0.00009 -0.00068
H32 -0.00028 -0.00006 0.00009
H33 0.00119 -0.00039 -0.00096
H34 0.00047 -0.00042 0.00088
H35 -0.00184 -0.00041 -0.00069
H36 -0.00014 0.00014 0.00022
H37 0.00020 0.00007 0.00043
H38 -0.00010 0.00017 -0.00030
H39 0.00019 -0.00017 -0.00006
H40 0.00040 0.00016 -0.00050
H41 -0.00232 -0.00016 -0.00158
H42 -0.00049 0.00024 -0.00006
Sc1 0.00050 -0.00037 -0.00026
Sc2 -0.00051 -0.00026 -0.00058
Sc3 0.00032 -0.00196 -0.00092
Sc4 -0.00015 -0.00004 0.00044
Sc5 0.00271 0.00027 -0.01251
Sc6 0.00059 0.00049 -0.00072
Sc7 -0.00029 -0.00031 -0.00047
Sc8 0.00033 0.00229 -0.00099
Sc9 -0.00024 -0.00010 -0.00028
Sc10 0.00047 -0.00021 0.00193
Sb1 -0.00127 -0.00005 0.00056
Sb2 -0.00008 0.00038 0.00139
Sb3 0.00100 0.00006 -0.00018
Sb4 -0.00007 -0.00031 0.00137

H21 moved by -0.01499 0.00000 0.00042; energy -48076.241184
H1 -0.44334 -0.01995 0.00508
H2 0.00017 0.00008 0.00011
H3 0.00008 -0.00016 0.00122
H4 0.00107 0.00201 0.00295
H5 -0.00019 0.00019 -0.00013
H6 -0.00089 0.00036 -0.00057
H7 -0.00003 0.00011 -0.00008
H8 0.00048 0.00004 -0.00030
H9 -0.00095 -0.00214 -0.00249
H10 0.00013 0.00003 0.00016
H11 -0.00028 -0.00005 0.00030
H12 -0.00076 -0.00006 -0.00054
H13 -0.00044 0.00019 0.00014
H14 0.00054 -0.00012 0.00053
H15 -0.00095 -0.00028 0.00124
H16 0.00023 0.00000 0.00005
H17 -0.00003 -0.00018 -0.00023
H18 0.00017 -0.00007 -0.00019
H19 -0.00037 0.00065 -0.00149
H20 -0.00020 -0.00012 -0.00009
H21 0.44974 0.02013 -0.01674
H22 -0.00071 -0.00001 0.00021
H23 0.00040 0.00161 -0.00198
H24 0.00053 -0.00166 -0.00185
H25 -0.00023 0.00046 0.00034
H26 -0.00045 -0.00006 0.00002
H27 0.00183 0.00015 0.00039
H28 0.00002 -0.00027 -0.00031
H29 0.00211 0.00010 0.00150
H30 0.00008 -0.00039 0.00000
H31 0.00024 -0.00009 -0.00074
H32 0.00024 -0.00006 -0.00009
H33 -0.00099 0.00051 0.00125
H34 0.00042 -0.00050 0.00158
H35 -0.00190 -0.00041 -0.00069
H36 -0.00048 0.00018 -0.00035
H37 0.00016 0.00005 0.00022
H38 -0.00019 0.00018 -0.00080
H39 0.00009 -0.00022 -0.00031
H40 0.00036 0.00017 -0.00051
H41 -0.00235 -0.00017 -0.00160
H42 0.00059 0.00019 0.00013
Sc1 0.00030 0.00046 0.00062
Sc2 -0.00023 -0.00026 0.00061
Sc3 0.00011 0.00319 0.00134
Sc4 -0.00015 -0.00003 0.00050
Sc5 -0.00315 0.00008 0.01300
Sc6 0.00040 -0.00035 0.00014
Sc7 -0.00040 -0.00031 0.00063
Sc8 0.00022 -0.00279 0.00132
Sc9 -0.00008 -0.00011 0.00116
Sc10 -0.00044 -0.00042 -0.00167
Sb1 -0.00155 -0.00006 0.00028
Sb2 0.00012 -0.00032 -0.00136
Sb3 0.00082 0.00006 -0.00036
Sb4 0.00010 0.00042 -0.00138

H21 moved by 0.00000 0.01500 -0.00002; energy -48076.244569
H1 0.01662 -0.00134 -0.00060
H2 0.00013 -0.00012 -0.00004
H3 0.00024 0.00034 0.00051
H4 0.00134 0.00224 0.00317
H5 0.00004 0.00043 0.00011
H6 -0.00104 0.00028 -0.00065
H7 -0.00004 0.00011 -0.00026
H8 0.00028 0.00001 -0.00001
H9 -0.00109 -0.00234 -0.00282
H10 -0.00006 0.00003 0.00024
H11 -0.00029 -0.00007 0.00026
H12 -0.00018 0.00010 -0.00032
H13 -0.00045 0.00018 0.00015
H14 0.00069 -0.00016 0.00049
H15 0.00035 0.00161 -0.00191
H16 0.00025 -0.00002 0.00017
H17 -0.00006 -0.00014 -0.00013
H18 0.00022 -0.00007 -0.00013
H19 -0.00052 0.00050 -0.00128
H20 -0.00022 -0.00016 0.00002
H21 -0.01664 -0.00499 0.00066
H22 -0.00005 -0.00047 0.00001
H23 0.00057 -0.00027 -0.00040
H24 -0.00010 -0.00034 0.00010
H25 -0.00003 0.00033 0.00003
H26 -0.00043 -0.00002 0.00005
H27 0.00181 0.00015 0.00041
H28 0.00008 -0.00029 -0.00017
H29 0.00211 0.00009 0.00149
H30 0.00023 -0.00014 0.00037
H31 -0.00005 -0.00010 -0.00071
H32 -0.00003 -0.00012 0.00001
H33 -0.00004 0.00158 0.00227
H34 0.00050 -0.00040 0.00120
H35 -0.00187 -0.00041 -0.00070
H36 -0.00031 -0.00007 -0.00006
H37 0.00018 0.00005 0.00032
H38 -0.00015 0.00016 -0.00055
H39 0.00014 -0.00019 -0.00019
H40 0.00038 0.00015 -0.00049
H41 -0.00234 -0.00017 -0.00160
H42 0.00004 0.00038 0.00004
Sc1 0.00043 0.00005 0.00013
Sc2 -0.00037 -0.00024 0.00001
Sc3 0.00127 0.00057 0.00064
Sc4 -0.00015 -0.00009 0.00046
Sc5 -0.00010 0.00282 -0.00036
Sc6 0.00048 0.00007 -0.00027
Sc7 -0.00034 -0.00035 0.00007
Sc8 -0.00073 -0.00002 -0.00040
Sc9 -0.00017 -0.00001 0.00042
Sc10 -0.00001 0.00120 0.00022
Sb1 -0.00141 -0.00006 0.00042
Sb2 -0.00005 -0.00019 -0.00014
Sb3 0.00091 0.00008 -0.00027
Sb4 0.00008 -0.00018 0.00022

H21 moved by 0.00000 -0.01500 0.00002; energy -48076.244559
H1 -0.02578 0.00008 0.00067
H2 0.00015 0.00028 0.00003
H3 0.00028 -0.00048 0.00032
H4 0.00117 0.00194 0.00287
H5 0.00003 -0.00003 0.00009
H6 -0.00058 0.00001 -0.00095
H7 -0.00004 0.00011 -0.00026
H8 0.00028 0.00005 -0.00002
H9 -0.00091 -0.00207 -0.00247
H10 -0.00006 0.00004 0.00023
H11 -0.00026 -0.00010 0.00031
H12 -0.00021 -0.00020 -0.00035
H13 -0.00043 0.00019 0.00016
H14 0.00054 -0.00011 0.00052
H15 -0.00003 -0.00126 0.00217
H16 0.00025 0.00000 0.00014
H17 -0.00005 -0.00014 -0.00013
H18 0.00022 -0.00006 -0.00013
H19 -0.00046 0.00072 -0.00097
H20 -0.00023 -0.00015 0.00001
H21 0.02608 0.00658 -0.00101
H22 0.00001 0.00042 -0.00001
H23 -0.00014 0.00022 0.00015
H24 0.00072 0.00012 -0.00031
H25 -0.00043 0.00040 0.00008
H26 -0.00047 -0.00003 -0.00001
H27 0.00182 0.00015 0.00039
H28 0.00007 -0.00031 -0.00020
H29 0.00210 0.00010 0.00149
H30 0.00016 -0.00032 0.00003
H31 -0.00005 -0.00007 -0.00071
H32 0.00000 0.00000 -0.00002
H33 0.00028 -0.00146 -0.00200
H34 0.00040 -0.00053 0.00127
H35 -0.00188 -0.00041 -0.00068
H36 -0.00029 0.00039 -0.00004
H37 0.00017 0.00007 0.00034
H38 -0.00015 0.00019 -0.00055
H39 0.00015 -0.00020 -0.00017
H40 0.00037 0.00018 -0.00052
H41 -0.00233 -0.00017 -0.00158
H42 0.00003 0.00004 0.00004
Sc1 0.00039 0.00003 0.00021
Sc2 -0.00037 -0.00027 0.00002
Sc3 -0.00090 0.00059 -0.00031
Sc4 -0.00016 0.00001 0.00046
Sc5 -0.00024 -0.00249 0.00063
Sc6 0.00052 0.00007 -0.00032
Sc7 -0.00035 -0.00027 0.00009
Sc8 0.00121 -0.00041 0.00063
Sc9 -0.00016 -0.00020 0.00044
Sc10 0.00006 -0.00182 -0.00002
Sb1 -0.00141 -0.00004 0.00042
Sb2 0.00009 0.00026 0.00021
Sb3 0.00091 0.00004 -0.00027
Sb4 -0.00005 0.00028 -0.00020

H21 moved by -0.00109 -0.00158 0.01488; energy -48076.244353
H1 -0.04895 -0.00244 0.01528
H2 0.00012 0.00013 -0.00007
H3 0.00016 -0.00010 0.00050
H4 0.00123 0.00207 0.00284
H5 0.00003 0.00017 0.00026
H6 -0.00101 0.00032 -0.00065
H7 -0.00003 0.00011 -0.00034
H8 0.00021 0.00003 0.00008
H9 -0.00099 -0.00219 -0.00231
H10 -0.00012 0.00003 0.00025
H11 -0.00024 -0.00006 0.00025
H12 0.00005 -0.00006 -0.00028
H13 -0.00042 0.00021 0.00016
H14 0.00067 -0.00018 0.00056
H15 0.00022 -0.00105 0.00136
H16 0.00024 0.00000 0.00020
H17 -0.00008 -0.00015 -0.00008
H18 0.00023 -0.00006 -0.00010
H19 -0.00004 0.00050 -0.00032
H20 -0.00025 -0.00015 0.00006
H21 0.05664 0.00340 -0.02952
H22 0.00015 0.00001 0.00001
H23 0.00000 0.00041 -0.00018
H24 0.00011 -0.00066 -0.00029
H25 0.00020 0.00035 0.00003
H26 -0.00041 -0.00005 -0.00002
H27 0.00183 0.00014 0.00041
H28 0.00010 -0.00031 -0.00013
H29 0.00212 0.00010 0.00149
H30 0.00009 -0.00007 0.00055
H31 -0.00018 -0.00009 -0.00067
H32 -0.00026 -0.00005 0.00005
H33 0.00019 0.00100 0.00096
H34 0.00018 -0.00043 0.00145
H35 -0.00189 -0.00040 -0.00071
H36 -0.00039 0.00016 -0.00010
H37 0.00017 0.00005 0.00037
H38 -0.00011 0.00018 -0.00047
H39 0.00017 -0.00018 -0.00013
H40 0.00032 0.00017 -0.00052
H41 -0.00235 -0.00017 -0.00160
H42 -0.00002 0.00017 -0.00012
Sc1 0.00042 -0.00014 0.00005
Sc2 -0.00038 -0.00026 -0.00029
Sc3 0.00017 -0.00047 0.00007
Sc4 0.00006 -0.00003 0.00054
Sc5 -0.00708 -0.00042 0.00896
Sc6 0.00052 0.00026 -0.00043
Sc7 -0.00029 -0.00030 -0.00027
Sc8 0.00042 0.00080 0.00018
Sc9 -0.00009 -0.00011 0.00019
Sc10 -0.00092 -0.00034 0.00138
Sb1 -0.00135 -0.00005 0.00045
Sb2 -0.00003 0.00018 0.00061
Sb3 0.00092 0.00006 -0.00025
Sb4 -0.00004 -0.00006 0.00054

H21 moved by 0.00109 0.00158 -0.01488; energy -48076.244367
H1 0.04019 0.00185 -0.01373
H2 0.00015 0.00004 0.00007
H3 0.00034 -0.00004 0.00032
H4 0.00129 0.00211 0.00319
H5 0.00004 0.00023 -0.00007
H6 -0.00060 -0.00003 -0.00096
H7 -0.00005 0.00011 -0.00018
H8 0.00035 0.00003 -0.00012
H9 -0.00102 -0.00222 -0.00297
H10 0.00000 0.00003 0.00023
H11 -0.00032 -0.00010 0.00032
H12 -0.00046 -0.00004 -0.00040
H13 -0.00046 0.00015 0.00015
H14 0.00055 -0.00009 0.00045
H15 0.00009 0.00139 -0.00107
H16 0.00026 -0.00002 0.00011
H17 -0.00003 -0.00013 -0.00018
H18 0.00020 -0.00007 -0.00016
H19 -0.00094 0.00072 -0.00190
H20 -0.00020 -0.00017 -0.00004
H21 -0.04789 -0.00248 0.02885
H22 -0.00021 -0.00006 0.00000
H23 0.00044 -0.00049 -0.00008
H24 0.00051 0.00046 0.00006
H25 -0.00067 0.00039 0.00009
H26 -0.00049 0.00000 0.00006
H27 0.00181 0.00016 0.00039
H28 0.00004 -0.00029 -0.00024
H29 0.00209 0.00009 0.00149
H30 0.00030 -0.00040 -0.00015
H31 0.00010 -0.00009 -0.00075
H32 0.00023 -0.00007 -0.00005
H33 0.00004 -0.00086 -0.00066
H34 0.00072 -0.00050 0.00102
H35 -0.00185 -0.00042 -0.00068
H36 -0.00022 0.00015 -0.00001
H37 0.00019 0.00007 0.00028
H38 -0.00019 0.00017 -0.00062
H39 0.00011 -0.00021 -0.00024
H40 0.00043 0.00016 -0.00049
H41 -0.00232 -0.00016 -0.00158
H42 0.00010 0.00025 0.00020
Sc1 0.00040 0.00023 0.00030
Sc2 -0.00036 -0.00025 0.00033
Sc3 0.00023 0.00167 0.00028
Sc4 -0.00037 -0.00004 0.00039
Sc5 0.00702 0.00075 -0.01006
Sc6 0.00049 -0.00011 -0.00016
Sc7 -0.00041 -0.00031 0.00044
Sc8 0.00010 -0.00127 0.00007
Sc9 -0.00024 -0.00010 0.00069
Sc10 0.00095 -0.00027 -0.00116
Sb1 -0.00147 -0.00005 0.00039
Sb2 0.00007 -0.00012 -0.00056
Sb3 0.00090 0.00006 -0.00030
Sb4 0.00007 0.00017 -0.00053

H22 moved by 0.01499 0.00000 -0.00042; energy -48076.241190
H1 -0.00070 0.00003 0.00001
H2 0.00039 0.00009 0.00078
H3 0.00025 -0.00008 0.00055
H4 0.00138 0.00199 0.00293
H5 0.00042 0.00021 -0.00012
H6 -0.00095 0.00014 -0.00080
H7 -0.00012 0.00011 -0.00052
H8 0.00022 0.00003 -0.00010
H9 -0.00112 -0.00209 -0.00249
H10 0.00030 0.00003 0.00019
H11 -0.00032 -0.00008 0.00030
H12 -0.00028 -0.00005 -0.00050
H13 -0.00030 0.00017 0.00038
H14 0.00072 -0.00005 0.00056
H15 -0.00016 -0.00169 -0.00172
H16 0.00023 -0.00001 0.00004
H17 -0.00001 -0.00013 -0.00024
H18 0.00042 -0.00007 -0.00039
H19 -0.00048 0.00058 -0.00115
H20 -0.00018 -0.00017 -0.00010
H21 0.00083 0.00013 0.00026
H22 -0.44994 -0.00967 0.00881
H23 0.00123 0.00038 0.00089
H24 0.00139 -0.00056 0.00097
H25 -0.00033 0.00046 0.00006
H26 -0.00049 -0.00002 0.00003
H27 0.00182 0.00016 0.00040
H28 0.00000 -0.00034 -0.00031
H29 0.00210 0.00009 0.00150
H30 0.00025 -0.00022 0.00013
H31 0.00013 -0.00009 -0.00074
H32 -0.00017 -0.00006 -0.00048
H33 -0.00023 0.00193 -0.00175
H34 0.00045 -0.00047 0.00122
H35 -0.00188 -0.00042 -0.00069
H36 -0.00077 0.00016 -0.00017
H37 0.00016 0.00006 0.00021
H38 -0.00015 0.00018 -0.00034
H39 0.00007 -0.00015 -0.00032
H40 0.00060 0.00020 0.00005
H41 -0.00234 -0.00016 -0.00159
H42 0.44289 0.00958 -0.02057
Sc1 0.00032 -0.00046 0.00061
Sc2 -0.00048 -0.00025 0.00066
Sc3 0.00056 -0.00232 0.00143
Sc4 -0.00006 -0.00003 0.00107
Sc5 0.00064 0.00027 -0.00181
Sc6 0.00041 0.00058 0.00014
Sc7 -0.00023 -0.00031 0.00068
Sc8 0.00061 0.00260 0.00136
Sc9 -0.00040 -0.00011 0.00050
Sc10 0.00366 -0.00016 0.01340
Sb1 -0.00146 -0.00005 0.00031
Sb2 0.00018 0.00044 -0.00145
Sb3 0.00075 0.00005 -0.00043
Sb4 0.00018 -0.00037 -0.00145

H22 moved by -0.01499 0.00000 0.00042; energy -48076.240928
H1 0.00065 -0.00003 -0.00017
H2 -0.00015 0.00008 -0.00080
H3 0.00028 -0.00006 0.00028
H4 0.00115 0.00219 0.00312
H5 -0.00035 0.00019 0.00029
H6 -0.00066 0.00015 -0.00080
H7 0.00004 0.00012 0.00000
H8 0.00033 0.00003 0.00007
H9 -0.00090 -0.00231 -0.00281
H10 -0.00041 0.00003 0.00029
H11 -0.00024 -0.00008 0.00026
H12 -0.00011 -0.00004 -0.00019
H13 -0.00057 0.00020 -0.00007
H14 0.00049 -0.00022 0.00045
H15 0.00046 0.00196 0.00198
H16 0.00027 -0.00001 0.00027
H17 -0.00010 -0.00015 -0.00002
H18 0.00002 -0.00006 0.00012
H19 -0.00049 0.00063 -0.00107
H20 -0.00027 -0.00015 0.00012
H21 -0.00054 0.00018 -0.00019
H22 0.49686 0.01102 -0.01146
H23 -0.00077 -0.00047 -0.00115
H24 -0.00075 0.00039 -0.00120
H25 -0.00014 0.00027 0.00004
H26 -0.00042 -0.00003 0.00000
H27 0.00181 0.00015 0.00040
H28 0.00014 -0.00026 -0.00005
H29 0.00210 0.00009 0.00149
H30 0.00015 -0.00024 0.00028
H31 -0.00022 -0.00009 -0.00067
H32 0.00012 -0.00006 0.00046
H33 0.00045 -0.00172 0.00201
H34 0.00044 -0.00045 0.00123
H35 -0.00186 -0.00041 -0.00070
H36 0.00015 0.00016 0.00006
H37 0.00020 0.00006 0.00045
H38 -0.00015 0.00017 -0.00074
H39 0.00021 -0.00024 -0.00005
H40 0.00015 0.00013 -0.00106
H41 -0.00233 -0.00017 -0.00159
H42 -0.48991 -0.01056 0.02273
Sc1 0.00049 0.00053 -0.00026
Sc2 -0.00026 -0.00026 -0.00063
Sc3 -0.00019 0.00332 -0.00100
Sc4 -0.00024 -0.00004 -0.00011
Sc5 -0.00095 0.00008 0.00182
Sc6 0.00058 -0.00042 -0.00073
Sc7 -0.00046 -0.00031 -0.00052
Sc8 -0.00011 -0.00288 -0.00103
Sc9 0.00007 -0.00011 0.00037
Sc10 -0.00349 -0.00046 -0.01263
Sb1 -0.00136 -0.00005 0.00052
Sb2 -0.00013 -0.00036 0.00148
Sb3 0.00106 0.00007 -0.00011
Sb4 -0.00015 0.00046 0.00145

H22 moved by 0.00000 0.01500 -0.00002; energy -48076.244568
H1 0.00000 0.00018 -0.00009
H2 0.00016 0.00049 -0.00004
H3 0.00025 -0.00027 0.00041
H4 0.00129 0.00217 0.00309
H5 0.00004 0.00035 0.00011
H6 -0.00097 0.00024 -0.00116
H7 -0.00004 0.00013 -0.00026
H8 0.00028 0.00003 -0.00002
H9 -0.00118 -0.00220 -0.00265
H10 -0.00006 0.00004 0.00024
H11 -0.00029 -0.00006 0.00031
H12 -0.00019 0.00018 -0.00034
H13 -0.00043 0.00031 0.00016
H14 0.00107 0.00005 0.00024
H15 0.00054 -0.00004 0.00042
H16 0.00025 -0.00001 0.00016
H17 -0.00005 -0.00014 -0.00013
H18 0.00022 -0.00005 -0.00013
H19 -0.00050 0.00061 -0.00117
H20 -0.00023 -0.00016 0.00002
H21 0.00011 -0.00028 0.00002
H22 -0.01497 -0.00541 0.00031
H23 0.00043 0.00137 0.00181
H24 0.00008 0.00138 -0.00221
H25 -0.00016 0.00028 -0.00003
H26 -0.00044 -0.00001 -0.00001
H27 0.00182 0.00015 0.00041
H28 0.00008 -0.00031 -0.00017
H29 0.00211 0.00009 0.00149
H30 0.00018 -0.00019 0.00033
H31 -0.00005 -0.00008 -0.00071
H32 -0.00003 -0.00028 0.00001
H33 -0.00031 -0.00009 -0.00011
H34 0.00046 -0.00050 0.00124
H35 -0.00187 -0.00041 -0.00070
H36 -0.00031 0.00011 -0.00006
H37 0.00018 0.00006 0.00033
H38 -0.00015 0.00016 -0.00055
H39 0.00013 -0.00021 -0.00019
H40 0.00045 -0.00004 -0.00040
H41 -0.00233 -0.00017 -0.00159
H42 0.01455 -0.00111 -0.00002
Sc1 0.00043 0.00003 0.00014
Sc2 -0.00037 -0.00030 0.00002
Sc3 0.00124 0.00057 -0.00022
Sc4 -0.00015 -0.00012 0.00047
Sc5 -0.00021 0.00188 -0.00011
Sc6 0.00048 0.00007 -0.00027
Sc7 -0.00035 -0.00021 0.00008
Sc8 -0.00065 -0.00010 0.00056
Sc9 -0.00016 -0.00004 0.00042
Sc10 0.00012 0.00203 0.00056
Sb1 -0.00141 -0.00006 0.00042
Sb2 -0.00013 -0.00011 0.00025
Sb3 0.00091 0.00007 -0.00028
Sb4 0.00016 -0.00010 -0.00022

H22 moved by 0.00000 -0.01500 0.00002; energy -48076.244571
H1 -0.00002 -0.00018 -0.00008
H2 0.00012 -0.00032 0.00000
H3 0.00027 0.00013 0.00044
H4 0.00123 0.00201 0.00294
H5 0.00003 0.00004 0.00010
H6 -0.00064 0.00005 -0.00044
H7 -0.00004 0.00010 -0.00026
H8 0.00028 0.00003 -0.00002
H9 -0.00082 -0.00220 -0.00264
H10 -0.00006 0.00002 0.00024
H11 -0.00027 -0.00010 0.00026
H12 -0.00019 -0.00028 -0.00034
H13 -0.00044 0.00005 0.00015
H14 0.00014 -0.00032 0.00077
H15 -0.00023 0.00036 -0.00012
H16 0.00025 -0.00001 0.00016
H17 -0.00006 -0.00014 -0.00012
H18 0.00021 -0.00008 -0.00013
H19 -0.00048 0.00060 -0.00107
H20 -0.00022 -0.00016 0.00001
H21 0.00015 0.00060 0.00005
H22 0.00562 0.00475 -0.00020
H23 -0.00001 -0.00145 -0.00210
H24 0.00053 -0.00157 0.00195
H25 -0.00031 0.00045 0.00015
H26 -0.00046 -0.00004 0.00005
H27 0.00182 0.00015 0.00039
H28 0.00006 -0.00029 -0.00019
H29 0.00210 0.00009 0.00149
H30 0.00021 -0.00027 0.00007
H31 -0.00005 -0.00009 -0.00071
H32 -0.00002 0.00016 0.00000
H33 0.00054 0.00025 0.00042
H34 0.00043 -0.00043 0.00121
H35 -0.00188 -0.00042 -0.00069
H36 -0.00031 0.00020 -0.00005
H37 0.00018 0.00006 0.00033
H38 -0.00015 0.00019 -0.00054
H39 0.00015 -0.00018 -0.00017
H40 0.00029 0.00036 -0.00061
H41 -0.00233 -0.00016 -0.00159
H42 -0.00523 0.00214 -0.00021
Sc1 0.00039 0.00004 0.00020
Sc2 -0.00037 -0.00021 0.00001
Sc3 -0.00081 0.00051 0.00054
Sc4 -0.00016 0.00004 0.00046
Sc5 -0.00013 -0.00154 0.00005
Sc6 0.00052 0.00008 -0.00033
Sc7 -0.00034 -0.00040 0.00008
Sc8 0.00120 -0.00026 -0.00033
Sc9 -0.00017 -0.00017 0.00043
Sc10 -0.00004 -0.00265 -0.00004
Sb1 -0.00141 -0.00004 0.00042
Sb2 0.00017 0.00018 -0.00019
Sb3 0.00091 0.00005 -0.00027
Sb4 -0.00013 0.00020 0.00024

H22 moved by -0.00109 -0.00158 0.01488; energy -48076.244371
H1 0.00012 0.00000 -0.00022
H2 0.00022 0.00003 -0.00005
H3 0.00029 -0.00003 0.00027
H4 0.00136 0.00216 0.00317
H5 -0.00017 0.00017 0.00024
H6 -0.00045 -0.00009 -0.00009
H7 -0.00002 0.00011 -0.00012
H8 0.00029 0.00003 0.00004
H9 -0.00124 -0.00219 -0.00270
H10 -0.00023 0.00003 0.00025
H11 -0.00030 -0.00009 0.00026
H12 -0.00009 -0.00007 -0.00021
H13 -0.00059 0.00014 0.00021
H14 -0.00027 -0.00059 0.00083
H15 0.00039 0.00002 0.00038
H16 0.00025 -0.00001 0.00024
H17 -0.00007 -0.00016 -0.00005
H18 0.00013 -0.00007 0.00002
H19 -0.00051 0.00058 -0.00117
H20 -0.00024 -0.00014 0.00009
H21 -0.00012 0.00022 0.00001
H22 0.04046 0.00131 -0.02731
H23 -0.00005 0.00064 0.00040
H24 0.00010 -0.00112 0.00091
H25 -0.00030 0.00037 0.00015
H26 -0.00048 -0.00003 0.00000
H27 0.00181 0.00016 0.00039
H28 0.00010 -0.00028 -0.00010
H29 0.00207 0.00010 0.00149
H30 0.00019 -0.00018 0.00011
H31 -0.00016 -0.00009 -0.00066
H32 0.00016 -0.00003 0.00008
H33 0.00047 0.00034 0.00042
H34 0.00048 -0.00049 0.00125
H35 -0.00186 -0.00041 -0.00068
H36 0.00008 0.00016 0.00004
H37 0.00018 0.00006 0.00041
H38 -0.00014 0.00018 -0.00063
H39 0.00018 -0.00021 -0.00010
H40 0.00106 0.00025 0.00006
H41 -0.00229 -0.00017 -0.00157
H42 -0.04781 0.00001 0.01465
Sc1 0.00048 0.00025 -0.00009
Sc2 -0.00032 -0.00025 -0.00040
Sc3 -0.00012 0.00209 -0.00005
Sc4 -0.00024 -0.00002 0.00011
Sc5 0.00057 -0.00012 0.00161
Sc6 0.00058 -0.00014 -0.00058
Sc7 -0.00047 -0.00033 -0.00040
Sc8 0.00019 -0.00171 -0.00021
Sc9 -0.00013 -0.00012 0.00045
Sc10 0.00708 -0.00041 0.00723
Sb1 -0.00135 -0.00006 0.00047
Sb2 -0.00011 -0.00015 0.00086
Sb3 0.00101 0.00006 -0.00022
Sb4 -0.00016 0.00029 0.00090

H22 moved by 0.00109 0.00158 -0.01488; energy -48076.244361
H1 -0.00016 0.00001 0.00006
H2 0.00008 0.00014 0.00002
H3 0.00024 -0.00011 0.00058
H4 0.00116 0.00201 0.00287
H5 0.00025 0.00023 -0.00006
H6 -0.00116 0.00038 -0.00151
H7 -0.00006 0.00012 -0.00040
H8 0.00027 0.00003 -0.00008
H9 -0.00076 -0.00221 -0.00258
H10 0.00011 0.00004 0.00022
H11 -0.00025 -0.00007 0.00031
H12 -0.00030 -0.00003 -0.00047
H13 -0.00030 0.00023 0.00011
H14 0.00148 0.00031 0.00020
H15 -0.00009 0.00030 -0.00010
H16 0.00025 -0.00001 0.00007
H17 -0.00004 -0.00012 -0.00021
H18 0.00030 -0.00006 -0.00029
H19 -0.00047 0.00063 -0.00107
H20 -0.00021 -0.00018 -0.00007
H21 0.00039 0.00010 0.00006
H22 -0.04842 -0.00167 0.03083
H23 0.00049 -0.00071 -0.00066
H24 0.00051 0.00093 -0.00113
H25 -0.00016 0.00036 -0.00004
H26 -0.00043 -0.00003 0.00004
H27 0.00183 0.00015 0.00041
H28 0.00004 -0.00031 -0.00026
H29 0.00214 0.00009 0.00150
H30 0.00020 -0.00027 0.00030
H31 0.00007 -0.00009 -0.00076
H32 -0.00021 -0.00009 -0.00008
H33 -0.00026 -0.00021 -0.00012
H34 0.00041 -0.00044 0.00121
H35 -0.00188 -0.00041 -0.00070
H36 -0.00071 0.00016 -0.00016
H37 0.00018 0.00006 0.00024
H38 -0.00016 0.00017 -0.00045
H39 0.00011 -0.00018 -0.00027
H40 -0.00029 0.00008 -0.00108
H41 -0.00237 -0.00016 -0.00161
H42 0.05614 0.00079 -0.01711
Sc1 0.00033 -0.00018 0.00045
Sc2 -0.00043 -0.00027 0.00044
Sc3 0.00051 -0.00108 0.00042
Sc4 -0.00006 -0.00005 0.00085
Sc5 -0.00088 0.00048 -0.00165
Sc6 0.00042 0.00029 0.00000
Sc7 -0.00023 -0.00029 0.00058
Sc8 0.00032 0.00142 0.00047
Sc9 -0.00020 -0.00009 0.00041
Sc10 -0.00740 -0.00025 -0.00797
Sb1 -0.00147 -0.00005 0.00037
Sb2 0.00016 0.00024 -0.00082
Sb3 0.00081 0.00006 -0.00033
Sb4 0.00019 -0.00020 -0.00090

H23 moved by 0.01499 0.00000 -0.00042; energy -48076.243900
H1 0.00090 -0.00015 -0.00025
H2 0.00119 -0.00156 -0.00006
H3 0.00130 0.00159 0.00040
H4 0.00125 0.00212 0.00302
H5 0.00142 -0.00015 0.00045
H6 -0.00085 0.00015 -0.00070
H7 -0.00009 0.00009 -0.00027
H8 0.00037 0.00000 0.00018
H9 -0.00101 -0.00221 -0.00266
H10 -0.00004 0.00004 0.00020
H11 0.00006 -0.00008 0.00079
H12 0.00151 0.00320 0.00212
H13 -0.00043 0.00018 0.00019
H14 0.00062 -0.00015 0.00045
H15 0.01679 0.00015 -0.00069
H16 0.00019 -0.00001 0.00062
H17 0.00011 -0.00014 -0.00016
H18 0.00031 -0.00004 0.00006
H19 -0.00049 0.00061 -0.00117
H20 -0.00011 -0.00016 -0.00004
H21 -0.00012 0.00052 -0.00017
H22 0.00095 0.00013 -0.00020
H23 -0.09388 -0.00009 0.00252
H24 -0.00037 -0.00009 0.00030
H25 -0.00017 0.00036 0.00006
H26 -0.00016 -0.00002 0.00267
H27 0.00183 0.00015 0.00039
H28 0.00003 -0.00030 -0.00020
H29 0.00212 0.00009 0.00148
H30 0.00012 -0.00022 0.00027
H31 -0.00002 -0.00010 -0.00075
H32 0.00137 0.00029 0.00035
H33 0.00173 0.00009 0.00177
H34 0.00045 -0.00047 0.00127
H35 -0.00188 -0.00041 -0.00069
H36 0.00142 -0.00310 0.00242
H37 0.00015 0.00006 0.00091
H38 -0.00020 0.00020 -0.00056
H39 0.00007 -0.00020 -0.00025
H40 0.00035 0.00016 -0.00053
H41 -0.00235 -0.00017 -0.00159
H42 -0.00026 -0.00025 -0.00022
Sc1 0.00067 0.00004 -0.00001
Sc2 -0.00047 -0.00020 0.00018
Sc3 -0.00020 0.00056 0.00028
Sc4 -0.00074 0.00040 -0.00111
Sc5 0.01479 -0.00957 -0.00666
Sc6 0.00057 0.00007 -0.00051
Sc7 -0.00045 -0.00037 0.00025
Sc8 0.03786 -0.00022 0.00628
Sc9 -0.00074 -0.00055 -0.00115
Sc10 0.01501 0.00960 -0.00664
Sb1 -0.00140 -0.00005 0.00042
Sb2 -0.00025 0.00004 -0.00150
Sb3 0.00092 0.00006 -0.00027
Sb4 0.00026 0.00005 -0.00108

H23 moved by -0.01499 0.00000 0.00042; energy -48076.243880
H1 -0.00092 0.00017 0.00007
H2 -0.00089 0.00176 0.00007
H3 -0.00075 -0.00177 0.00047
H4 0.00126 0.00207 0.00302
H5 -0.00136 0.00056 -0.00025
H6 -0.00077 0.00015 -0.00090
H7 0.00001 0.00014 -0.00024
H8 0.00018 0.00006 -0.00021
H9 -0.00099 -0.00220 -0.00263
H10 -0.00009 0.00002 0.00028
H11 -0.00060 -0.00008 -0.00021
H12 -0.00185 -0.00322 -0.00275
H13 -0.00045 0.00018 0.00012
H14 0.00060 -0.00013 0.00056
H15 -0.01646 0.00018 0.00102
H16 0.00031 -0.00001 -0.00031
H17 -0.00022 -0.00014 -0.00010
H18 0.00012 -0.00009 -0.00032
H19 -0.00049 0.00060 -0.00107
H20 -0.00034 -0.00016 0.00007
H21 0.00035 -0.00020 0.00023
H22 -0.00098 -0.00020 0.00019
H23 0.09730 0.00003 -0.00186
H24 0.00099 -0.00011 -0.00052
H25 -0.00029 0.00037 0.00005
H26 -0.00076 -0.00003 -0.00271
H27 0.00180 0.00015 0.00040
H28 0.00011 -0.00030 -0.00016
H29 0.00209 0.00009 0.00150
H30 0.00027 -0.00024 0.00013
H31 -0.00007 -0.00008 -0.00067
H32 -0.00141 -0.00042 -0.00035
H33 -0.00150 0.00006 -0.00147
H34 0.00044 -0.00046 0.00119
H35 -0.00186 -0.00041 -0.00069
H36 -0.00200 0.00334 -0.00249
H37 0.00020 0.00006 -0.00027
H38 -0.00010 0.00015 -0.00053
H39 0.00022 -0.00019 -0.00011
H40 0.00040 0.00017 -0.00048
H41 -0.00232 -0.00017 -0.00160
H42 0.00030 0.00066 0.00029
Sc1 0.00015 0.00004 0.00035
Sc2 -0.00027 -0.00032 -0.00016
Sc3 0.00058 0.00057 0.00006
Sc4 0.00043 -0.00050 0.00205
Sc5 -0.01491 0.00935 0.00644
Sc6 0.00043 0.00008 -0.00009
Sc7 -0.00024 -0.00024 -0.00010
Sc8 -0.04076 -0.00017 -0.00664
Sc9 0.00041 0.00037 0.00201
Sc10 -0.01480 -0.00965 0.00666
Sb1 -0.00142 -0.00005 0.00042
Sb2 0.00028 0.00003 0.00159
Sb3 0.00090 0.00006 -0.00027
Sb4 -0.00024 0.00005 0.00115

H23 moved by 0.00000 0.01500 -0.00002; energy -48076.244072
H1 -0.00042 0.00150 -0.00100
H2 -0.00202 0.00074 -0.00070
H3 0.00249 0.00065 0.00113
H4 0.00125 0.00206 0.00298
H5 0.00021 0.00010 -0.00077
H6 -0.00081 0.00017 -0.00082
H7 0.00002 0.00012 -0.00010
H8 0.00038 0.00005 0.00005
H9 -0.00100 -0.00217 -0.00262
H10 -0.00009 0.00004 0.00019
H11 -0.00028 0.00075 0.00029
H12 0.00262 0.00441 0.00370
H13 -0.00040 0.00018 0.00017
H14 0.00061 -0.00013 0.00049
H15 0.00008 0.00026 0.00014
H16 0.00025 0.00015 0.00016
H17 -0.00006 -0.00012 -0.00013
H18 0.00011 -0.00005 -0.00019
H19 -0.00051 0.00061 -0.00109
H20 -0.00022 -0.00017 0.00001
H21 -0.00147 -0.00009 0.00034
H22 0.00044 0.00140 0.00087
H23 -0.00101 -0.07130 0.00109
H24 0.00027 0.00259 -0.00010
H25 -0.00026 0.00035 0.00002
H26 -0.00045 -0.00027 0.00005
H27 0.00182 0.00015 0.00040
H28 0.00007 -0.00025 -0.00018
H29 0.00211 0.00009 0.00149
H30 0.00019 -0.00023 0.00023
H31 -0.00002 -0.00008 -0.00066
H32 -0.00015 -0.00012 0.00088
H33 0.00011 0.00286 0.00015
H34 0.00047 -0.00047 0.00120
H35 -0.00187 -0.00041 -0.00069
H36 -0.00316 0.00467 -0.00421
H37 0.00018 0.00005 0.00033
H38 -0.00021 0.00018 -0.00070
H39 0.00014 -0.00022 -0.00018
H40 0.00035 0.00016 -0.00049
H41 -0.00234 -0.00017 -0.00159
H42 0.00155 -0.00007 -0.00045
Sc1 0.00041 0.00034 0.00016
Sc2 -0.00029 -0.00029 -0.00019
Sc3 0.00019 0.00030 0.00014
Sc4 0.00060 0.00002 0.00215
Sc5 -0.00772 0.01958 0.00737
Sc6 0.00050 -0.00026 -0.00030
Sc7 -0.00044 -0.00034 0.00027
Sc8 0.00038 0.01004 0.00012
Sc9 -0.00092 -0.00008 -0.00126
Sc10 0.00883 0.02096 -0.00816
Sb1 -0.00142 -0.00006 0.00039
Sb2 0.00002 0.00253 0.00002
Sb3 0.00092 0.00005 -0.00024
Sb4 0.00001 -0.00080 0.00005

H23 moved by 0.00000 -0.01500 0.00002; energy -48076.244074
H1 0.00042 -0.00152 0.00086
H2 0.00227 -0.00061 0.00069
H3 -0.00200 -0.00076 -0.00028
H4 0.00127 0.00213 0.00306
H5 -0.00011 0.00027 0.00097
H6 -0.00080 0.00012 -0.00078
H7 -0.00010 0.00010 -0.00041
H8 0.00017 0.00002 -0.00008
H9 -0.00100 -0.00223 -0.00267
H10 -0.00003 0.00002 0.00028
H11 -0.00028 -0.00091 0.00029
H12 -0.00301 -0.00450 -0.00442
H13 -0.00048 0.00019 0.00014
H14 0.00061 -0.00014 0.00051
H15 0.00009 0.00007 0.00014
H16 0.00025 -0.00017 0.00016
H17 -0.00005 -0.00015 -0.00013
H18 0.00032 -0.00008 -0.00007
H19 -0.00047 0.00060 -0.00115
H20 -0.00022 -0.00015 0.00001
H21 0.00175 0.00040 -0.00028
H22 -0.00046 -0.00142 -0.00085
H23 -0.00095 0.07124 0.00012
H24 0.00029 -0.00280 -0.00010
H25 -0.00020 0.00038 0.00009
H26 -0.00045 0.00022 0.00003
H27 0.00182 0.00015 0.00040
H28 0.00007 -0.00034 -0.00018
H29 0.00210 0.00009 0.00149
H30 0.00020 -0.00024 0.00017
H31 -0.00006 -0.00010 -0.00076
H32 0.00014 0.00003 -0.00088
H33 0.00014 -0.00271 0.00016
H34 0.00043 -0.00045 0.00125
H35 -0.00187 -0.00041 -0.00069
H36 0.00254 -0.00437 0.00405
H37 0.00017 0.00007 0.00033
H38 -0.00009 0.00017 -0.00040
H39 0.00014 -0.00017 -0.00019
H40 0.00040 0.00017 -0.00051
H41 -0.00233 -0.00017 -0.00159
H42 -0.00146 0.00050 0.00051
Sc1 0.00041 -0.00027 0.00019
Sc2 -0.00046 -0.00021 0.00022
Sc3 0.00021 0.00083 0.00017
Sc4 -0.00091 -0.00006 -0.00121
Sc5 0.00850 -0.02091 -0.00814
Sc6 0.00050 0.00041 -0.00029
Sc7 -0.00026 -0.00029 -0.00010
Sc8 0.00050 -0.01043 0.00019
Sc9 0.00058 -0.00016 0.00213
Sc10 -0.00771 -0.01991 0.00764
Sb1 -0.00140 -0.00005 0.00045
Sb2 0.00001 -0.00246 -0.00001
Sb3 0.00089 0.00007 -0.00031
Sb4 0.00001 0.00090 0.00000

H23 moved by -0.00109 -0.00158 0.01488; energy -48076.244364
H1 0.00097 -0.00226 0.00094
H2 -0.00187 0.00169 -0.00118
H3 -0.00225 -0.00183 -0.00089
H4 0.00125 0.00204 0.00304
H5 -0.00064 0.00017 -0.00022
H6 -0.00068 0.00013 -0.00097
H7 -0.00001 0.00006 -0.00020
H8 0.00010 0.00007 0.00016
H9 -0.00100 -0.00217 -0.00272
H10 -0.00018 0.00004 0.00033
H11 -0.00025 -0.00017 -0.00006
H12 0.00091 0.00202 -0.00051
H13 -0.00040 0.00018 0.00008
H14 0.00058 -0.00010 0.00053
H15 -0.00103 0.00018 -0.00127
H16 0.00028 -0.00003 0.00011
H17 -0.00017 -0.00014 0.00005
H18 0.00005 -0.00010 0.00006
H19 -0.00045 0.00060 -0.00105
H20 -0.00029 -0.00016 0.00006
H21 0.00214 -0.00012 0.00007
H22 0.00090 0.00177 0.00074
H23 0.00807 0.00774 -0.03296
H24 0.00073 -0.00040 -0.00090
H25 -0.00022 0.00036 -0.00001
H26 -0.00099 0.00000 -0.00112
H27 0.00178 0.00015 0.00040
H28 0.00011 -0.00030 -0.00009
H29 0.00206 0.00009 0.00151
H30 0.00026 -0.00021 0.00022
H31 -0.00017 -0.00010 -0.00062
H32 -0.00065 -0.00001 -0.00048
H33 -0.00193 -0.00023 -0.00257
H34 0.00041 -0.00045 0.00116
H35 -0.00185 -0.00041 -0.00070
H36 0.00141 -0.00287 0.00061
H37 0.00013 0.00006 0.00015
H38 -0.00011 0.00022 -0.00046
H39 0.00021 -0.00019 -0.00014
H40 0.00035 0.00017 -0.00040
H41 -0.00230 -0.00017 -0.00161
H42 0.00156 0.00044 0.00002
Sc1 0.00043 0.00001 -0.00009
Sc2 -0.00050 0.00009 -0.00038
Sc3 -0.00012 0.00063 0.00258
Sc4 0.00000 -0.00025 0.00071
Sc5 -0.00427 0.00561 0.01280
Sc6 0.00053 0.00010 -0.00056
Sc7 -0.00046 -0.00065 -0.00035
Sc8 0.00499 -0.00127 0.00744
Sc9 0.00015 0.00010 0.00103
Sc10 -0.00585 -0.01007 0.01469
Sb1 -0.00137 -0.00004 0.00049
Sb2 -0.00078 -0.00023 0.00008
Sb3 0.00096 0.00005 -0.00018
Sb4 -0.00051 0.00015 0.00285

H23 moved by 0.00109 0.00158 -0.01488; energy -48076.244342
H1 -0.00095 0.00220 -0.00108
H2 0.00214 -0.00152 0.00115
H3 0.00276 0.00168 0.00171
H4 0.00127 0.00214 0.00300
H5 0.00071 0.00023 0.00042
H6 -0.00093 0.00017 -0.00064
H7 -0.00006 0.00017 -0.00031
H8 0.00046 0.00000 -0.00019
H9 -0.00100 -0.00224 -0.00257
H10 0.00006 0.00002 0.00014
H11 -0.00030 0.00000 0.00063
H12 -0.00127 -0.00209 -0.00012
H13 -0.00048 0.00019 0.00023
H14 0.00064 -0.00017 0.00048
H15 0.00131 0.00015 0.00157
H16 0.00022 0.00001 0.00021
H17 0.00006 -0.00014 -0.00031
H18 0.00038 -0.00003 -0.00032
H19 -0.00053 0.00061 -0.00119
H20 -0.00016 -0.00016 -0.00003
H21 -0.00186 0.00042 0.00001
H22 -0.00093 -0.00178 -0.00073
H23 -0.00830 -0.00814 0.03234
H24 -0.00012 0.00020 0.00068
H25 -0.00025 0.00037 0.00012
H26 0.00009 -0.00005 0.00117
H27 0.00186 0.00015 0.00040
H28 0.00003 -0.00030 -0.00027
H29 0.00215 0.00009 0.00147
H30 0.00013 -0.00025 0.00019
H31 0.00008 -0.00008 -0.00080
H32 0.00062 -0.00011 0.00048
H33 0.00220 0.00039 0.00289
H34 0.00049 -0.00048 0.00130
H35 -0.00190 -0.00042 -0.00069
H36 -0.00202 0.00318 -0.00068
H37 0.00023 0.00006 0.00051
H38 -0.00018 0.00012 -0.00063
H39 0.00007 -0.00020 -0.00022
H40 0.00040 0.00016 -0.00061
H41 -0.00236 -0.00017 -0.00157
H42 -0.00148 -0.00001 0.00007
Sc1 0.00038 0.00006 0.00043
Sc2 -0.00023 -0.00061 0.00039
Sc3 0.00048 0.00050 -0.00224
Sc4 -0.00033 0.00017 0.00019
Sc5 0.00399 -0.00533 -0.01266
Sc6 0.00047 0.00005 -0.00004
Sc7 -0.00023 0.00004 0.00050
Sc8 -0.00420 0.00087 -0.00708
Sc9 -0.00049 -0.00030 -0.00020
Sc10 0.00613 0.00986 -0.01444
Sb1 -0.00145 -0.00006 0.00035
Sb2 0.00083 0.00030 0.00001
Sb3 0.00086 0.00008 -0.00036
Sb4 0.00057 -0.00005 -0.00288

H24 moved by 0.01499 0.00000 -0.00042; energy -48076.243900
H1 0.00101 0.00020 -0.00025
H2 0.00115 0.00168 -0.00014
H3 0.00124 -0.00169 0.00034
H4 0.00115 0.00197 0.00308
H5 0.00140 0.00055 0.00043
H6 -0.00080 0.00015 -0.00079
H7 -0.00009 0.00014 -0.00027
H8 0.00037 0.00006 0.00018
H9 -0.00089 -0.00211 -0.00274
H10 -0.00004 0.00002 0.00020
H11 0.00002 -0.00008 0.00294
H12 0.00153 -0.00333 0.00216
H13 -0.00042 0.00019 0.00019
H14 0.00060 -0.00013 0.00050
H15 0.00175 0.00015 0.00175
H16 0.00023 -0.00001 0.00074
H17 0.00006 -0.00014 -0.00018
H18 0.00031 -0.00009 0.00006
H19 -0.00049 0.00063 -0.00117
H20 -0.00006 -0.00016 -0.00002
H21 -0.00016 -0.00026 -0.00023
H22 0.00101 -0.00018 -0.00018
H23 -0.00046 -0.00004 0.00027
H24 -0.09393 -0.00010 0.00252
H25 -0.00018 0.00035 0.00003
H26 -0.00011 -0.00003 0.00051
H27 0.00184 0.00015 0.00039
H28 0.00000 -0.00030 -0.00025
H29 0.00212 0.00010 0.00148
H30 0.00016 -0.00021 0.00024
H31 -0.00002 -0.00008 -0.00075
H32 0.00135 -0.00041 0.00034
H33 0.01669 0.00007 -0.00055
H34 0.00044 -0.00049 0.00127
H35 -0.00189 -0.00041 -0.00069
H36 0.00145 0.00346 0.00244
H37 0.00012 0.00006 0.00079
H38 -0.00020 0.00015 -0.00056
H39 0.00010 -0.00019 -0.00020
H40 0.00035 0.00016 -0.00053
H41 -0.00235 -0.00017 -0.00158
H42 -0.00027 0.00065 -0.00021
Sc1 0.00048 0.00004 -0.00003
Sc2 -0.00047 -0.00032 0.00019
Sc3 0.03797 0.00063 0.00637
Sc4 -0.00075 -0.00047 -0.00111
Sc5 0.01481 0.01008 -0.00664
Sc6 0.00077 0.00008 -0.00048
Sc7 -0.00045 -0.00024 0.00025
Sc8 -0.00016 -0.00020 0.00028
Sc9 -0.00076 0.00032 -0.00115
Sc10 0.01499 -0.01028 -0.00657
Sb1 -0.00140 -0.00005 0.00043
Sb2 0.00027 0.00003 -0.00108
Sb3 0.00092 0.00006 -0.00027
Sb4 -0.00026 0.00005 -0.00153

H24 moved by -0.01499 0.00000 0.00042; energy -48076.243878
H1 -0.00103 -0.00021 0.00008
H2 -0.00085 -0.00156 0.00015
H3 -0.00069 0.00159 0.00052
H4 0.00137 0.00221 0.00296
H5 -0.00134 -0.00017 -0.00023
H6 -0.00081 0.00015 -0.00081
H7 0.00001 0.00008 -0.00024
H8 0.00018 0.00000 -0.00021
H9 -0.00111 -0.00230 -0.00255
H10 -0.00009 0.00004 0.00028
H11 -0.00059 -0.00008 -0.00245
H12 -0.00188 0.00315 -0.00279
H13 -0.00046 0.00018 0.00012
H14 0.00061 -0.00014 0.00050
H15 -0.00145 0.00018 -0.00146
H16 0.00027 -0.00001 -0.00044
H17 -0.00017 -0.00014 -0.00007
H18 0.00011 -0.00004 -0.00033
H19 -0.00049 0.00058 -0.00106
H20 -0.00039 -0.00016 0.00004
H21 0.00039 0.00057 0.00029
H22 -0.00105 0.00015 0.00017
H23 0.00090 -0.00002 -0.00054
H24 0.09755 -0.00010 -0.00184
H25 -0.00028 0.00038 0.00008
H26 -0.00078 -0.00003 -0.00048
H27 0.00180 0.00015 0.00041
H28 0.00015 -0.00030 -0.00011
H29 0.00209 0.00009 0.00150
H30 0.00023 -0.00025 0.00016
H31 -0.00007 -0.00010 -0.00067
H32 -0.00140 0.00031 -0.00034
H33 -0.01644 0.00008 0.00089
H34 0.00045 -0.00044 0.00118
H35 -0.00186 -0.00041 -0.00070
H36 -0.00202 -0.00306 -0.00251
H37 0.00024 0.00006 -0.00014
H38 -0.00009 0.00020 -0.00053
H39 0.00018 -0.00020 -0.00016
H40 0.00041 0.00017 -0.00048
H41 -0.00232 -0.00016 -0.00160
H42 0.00031 -0.00022 0.00028
Sc1 0.00034 0.00004 0.00038
Sc2 -0.00026 -0.00020 -0.00017
Sc3 -0.04101 0.00049 -0.00662
Sc4 0.00044 0.00043 0.00205
Sc5 -0.01493 -0.00917 0.00641
Sc6 0.00024 0.00007 -0.00012
Sc7 -0.00024 -0.00037 -0.00010
Sc8 0.00066 -0.00019 -0.00004
Sc9 0.00043 -0.00057 0.00202
Sc10 -0.01478 0.00909 0.00659
Sb1 -0.00142 -0.00005 0.00042
Sb2 -0.00023 0.00004 0.00119
Sb3 0.00090 0.00006 -0.00027
Sb4 0.00027 0.00005 0.00158

H24 moved by 0.00000 0.01500 -0.00002; energy -48076.244069
H1 0.00056 0.00149 0.00089
H2 0.00218 0.00073 0.00062
H3 -0.00193 0.00057 -0.00023
H4 0.00125 0.00217 0.00309
H5 -0.00012 0.00013 0.00096
H6 -0.00081 0.00015 -0.00081
H7 -0.00010 0.00012 -0.00041
H8 0.00017 0.00004 -0.00008
H9 -0.00099 -0.00220 -0.00267
H10 -0.00003 0.00004 0.00028
H11 -0.00027 -0.00033 0.00031
H12 -0.00301 0.00443 -0.00449
H13 -0.00047 0.00019 0.00013
H14 0.00062 -0.00013 0.00051
H15 0.00017 0.00295 0.00014
H16 0.00025 -0.00002 0.00016
H17 -0.00005 -0.00015 -0.00013
H18 0.00032 -0.00005 -0.00007
H19 -0.00047 0.00060 -0.00115
H20 -0.00022 -0.00014 0.00001
H21 0.00165 -0.00007 -0.00045
H22 -0.00051 0.00144 -0.00091
H23 0.00020 0.00267 -0.00013
H24 -0.00088 -0.07181 0.00059
H25 -0.00020 0.00038 0.00009
H26 -0.00045 0.00082 0.00003
H27 0.00182 0.00015 0.00040
H28 0.00007 -0.00033 -0.00018
H29 0.00210 0.00009 0.00149
H30 0.00019 -0.00023 0.00018
H31 -0.00007 -0.00008 -0.00076
H32 0.00016 -0.00015 -0.00087
H33 0.00007 0.00019 0.00013
H34 0.00043 -0.00046 0.00125
H35 -0.00187 -0.00041 -0.00069
H36 0.00254 0.00474 0.00409
H37 0.00018 0.00022 0.00033
H38 -0.00009 0.00018 -0.00040
H39 0.00014 -0.00015 -0.00019
H40 0.00040 0.00017 -0.00051
H41 -0.00233 -0.00017 -0.00159
H42 -0.00155 -0.00006 0.00045
Sc1 0.00041 -0.00030 0.00018
Sc2 -0.00046 -0.00030 0.00022
Sc3 0.00041 0.01065 0.00023
Sc4 -0.00093 -0.00001 -0.00121
Sc5 0.00860 0.02154 -0.00815
Sc6 0.00050 0.00038 -0.00029
Sc7 -0.00027 -0.00033 -0.00010
Sc8 0.00028 -0.00045 0.00012
Sc9 0.00059 -0.00004 0.00211
Sc10 -0.00767 0.01938 0.00753
Sb1 -0.00140 -0.00006 0.00045
Sb2 0.00001 -0.00082 0.00003
Sb3 0.00090 0.00005 -0.00031
Sb4 0.00000 0.00254 -0.00003

H24 moved by 0.00000 -0.01500 0.00002; energy -48076.244070
H1 -0.00055 -0.00146 -0.00104
H2 -0.00194 -0.00053 -0.00063
H3 0.00242 -0.00074 0.00108
H4 0.00127 0.00201 0.00295
H5 0.00022 0.00029 -0.00076
H6 -0.00081 0.00014 -0.00079
H7 0.00002 0.00011 -0.00010
H8 0.00038 0.00002 0.00005
H9 -0.00101 -0.00220 -0.00263
H10 -0.00009 0.00002 0.00019
H11 -0.00027 0.00017 0.00031
H12 0.00261 -0.00454 0.00377
H13 -0.00040 0.00018 0.00017
H14 0.00060 -0.00015 0.00050
H15 0.00016 -0.00262 0.00016
H16 0.00025 0.00000 0.00016
H17 -0.00005 -0.00013 -0.00013
H18 0.00011 -0.00008 -0.00019
H19 -0.00051 0.00061 -0.00108
H20 -0.00022 -0.00017 0.00001
H21 -0.00137 0.00039 0.00051
H22 0.00049 -0.00152 0.00093
H23 0.00018 -0.00273 -0.00011
H24 -0.00091 0.07160 0.00067
H25 -0.00026 0.00035 0.00002
H26 -0.00046 -0.00087 0.00002
H27 0.00182 0.00015 0.00040
H28 0.00007 -0.00027 -0.00018
H29 0.00211 0.00009 0.00149
H30 0.00020 -0.00023 0.00022
H31 -0.00002 -0.00010 -0.00066
H32 -0.00017 0.00001 0.00087
H33 0.00002 -0.00005 0.00015
H34 0.00046 -0.00047 0.00120
H35 -0.00187 -0.00041 -0.00069
H36 -0.00316 -0.00442 -0.00425
H37 0.00018 -0.00010 0.00033
H38 -0.00021 0.00017 -0.00070
H39 0.00014 -0.00024 -0.00018
H40 0.00035 0.00016 -0.00050
H41 -0.00234 -0.00017 -0.00159
H42 0.00164 0.00047 -0.00039
Sc1 0.00041 0.00037 0.00016
Sc2 -0.00029 -0.00023 -0.00018
Sc3 0.00035 -0.00953 0.00018
Sc4 0.00061 -0.00009 0.00215
Sc5 -0.00782 -0.01951 0.00737
Sc6 0.00050 -0.00023 -0.00030
Sc7 -0.00043 -0.00027 0.00027
Sc8 0.00024 0.00006 0.00009
Sc9 -0.00092 -0.00014 -0.00125
Sc10 0.00879 -0.02169 -0.00804
Sb1 -0.00142 -0.00004 0.00038
Sb2 0.00001 0.00088 0.00006
Sb3 0.00092 0.00007 -0.00024
Sb4 0.00001 -0.00244 0.00001

H24 moved by -0.00109 -0.00158 0.01488; energy -48076.244362
H1 0.00099 0.00195 0.00079
H2 -0.00217 -0.00156 -0.00122
H3 -0.00164 0.00145 -0.00065
H4 0.00145 0.00225 0.00295
H5 -0.00059 0.00025 -0.00039
H6 -0.00079 0.00014 -0.00073
H7 0.00000 0.00016 -0.00017
H8 0.00012 -0.00001 0.00018
H9 -0.00120 -0.00233 -0.00262
H10 -0.00019 0.00002 0.00033
H11 -0.00081 -0.00006 -0.00084
H12 0.00148 -0.00304 0.00034
H13 -0.00041 0.00016 0.00008
H14 0.00057 -0.00014 0.00044
H15 -0.00187 -0.00010 -0.00257
H16 0.00020 -0.00001 -0.00002
H17 -0.00012 -0.00014 -0.00008
H18 0.00003 -0.00003 0.00005
H19 -0.00045 0.00056 -0.00104
H20 -0.00034 -0.00016 0.00020
H21 0.00170 0.00042 0.00008
H22 0.00108 -0.00226 0.00100
H23 0.00064 -0.00031 -0.00092
H24 0.00814 0.00718 -0.03324
H25 -0.00021 0.00039 -0.00001
H26 -0.00043 -0.00012 -0.00031
H27 0.00177 0.00015 0.00041
H28 0.00014 -0.00030 -0.00013
H29 0.00206 0.00009 0.00151
H30 0.00021 -0.00025 0.00027
H31 -0.00016 -0.00008 -0.00061
H32 -0.00068 -0.00010 -0.00028
H33 -0.00119 0.00004 -0.00117
H34 0.00043 -0.00040 0.00114
H35 -0.00184 -0.00041 -0.00070
H36 0.00078 0.00219 -0.00032
H37 0.00021 0.00004 0.00028
H38 -0.00012 0.00012 -0.00049
H39 0.00018 -0.00020 -0.00009
H40 0.00035 0.00018 -0.00040
H41 -0.00230 -0.00016 -0.00162
H42 0.00203 -0.00002 -0.00001
Sc1 0.00043 0.00008 -0.00010
Sc2 -0.00048 -0.00060 -0.00043
Sc3 0.00477 -0.00049 0.00725
Sc4 0.00018 0.00016 0.00106
Sc5 -0.00600 -0.00951 0.01448
Sc6 0.00052 0.00003 -0.00058
Sc7 -0.00047 0.00004 -0.00033
Sc8 -0.00003 -0.00018 0.00245
Sc9 0.00000 -0.00031 0.00066
Sc10 -0.00425 0.00527 0.01300
Sb1 -0.00137 -0.00006 0.00048
Sb2 -0.00051 0.00012 0.00290
Sb3 0.00096 0.00006 -0.00018
Sb4 -0.00078 -0.00022 0.00008

H24 moved by 0.00109 0.00158 -0.01488; energy -48076.244340
H1 -0.00099 -0.00190 -0.00094
H2 0.00243 0.00172 0.00119
H3 0.00217 -0.00159 0.00148
H4 0.00107 0.00193 0.00310
H5 0.00066 0.00014 0.00059
H6 -0.00082 0.00015 -0.00088
H7 -0.00008 0.00006 -0.00035
H8 0.00044 0.00007 -0.00021
H9 -0.00080 -0.00208 -0.00267
H10 0.00006 0.00004 0.00015
H11 0.00026 -0.00011 0.00143
H12 -0.00186 0.00294 -0.00098
H13 -0.00047 0.00020 0.00022
H14 0.00064 -0.00013 0.00057
H15 0.00222 0.00044 0.00287
H16 0.00030 -0.00001 0.00034
H17 0.00001 -0.00014 -0.00017
H18 0.00040 -0.00010 -0.00031
H19 -0.00053 0.00065 -0.00120
H20 -0.00011 -0.00016 -0.00017
H21 -0.00144 -0.00010 0.00000
H22 -0.00107 0.00214 -0.00098
H23 -0.00022 0.00026 0.00066
H24 -0.00819 -0.00775 0.03265
H25 -0.00026 0.00034 0.00012
H26 -0.00047 0.00007 0.00035
H27 0.00186 0.00015 0.00039
H28 0.00000 -0.00030 -0.00022
H29 0.00215 0.00010 0.00147
H30 0.00018 -0.00021 0.00013
H31 0.00007 -0.00009 -0.00081
H32 0.00065 -0.00002 0.00028
H33 0.00139 0.00011 0.00148
H34 0.00047 -0.00052 0.00131
H35 -0.00191 -0.00042 -0.00068
H36 -0.00138 -0.00185 0.00024
H37 0.00015 0.00008 0.00038
H38 -0.00017 0.00023 -0.00060
H39 0.00010 -0.00019 -0.00028
H40 0.00040 0.00015 -0.00061
H41 -0.00236 -0.00017 -0.00157
H42 -0.00195 0.00043 0.00010
Sc1 0.00038 -0.00001 0.00044
Sc2 -0.00025 0.00009 0.00045
Sc3 -0.00410 0.00160 -0.00679
Sc4 -0.00050 -0.00022 -0.00016
Sc5 0.00594 0.01028 -0.01448
Sc6 0.00048 0.00012 -0.00003
Sc7 -0.00022 -0.00066 0.00048
Sc8 0.00051 -0.00020 -0.00220
Sc9 -0.00034 0.00009 0.00017
Sc10 0.00431 -0.00596 -0.01260
Sb1 -0.00145 -0.00005 0.00036
Sb2 0.00058 -0.00005 -0.00289
Sb3 0.00086 0.00006 -0.00037
Sb4 0.00082 0.00032 -0.00003

H25 moved by 0.01499 0.00000 -0.00042; energy -48076.243866
H1 -0.00005 -0.00014 -0.00035
H2 0.00009 0.00009 -0.00002
H3 0.00009 -0.00036 -0.00040
H4 0.00131 0.00207 0.00307
H5 0.00001 0.00018 0.00011
H6 0.00015 0.00032 -0.00074
H7 -0.00003 0.00011 -0.00025
H8 0.00027 0.00003 -0.00002
H9 -0.00103 -0.00222 -0.00276
H10 -0.00006 0.00003 0.00022
H11 -0.00028 -0.00009 0.00026
H12 -0.00015 -0.00006 -0.00039
H13 -0.00029 -0.00030 0.00002
H14 0.00065 -0.00003 0.00037
H15 0.00021 0.00017 0.00025
H16 0.00025 -0.00001 0.00015
H17 -0.00006 -0.00015 -0.00012
H18 0.00021 -0.00006 -0.00011
H19 0.00014 0.00125 -0.00147
H20 -0.00024 -0.00015 0.00002
H21 0.00015 0.00035 0.00049
H22 -0.00012 0.00005 -0.00007
H23 0.00027 -0.00006 -0.00011
H24 0.00035 -0.00007 -0.00007
H25 -0.09223 0.09679 0.18681
H26 -0.00046 -0.00002 0.00001
H27 0.00182 0.00022 0.00032
H28 0.00007 -0.00030 -0.00020
H29 0.00212 0.00003 0.00145
H30 0.08965 -0.09701 -0.18511
H31 -0.00003 -0.00009 -0.00074
H32 -0.00004 -0.00005 -0.00005
H33 0.00011 0.00006 0.00015
H34 0.00107 -0.00021 0.00095
H35 -0.00186 -0.00054 -0.00052
H36 -0.00025 0.00016 -0.00006
H37 0.00018 0.00006 0.00032
H38 -0.00013 0.00017 -0.00055
H39 0.00014 -0.00019 -0.00020
H40 0.00038 0.00002 -0.00060
H41 -0.00235 -0.00009 -0.00153
H42 0.00005 0.00019 0.00006
Sc1 0.00037 0.00001 0.00020
Sc2 -0.00031 -0.00026 0.00002
Sc3 0.00021 0.00085 0.00027
Sc4 -0.00015 -0.00004 0.00046
Sc5 -0.00014 0.00016 -0.00022
Sc6 0.00047 0.00010 -0.00027
Sc7 -0.00033 -0.00031 0.00010
Sc8 0.00048 -0.00046 0.00000
Sc9 -0.00015 -0.00010 0.00047
Sc10 -0.00004 -0.00025 0.00006
Sb1 -0.00141 -0.00003 0.00067
Sb2 0.00002 0.00003 0.00005
Sb3 0.00091 0.00004 -0.00020
Sb4 0.00001 0.00005 0.00002

H25 moved by -0.01499 0.00000 0.00042; energy -48076.243836
H1 0.00002 0.00015 0.00018
H2 0.00019 0.00008 0.00000
H3 0.00043 0.00022 0.00126
H4 0.00120 0.00211 0.00297
H5 0.00006 0.00022 0.00009
H6 -0.00174 -0.00002 -0.00087
H7 -0.00004 0.00011 -0.00027
H8 0.00028 0.00003 -0.00001
H9 -0.00097 -0.00219 -0.00253
H10 -0.00007 0.00003 0.00026
H11 -0.00027 -0.00008 0.00031
H12 -0.00023 -0.00004 -0.00028
H13 -0.00059 0.00068 0.00029
H14 0.00057 -0.00023 0.00065
H15 0.00010 0.00016 0.00004
H16 0.00025 -0.00001 0.00016
H17 -0.00004 -0.00013 -0.00013
H18 0.00022 -0.00007 -0.00015
H19 -0.00115 -0.00006 -0.00076
H20 -0.00021 -0.00017 0.00000
H21 0.00010 -0.00005 -0.00043
H22 0.00008 -0.00010 0.00007
H23 0.00015 0.00000 -0.00015
H24 0.00025 -0.00013 -0.00014
H25 0.09910 -0.09414 -0.18325
H26 -0.00044 -0.00004 0.00003
H27 0.00182 0.00008 0.00048
H28 0.00007 -0.00030 -0.00016
H29 0.00209 0.00015 0.00153
H30 -0.09657 0.09464 0.18204
H31 -0.00007 -0.00009 -0.00068
H32 0.00000 -0.00007 0.00005
H33 0.00013 0.00009 0.00015
H34 -0.00019 -0.00073 0.00152
H35 -0.00190 -0.00028 -0.00087
H36 -0.00036 0.00015 -0.00005
H37 0.00018 0.00006 0.00034
H38 -0.00016 0.00017 -0.00054
H39 0.00014 -0.00020 -0.00017
H40 0.00036 0.00031 -0.00041
H41 -0.00232 -0.00025 -0.00165
H42 0.00002 0.00023 0.00001
Sc1 0.00044 0.00006 0.00014
Sc2 -0.00042 -0.00026 0.00001
Sc3 0.00018 0.00027 0.00004
Sc4 -0.00016 -0.00003 0.00046
Sc5 -0.00018 0.00019 0.00022
Sc6 0.00053 0.00005 -0.00032
Sc7 -0.00036 -0.00031 0.00005
Sc8 0.00004 0.00007 0.00023
Sc9 -0.00018 -0.00011 0.00039
Sc10 0.00006 -0.00037 0.00019
Sb1 -0.00141 -0.00007 0.00017
Sb2 0.00002 0.00003 0.00002
Sb3 0.00091 0.00009 -0.00035
Sb4 0.00002 0.00005 0.00001

H25 moved by 0.00000 0.01500 -0.00002; energy -48076.243874
H1 0.00003 0.00018 -0.00007
H2 0.00019 0.00052 -0.00030
H3 0.00009 -0.00047 0.00120
H4 0.00108 0.00198 0.00287
H5 0.00004 0.00022 0.00005
H6 -0.00059 0.00020 -0.00078
H7 -0.00004 0.00011 -0.00026
H8 0.00028 0.00003 -0.00002
H9 -0.00096 -0.00202 -0.00241
H10 -0.00007 0.00002 0.00024
H11 -0.00028 -0.00007 0.00030
H12 -0.00019 -0.00006 -0.00029
H13 -0.00068 0.00080 0.00053
H14 0.00097 -0.00008 0.00052
H15 0.00009 0.00016 0.00004
H16 0.00025 -0.00001 0.00015
H17 -0.00005 -0.00014 -0.00014
H18 0.00021 -0.00007 -0.00014
H19 -0.00012 0.00077 -0.00125
H20 -0.00023 -0.00016 0.00001
H21 0.00004 0.00012 0.00000
H22 0.00007 -0.00011 0.00000
H23 0.00020 -0.00004 -0.00013
H24 0.00029 -0.00009 -0.00008
H25 0.08912 -0.09951 -0.17946
H26 -0.00045 -0.00004 -0.00003
H27 0.00188 0.00010 0.00045
H28 0.00007 -0.00030 -0.00018
H29 0.00212 0.00007 0.00145
H30 -0.08933 0.09752 0.17839
H31 -0.00004 -0.00007 -0.00073
H32 -0.00002 -0.00008 0.00002
H33 0.00014 0.00008 0.00017
H34 0.00061 -0.00043 0.00109
H35 -0.00201 -0.00028 -0.00086
H36 -0.00031 0.00016 -0.00010
H37 0.00018 0.00006 0.00032
H38 -0.00015 0.00018 -0.00055
H39 0.00014 -0.00020 -0.00019
H40 0.00020 0.00123 -0.00043
H41 -0.00236 -0.00018 -0.00159
H42 0.00002 0.00019 0.00010
Sc1 0.00041 0.00006 0.00020
Sc2 -0.00038 -0.00024 0.00002
Sc3 0.00019 0.00020 -0.00009
Sc4 -0.00016 -0.00004 0.00049
Sc5 -0.00014 0.00023 0.00002
Sc6 0.00050 0.00006 -0.00033
Sc7 -0.00035 -0.00032 0.00008
Sc8 0.00005 0.00009 0.00127
Sc9 -0.00017 -0.00010 0.00043
Sc10 0.00005 -0.00038 0.00013
Sb1 -0.00137 -0.00011 0.00029
Sb2 0.00003 0.00004 0.00001
Sb3 0.00092 0.00013 -0.00029
Sb4 0.00001 0.00005 0.00002

H25 moved by 0.00000 -0.01500 0.00002; energy -48076.243901
H1 -0.00005 -0.00017 -0.00010
H2 0.00009 -0.00035 0.00029
H3 0.00044 0.00032 -0.00036
H4 0.00143 0.00219 0.00317
H5 0.00003 0.00018 0.00015
H6 -0.00103 0.00010 -0.00082
H7 -0.00004 0.00012 -0.00026
H8 0.00027 0.00003 -0.00002
H9 -0.00104 -0.00239 -0.00288
H10 -0.00006 0.00004 0.00024
H11 -0.00028 -0.00010 0.00027
H12 -0.00020 -0.00004 -0.00038
H13 -0.00022 -0.00041 -0.00020
H14 0.00026 -0.00019 0.00049
H15 0.00023 0.00017 0.00025
H16 0.00025 -0.00001 0.00016
H17 -0.00006 -0.00014 -0.00012
H18 0.00022 -0.00006 -0.00012
H19 -0.00086 0.00044 -0.00098
H20 -0.00022 -0.00015 0.00001
H21 0.00022 0.00019 0.00006
H22 -0.00012 0.00006 -0.00001
H23 0.00022 -0.00001 -0.00012
H24 0.00031 -0.00012 -0.00013
H25 -0.09116 0.09287 0.18274
H26 -0.00045 -0.00002 0.00006
H27 0.00175 0.00020 0.00035
H28 0.00007 -0.00030 -0.00018
H29 0.00209 0.00011 0.00153
H30 0.09131 -0.09067 -0.18120
H31 -0.00005 -0.00010 -0.00068
H32 -0.00002 -0.00004 -0.00001
H33 0.00010 0.00007 0.00013
H34 0.00028 -0.00050 0.00138
H35 -0.00173 -0.00054 -0.00052
H36 -0.00030 0.00015 -0.00001
H37 0.00018 0.00006 0.00034
H38 -0.00014 0.00017 -0.00054
H39 0.00014 -0.00019 -0.00018
H40 0.00055 -0.00085 -0.00059
H41 -0.00231 -0.00016 -0.00160
H42 0.00005 0.00023 -0.00003
Sc1 0.00041 0.00001 0.00014
Sc2 -0.00036 -0.00027 0.00000
Sc3 0.00020 0.00092 0.00040
Sc4 -0.00015 -0.00003 0.00044
Sc5 -0.00017 0.00012 -0.00002
Sc6 0.00050 0.00009 -0.00027
Sc7 -0.00035 -0.00030 0.00008
Sc8 0.00046 -0.00048 -0.00103
Sc9 -0.00016 -0.00012 0.00043
Sc10 -0.00002 -0.00024 0.00012
Sb1 -0.00145 0.00001 0.00054
Sb2 0.00002 0.00003 0.00006
Sb3 0.00091 0.00000 -0.00026
Sb4 0.00001 0.00006 0.00002

H25 moved by -0.00109 -0.00158 0.01488; energy -48076.242142
H1 0.00023 0.00012 0.00024
H2 0.00011 -0.00006 -0.00021
H3 -0.00025 0.00090 0.00240
H4 0.00134 0.00188 0.00305
H5 0.00010 0.00019 0.00011
H6 -0.00118 0.00003 -0.00061
H7 -0.00002 0.00012 -0.00026
H8 0.00030 0.00003 0.00001
H9 -0.00105 -0.00211 -0.00273
H10 -0.00008 0.00004 0.00027
H11 -0.00027 -0.00006 0.00033
H12 -0.00025 -0.00004 -0.00017
H13 -0.00060 0.00096 0.00019
H14 0.00132 0.00003 0.00035
H15 0.00020 0.00016 0.00007
H16 0.00024 -0.00001 0.00019
H17 -0.00005 -0.00012 -0.00013
H18 0.00021 -0.00006 -0.00014
H19 -0.00098 0.00023 -0.00062
H20 -0.00021 -0.00018 0.00000
H21 -0.00015 0.00012 -0.00005
H22 -0.00002 -0.00011 0.00009
H23 0.00021 -0.00006 -0.00020
H24 0.00027 -0.00007 -0.00018
H25 0.16317 -0.16698 -0.33469
H26 -0.00044 -0.00007 0.00007
H27 0.00189 0.00014 0.00060
H28 0.00008 -0.00028 -0.00016
H29 0.00213 0.00005 0.00153
H30 -0.16180 0.16655 0.33172
H31 -0.00001 -0.00009 -0.00088
H32 0.00002 -0.00005 0.00014
H33 0.00014 0.00010 0.00007
H34 -0.00043 -0.00092 0.00134
H35 -0.00168 -0.00056 -0.00056
H36 -0.00039 0.00016 -0.00007
H37 0.00017 0.00006 0.00037
H38 -0.00017 0.00017 -0.00054
H39 0.00014 -0.00021 -0.00017
H40 0.00026 0.00023 -0.00029
H41 -0.00241 -0.00019 -0.00173
H42 0.00007 0.00021 0.00002
Sc1 0.00044 0.00014 0.00012
Sc2 -0.00045 -0.00028 0.00004
Sc3 0.00016 -0.00012 0.00026
Sc4 -0.00017 -0.00003 0.00042
Sc5 -0.00017 0.00019 0.00034
Sc6 0.00053 -0.00003 -0.00033
Sc7 -0.00032 -0.00029 0.00001
Sc8 0.00024 0.00048 0.00000
Sc9 -0.00019 -0.00012 0.00031
Sc10 0.00001 -0.00032 0.00049
Sb1 -0.00124 -0.00007 0.00013
Sb2 0.00002 0.00004 0.00002
Sb3 0.00095 0.00008 -0.00036
Sb4 0.00002 0.00005 -0.00002

H25 moved by 0.00109 0.00158 -0.01488; energy -48076.242062
H1 -0.00026 -0.00012 -0.00040
H2 0.00017 0.00022 0.00020
H3 0.00078 -0.00104 -0.00155
H4 0.00117 0.00230 0.00299
H5 -0.00003 0.00021 0.00009
H6 -0.00045 0.00026 -0.00098
H7 -0.00006 0.00011 -0.00026
H8 0.00025 0.00003 -0.00004
H9 -0.00095 -0.00230 -0.00256
H10 -0.00005 0.00003 0.00021
H11 -0.00029 -0.00011 0.00025
H12 -0.00014 -0.00006 -0.00050
H13 -0.00028 -0.00058 0.00011
H14 -0.00009 -0.00030 0.00066
H15 0.00012 0.00017 0.00023
H16 0.00026 -0.00001 0.00012
H17 -0.00006 -0.00016 -0.00012
H18 0.00023 -0.00007 -0.00012
H19 -0.00001 0.00098 -0.00160
H20 -0.00024 -0.00014 0.00002
H21 0.00040 0.00019 0.00011
H22 -0.00003 0.00006 -0.00009
H23 0.00021 0.00001 -0.00006
H24 0.00033 -0.00014 -0.00004
H25 -0.17914 0.18686 0.35146
H26 -0.00046 0.00001 -0.00003
H27 0.00175 0.00016 0.00020
H28 0.00007 -0.00032 -0.00020
H29 0.00208 0.00013 0.00145
H30 0.17771 -0.18612 -0.34801
H31 -0.00009 -0.00008 -0.00054
H32 -0.00006 -0.00007 -0.00013
H33 0.00009 0.00005 0.00022
H34 0.00130 -0.00002 0.00112
H35 -0.00206 -0.00026 -0.00081
H36 -0.00023 0.00015 -0.00004
H37 0.00018 0.00006 0.00029
H38 -0.00013 0.00018 -0.00055
H39 0.00014 -0.00018 -0.00020
H40 0.00049 0.00010 -0.00071
H41 -0.00226 -0.00015 -0.00145
H42 0.00001 0.00021 0.00005
Sc1 0.00038 -0.00006 0.00022
Sc2 -0.00029 -0.00024 -0.00001
Sc3 0.00023 0.00124 0.00006
Sc4 -0.00014 -0.00004 0.00051
Sc5 -0.00014 0.00015 -0.00034
Sc6 0.00047 0.00018 -0.00027
Sc7 -0.00037 -0.00032 0.00014
Sc8 0.00027 -0.00087 0.00023
Sc9 -0.00014 -0.00010 0.00054
Sc10 0.00001 -0.00030 -0.00024
Sb1 -0.00157 -0.00003 0.00070
Sb2 0.00002 0.00003 0.00005
Sb3 0.00087 0.00005 -0.00018
Sb4 0.00001 0.00006 0.00005

H26 moved by 0.01499 0.00000 -0.00042; energy -48076.244433
H1 -0.00004 -0.00001 -0.00011
H2 0.00018 0.00006 0.00019
H3 0.00030 -0.00004 0.00062
H4 0.00126 0.00209 0.00302
H5 0.00086 -0.00246 -0.00156
H6 -0.00081 0.00015 -0.00080
H7 0.00004 0.00006 -0.00016
H8 0.00038 -0.00009 0.00002
H9 -0.00100 -0.00221 -0.00263
H10 -0.00012 0.00003 0.00030
H11 -0.00081 -0.00009 -0.00003
H12 0.00084 -0.00422 0.00308
H13 -0.00044 0.00018 0.00015
H14 0.00061 -0.00014 0.00051
H15 0.00019 0.00017 0.00036
H16 -0.00118 -0.00002 0.00173
H17 -0.00005 -0.00014 -0.00015
H18 0.00032 0.00006 -0.00009
H19 -0.00049 0.00060 -0.00111
H20 -0.00021 -0.00016 -0.00004
H21 0.00013 0.00017 0.00007
H22 -0.00006 -0.00002 -0.00003
H23 0.00041 -0.00003 -0.00063
H24 0.00062 -0.00010 -0.00006
H25 -0.00024 0.00036 0.00006
H26 -0.02389 0.00008 -0.00727
H27 0.00181 0.00015 0.00040
H28 0.00014 -0.00030 -0.00010
H29 0.00210 0.00009 0.00149
H30 0.00020 -0.00023 0.00019
H31 -0.00010 -0.00008 -0.00065
H32 0.00080 0.00259 -0.00166
H33 0.00015 0.00007 0.00004
H34 0.00045 -0.00046 0.00122
H35 -0.00187 -0.00041 -0.00069
H36 0.00073 0.00429 0.00337
H37 -0.00088 0.00006 -0.00209
H38 -0.00007 0.00022 -0.00045
H39 0.00007 -0.00020 -0.00014
H40 0.00038 0.00016 -0.00050
H41 -0.00233 -0.00017 -0.00159
H42 0.00004 0.00019 0.00008
Sc1 0.00044 0.00004 -0.00063
Sc2 0.00004 -0.00035 -0.00018
Sc3 0.00208 0.00058 0.00007
Sc4 0.00424 -0.00792 0.00375
Sc5 0.00069 0.00018 0.00053
Sc6 0.00007 0.00007 -0.00055
Sc7 0.00006 -0.00022 -0.00011
Sc8 0.00004 -0.00021 -0.00342
Sc9 0.00421 0.00773 0.00368
Sc10 0.00086 -0.00032 0.00064
Sb1 -0.00136 0.00004 0.00042
Sb2 0.00012 0.00003 0.00041
Sb3 0.00096 -0.00003 -0.00027
Sb4 0.00913 0.00004 0.00148

H26 moved by -0.01499 0.00000 0.00042; energy -48076.244436
H1 0.00001 0.00001 -0.00006
H2 0.00009 0.00010 -0.00019
H3 0.00022 -0.00009 0.00024
H4 0.00126 0.00209 0.00302
H5 -0.00079 0.00288 0.00177
H6 -0.00080 0.00015 -0.00080
H7 -0.00012 0.00016 -0.00035
H8 0.00017 0.00015 -0.00006
H9 -0.00100 -0.00220 -0.00266
H10 0.00000 0.00004 0.00018
H11 0.00025 -0.00008 0.00060
H12 -0.00125 0.00409 -0.00373
H13 -0.00044 0.00018 0.00016
H14 0.00060 -0.00014 0.00050
H15 0.00012 0.00016 -0.00008
H16 0.00167 -0.00001 -0.00141
H17 -0.00007 -0.00014 -0.00010
H18 0.00011 -0.00019 -0.00017
H19 -0.00049 0.00061 -0.00113
H20 -0.00024 -0.00016 0.00006
H21 0.00013 0.00014 -0.00001
H22 0.00001 -0.00003 0.00003
H23 -0.00001 -0.00003 0.00036
H24 -0.00002 -0.00011 -0.00016
H25 -0.00022 0.00037 0.00005
H26 0.02255 -0.00013 0.00754
H27 0.00182 0.00015 0.00040
H28 0.00000 -0.00030 -0.00026
H29 0.00211 0.00009 0.00149
H30 0.00019 -0.00023 0.00021
H31 0.00001 -0.00009 -0.00077
H32 -0.00083 -0.00274 0.00167
H33 0.00009 0.00008 0.00025
H34 0.00045 -0.00046 0.00124
H35 -0.00188 -0.00041 -0.00069
H36 -0.00137 -0.00395 -0.00346
H37 0.00122 0.00006 0.00279
H38 -0.00023 0.00012 -0.00064
H39 0.00021 -0.00019 -0.00023
H40 0.00037 0.00016 -0.00051
H41 -0.00234 -0.00017 -0.00159
H42 0.00003 0.00023 -0.00001
Sc1 0.00037 0.00004 0.00096
Sc2 -0.00078 -0.00018 0.00021
Sc3 -0.00167 0.00054 0.00025
Sc4 -0.00429 0.00760 -0.00271
Sc5 -0.00101 0.00013 -0.00051
Sc6 0.00093 0.00008 -0.00003
Sc7 -0.00075 -0.00039 0.00027
Sc8 0.00056 -0.00017 0.00309
Sc9 -0.00428 -0.00769 -0.00271
Sc10 -0.00085 -0.00027 -0.00036
Sb1 -0.00146 -0.00014 0.00042
Sb2 -0.00010 0.00004 -0.00033
Sb3 0.00085 0.00015 -0.00027
Sb4 -0.00911 0.00006 -0.00155

H26 moved by 0.00000 0.01500 -0.00002; energy -48076.243703
H1 -0.00002 0.00002 -0.00008
H2 0.00007 -0.00071 0.00103
H3 0.00034 -0.00083 -0.00063
H4 0.00125 0.00208 0.00301
H5 -0.00118 0.00280 0.00214
H6 -0.00081 0.00016 -0.00080
H7 -0.00004 0.00021 -0.00023
H8 0.00046 0.00032 0.00086
H9 -0.00099 -0.00218 -0.00263
H10 -0.00005 0.00003 0.00024
H11 -0.00027 0.00489 0.00032
H12 -0.00236 0.00508 -0.00449
H13 -0.00044 0.00018 0.00016
H14 0.00061 -0.00014 0.00051
H15 0.00018 -0.00007 0.00015
H16 0.00028 0.00897 0.00014
H17 -0.00005 -0.00021 -0.00013
H18 0.00003 0.00020 -0.00101
H19 -0.00049 0.00060 -0.00111
H20 -0.00023 -0.00007 0.00001
H21 0.00016 0.00016 0.00001
H22 -0.00002 -0.00001 0.00000
H23 0.00020 -0.00027 -0.00012
H24 0.00030 0.00074 -0.00011
H25 -0.00022 0.00035 0.00002
H26 0.00036 -0.12051 0.00250
H27 0.00182 0.00015 0.00040
H28 0.00007 -0.00025 -0.00018
H29 0.00210 0.00009 0.00149
H30 0.00019 -0.00024 0.00021
H31 -0.00006 -0.00009 -0.00072
H32 0.00117 0.00253 -0.00201
H33 0.00012 0.00068 0.00015
H34 0.00045 -0.00046 0.00122
H35 -0.00187 -0.00041 -0.00069
H36 0.00187 0.00526 0.00414
H37 0.00017 0.00048 0.00046
H38 -0.00014 0.00028 -0.00056
H39 0.00014 -0.00013 -0.00018
H40 0.00038 0.00016 -0.00051
H41 -0.00233 -0.00017 -0.00159
H42 0.00000 0.00022 0.00005
Sc1 0.00042 0.00033 0.00017
Sc2 -0.00026 -0.00026 -0.00021
Sc3 0.00019 -0.00034 0.00018
Sc4 -0.01274 0.03848 -0.01939
Sc5 -0.00003 0.00115 -0.00088
Sc6 0.00050 0.00043 -0.00031
Sc7 -0.00045 -0.00031 0.00030
Sc8 0.00023 0.01332 -0.00037
Sc9 0.01156 0.03553 0.01805
Sc10 -0.00010 0.00069 0.00100
Sb1 -0.00141 -0.00005 0.00036
Sb2 -0.00001 0.00196 0.00004
Sb3 0.00092 0.00006 -0.00021
Sb4 0.00006 -0.00094 0.00006

H26 moved by 0.00000 -0.01500 0.00002; energy -48076.243704
H1 -0.00001 -0.00002 -0.00008
H2 0.00021 0.00084 -0.00104
H3 0.00019 0.00072 0.00148
H4 0.00126 0.00210 0.00303
H5 0.00123 -0.00239 -0.00192
H6 -0.00081 0.00014 -0.00080
H7 -0.00003 0.00000 -0.00027
H8 0.00008 -0.00024 -0.00090
H9 -0.00101 -0.00222 -0.00266
H10 -0.00007 0.00003 0.00023
H11 -0.00028 -0.00505 0.00032
H12 0.00201 -0.00520 0.00385
H13 -0.00044 0.00019 0.00015
H14 0.00061 -0.00013 0.00050
H15 0.00018 0.00040 0.00015
H16 0.00027 -0.00899 0.00013
H17 -0.00006 -0.00007 -0.00013
H18 0.00040 -0.00035 0.00073
H19 -0.00049 0.00061 -0.00112
H20 -0.00023 -0.00024 0.00001
H21 0.00010 0.00015 0.00005
H22 -0.00003 -0.00004 0.00000
H23 0.00019 0.00022 -0.00012
H24 0.00030 -0.00095 -0.00010
H25 -0.00024 0.00038 0.00009
H26 0.00004 0.12045 0.00159
H27 0.00182 0.00015 0.00040
H28 0.00007 -0.00035 -0.00018
H29 0.00211 0.00009 0.00149
H30 0.00020 -0.00023 0.00019
H31 -0.00003 -0.00008 -0.00070
H32 -0.00123 -0.00266 0.00203
H33 0.00012 -0.00053 0.00015
H34 0.00045 -0.00047 0.00123
H35 -0.00187 -0.00041 -0.00069
H36 -0.00245 -0.00493 -0.00422
H37 0.00018 -0.00036 0.00042
H38 -0.00015 0.00007 -0.00052
H39 0.00014 -0.00026 -0.00018
H40 0.00037 0.00016 -0.00050
H41 -0.00233 -0.00017 -0.00159
H42 0.00007 0.00020 0.00002
Sc1 0.00041 -0.00026 0.00020
Sc2 -0.00047 -0.00025 0.00023
Sc3 0.00019 0.00146 0.00012
Sc4 0.01171 -0.03591 0.01846
Sc5 -0.00026 -0.00085 0.00087
Sc6 0.00049 -0.00028 -0.00030
Sc7 -0.00023 -0.00032 -0.00015
Sc8 0.00028 -0.01371 -0.00018
Sc9 -0.01260 -0.03839 -0.01904
Sc10 0.00014 -0.00127 -0.00077
Sb1 -0.00141 -0.00005 0.00048
Sb2 0.00002 -0.00189 0.00005
Sb3 0.00090 0.00007 -0.00034
Sb4 0.00003 0.00104 0.00006

H26 moved by -0.00109 -0.00158 0.01488; energy -48076.243567
H1 0.00002 0.00003 -0.00011
H2 0.00014 0.00305 0.00021
H3 0.00026 -0.00288 0.00088
H4 0.00126 0.00208 0.00304
H5 -0.00100 0.00290 0.00010
H6 -0.00082 0.00014 -0.00082
H7 0.00000 -0.00004 -0.00001
H8 0.00056 0.00030 0.00107
H9 -0.00098 -0.00222 -0.00262
H10 -0.00033 0.00006 0.00036
H11 -0.00060 -0.00062 -0.00161
H12 0.00108 -0.00235 0.00024
H13 -0.00044 0.00018 0.00009
H14 0.00062 -0.00014 0.00050
H15 -0.00250 0.00018 -0.00065
H16 -0.00181 -0.00095 0.00336
H17 0.00039 -0.00013 -0.00014
H18 0.00054 -0.00039 0.00114
H19 -0.00046 0.00058 -0.00100
H20 0.00024 -0.00017 0.00002
H21 0.00012 0.00018 -0.00001
H22 -0.00001 -0.00006 -0.00002
H23 0.00286 0.00001 -0.00105
H24 0.00076 -0.00019 -0.00041
H25 -0.00024 0.00032 0.00011
H26 -0.00985 0.01247 -0.13954
H27 0.00176 0.00014 0.00040
H28 -0.00025 -0.00030 -0.00005
H29 0.00205 0.00009 0.00151
H30 0.00021 -0.00019 0.00016
H31 -0.00031 -0.00011 -0.00058
H32 -0.00130 -0.00333 0.00041
H33 -0.00035 0.00002 -0.00019
H34 0.00042 -0.00043 0.00113
H35 -0.00182 -0.00040 -0.00071
H36 0.00050 0.00135 -0.00035
H37 0.00032 0.00002 0.01166
H38 -0.00011 0.00031 -0.00029
H39 -0.00002 -0.00020 -0.00001
H40 0.00039 0.00016 -0.00045
H41 -0.00228 -0.00017 -0.00162
H42 0.00005 0.00019 -0.00001
Sc1 0.00102 0.00000 -0.00182
Sc2 -0.00089 -0.00034 -0.00012
Sc3 0.00017 0.00067 0.00301
Sc4 0.00601 -0.02239 0.02176
Sc5 -0.00039 0.00146 0.00264
Sc6 0.00088 0.00004 -0.00128
Sc7 -0.00084 -0.00023 -0.00011
Sc8 -0.00044 -0.00153 0.08289
Sc9 0.00344 0.01461 0.01776
Sc10 -0.00020 -0.00180 0.00256
Sb1 -0.00108 -0.00020 0.00074
Sb2 0.00088 -0.00017 -0.00113
Sb3 0.00125 0.00022 0.00005
Sb4 0.00114 0.00014 -0.00094

H26 moved by 0.00109 0.00158 -0.01488; energy -48076.243599
H1 -0.00004 -0.00002 -0.00006
H2 0.00014 -0.00280 -0.00025
H3 0.00026 0.00266 -0.00005
H4 0.00126 0.00210 0.00300
H5 0.00108 -0.00257 0.00006
H6 -0.00079 0.00015 -0.00078
H7 -0.00008 0.00027 -0.00051
H8 -0.00001 -0.00024 -0.00109
H9 -0.00102 -0.00219 -0.00267
H10 0.00020 0.00001 0.00012
H11 0.00005 0.00046 0.00216
H12 -0.00149 0.00231 -0.00098
H13 -0.00044 0.00018 0.00022
H14 0.00060 -0.00014 0.00051
H15 0.00276 0.00015 0.00093
H16 0.00229 0.00095 -0.00302
H17 -0.00050 -0.00015 -0.00012
H18 -0.00011 0.00026 -0.00140
H19 -0.00052 0.00063 -0.00124
H20 -0.00069 -0.00015 0.00000
H21 0.00014 0.00013 0.00007
H22 -0.00004 0.00001 0.00002
H23 -0.00238 -0.00007 0.00077
H24 -0.00016 -0.00002 0.00019
H25 -0.00022 0.00041 0.00000
H26 0.00923 -0.01337 0.13450
H27 0.00188 0.00016 0.00039
H28 0.00040 -0.00029 -0.00030
H29 0.00216 0.00009 0.00147
H30 0.00018 -0.00027 0.00024
H31 0.00021 -0.00006 -0.00083
H32 0.00127 0.00324 -0.00043
H33 0.00059 0.00013 0.00048
H34 0.00048 -0.00050 0.00133
H35 -0.00193 -0.00042 -0.00067
H36 -0.00115 -0.00112 0.00015
H37 0.00004 0.00011 -0.01114
H38 -0.00019 0.00004 -0.00080
H39 0.00030 -0.00019 -0.00035
H40 0.00037 0.00017 -0.00056
H41 -0.00239 -0.00017 -0.00156
H42 0.00003 0.00023 0.00008
Sc1 -0.00021 0.00007 0.00213
Sc2 0.00016 -0.00018 0.00012
Sc3 0.00022 0.00044 -0.00261
Sc4 -0.00659 0.02349 -0.02112
Sc5 0.00009 -0.00105 -0.00261
Sc6 0.00011 0.00012 0.00056
Sc7 0.00015 -0.00039 0.00024
Sc8 0.00101 0.00121 -0.07698
Sc9 -0.00382 -0.01521 -0.01681
Sc10 0.00023 0.00111 -0.00228
Sb1 -0.00174 0.00010 0.00010
Sb2 -0.00083 0.00025 0.00120
Sb3 0.00058 -0.00010 -0.00059
Sb4 -0.00109 -0.00005 0.00100

H27 moved by 0.01499 0.00000 -0.00042; energy -48076.241358
H1 -0.00001 0.00001 -0.00009
H2 0.00012 0.00006 -0.00013
H3 0.00026 -0.00006 0.00032
H4 0.00128 0.00197 0.00281
H5 0.00003 0.00020 0.00006
H6 -0.00084 0.00008 -0.00077
H7 -0.00010 0.00014 -0.00027
H8 0.00030 0.00003 -0.00007
H9 -0.00101 -0.00199 -0.00230
H10 0.00010 -0.00003 0.00022
H11 -0.00028 -0.00008 0.00022
H12 -0.00018 -0.00005 -0.00037
H13 -0.00047 0.00019 0.00013
H14 0.00069 -0.00010 0.00047
H15 0.00014 0.00016 0.00011
H16 0.00027 -0.00001 0.00008
H17 -0.00002 -0.00013 -0.00011
H18 0.00024 -0.00006 -0.00020
H19 -0.00008 0.00056 -0.00135
H20 -0.00014 -0.00017 -0.00008
H21 0.00012 0.00015 0.00004
H22 -0.00002 -0.00002 -0.00001
H23 0.00023 -0.00003 -0.00017
H24 0.00032 -0.00010 -0.00015
H25 -0.00023 0.00043 0.00013
H26 -0.00046 -0.00003 -0.00004
H27 -0.43282 -0.12520 -0.11865
H28 0.00015 -0.00030 0.00002
H29 0.00206 0.00013 0.00151
H30 0.00022 -0.00030 0.00012
H31 0.00003 0.00002 -0.00052
H32 -0.00002 -0.00006 -0.00003
H33 0.00010 0.00008 0.00011
H34 0.00115 -0.00066 0.00062
H35 0.42947 0.12513 0.11963
H36 -0.00030 0.00016 -0.00009
H37 0.00018 0.00006 0.00026
H38 -0.00021 0.00014 -0.00053
H39 0.00012 -0.00020 -0.00014
H40 0.00042 0.00018 -0.00048
H41 -0.00221 -0.00026 -0.00158
H42 0.00003 0.00021 0.00005
Sc1 0.00066 0.00009 0.00015
Sc2 -0.00061 -0.00039 0.00001
Sc3 0.00021 0.00055 0.00038
Sc4 -0.00014 -0.00003 0.00058
Sc5 -0.00016 0.00017 0.00015
Sc6 0.00075 0.00001 -0.00028
Sc7 -0.00053 -0.00016 0.00004
Sc8 0.00027 -0.00019 0.00030
Sc9 -0.00016 -0.00011 0.00054
Sc10 0.00001 -0.00031 0.00028
Sb1 -0.00066 -0.00003 -0.00005
Sb2 0.00004 0.00003 -0.00004
Sb3 0.00171 0.00001 -0.00057
Sb4 0.00002 0.00005 -0.00004

H27 moved by -0.01499 0.00000 0.00042; energy -48076.241131
H1 -0.00002 0.00000 -0.00008
H2 0.00015 0.00010 0.00011
H3 0.00027 -0.00008 0.00053
H4 0.00123 0.00221 0.00323
H5 0.00004 0.00020 0.00014
H6 -0.00077 0.00021 -0.00083
H7 0.00002 0.00008 -0.00025
H8 0.00025 0.00004 0.00004
H9 -0.00099 -0.00241 -0.00299
H10 -0.00022 0.00009 0.00026
H11 -0.00027 -0.00008 0.00035
H12 -0.00020 -0.00005 -0.00030
H13 -0.00041 0.00018 0.00017
H14 0.00052 -0.00018 0.00054
H15 0.00017 0.00017 0.00019
H16 0.00024 -0.00001 0.00023
H17 -0.00009 -0.00015 -0.00015
H18 0.00019 -0.00007 -0.00007
H19 -0.00088 0.00064 -0.00090
H20 -0.00030 -0.00015 0.00011
H21 0.00015 0.00016 0.00002
H22 -0.00003 -0.00002 0.00001
H23 0.00020 -0.00003 -0.00009
H24 0.00029 -0.00011 -0.00006
H25 -0.00024 0.00030 -0.00001
H26 -0.00045 -0.00003 0.00008
H27 0.47165 0.14174 0.13552
H28 0.00000 -0.00030 -0.00038
H29 0.00215 0.00005 0.00148
H30 0.00017 -0.00017 0.00028
H31 -0.00011 -0.00019 -0.00089
H32 -0.00002 -0.00006 0.00004
H33 0.00013 0.00007 0.00019
H34 -0.00023 -0.00027 0.00181
H35 -0.46845 -0.14218 -0.13705
H36 -0.00031 0.00016 -0.00002
H37 0.00018 0.00006 0.00040
H38 -0.00009 0.00021 -0.00056
H39 0.00016 -0.00019 -0.00022
H40 0.00033 0.00015 -0.00053
H41 -0.00245 -0.00007 -0.00160
H42 0.00005 0.00021 0.00002
Sc1 0.00016 -0.00001 0.00020
Sc2 -0.00014 -0.00013 0.00002
Sc3 0.00018 0.00057 -0.00006
Sc4 -0.00016 -0.00004 0.00034
Sc5 -0.00015 0.00017 -0.00015
Sc6 0.00025 0.00013 -0.00031
Sc7 -0.00016 -0.00045 0.00011
Sc8 0.00025 -0.00020 -0.00008
Sc9 -0.00017 -0.00011 0.00031
Sc10 0.00001 -0.00031 -0.00003
Sb1 -0.00218 -0.00007 0.00088
Sb2 0.00000 0.00004 0.00011
Sb3 0.00011 0.00011 0.00002
Sb4 0.00001 0.00005 0.00008

H27 moved by 0.00000 0.01500 -0.00002; energy -48076.244287
H1 -0.00001 0.00001 -0.00007
H2 0.00014 0.00010 0.00000
H3 0.00027 -0.00009 0.00039
H4 0.00118 0.00205 0.00303
H5 0.00003 0.00020 0.00010
H6 -0.00089 0.00013 -0.00077
H7 -0.00005 0.00012 -0.00027
H8 0.00027 0.00003 -0.00001
H9 -0.00091 -0.00209 -0.00258
H10 0.00016 0.00020 -0.00038
H11 -0.00028 -0.00008 0.00028
H12 -0.00019 -0.00005 -0.00034
H13 -0.00045 0.00019 0.00016
H14 0.00072 -0.00008 0.00046
H15 0.00015 0.00017 0.00014
H16 0.00025 -0.00001 0.00015
H17 -0.00004 -0.00010 -0.00015
H18 0.00022 -0.00006 -0.00015
H19 -0.00040 0.00058 -0.00115
H20 -0.00021 -0.00018 -0.00001
H21 0.00013 0.00016 0.00002
H22 -0.00002 -0.00003 0.00000
H23 0.00021 -0.00003 -0.00013
H24 0.00030 -0.00011 -0.00011
H25 -0.00017 0.00032 0.00005
H26 -0.00045 -0.00003 0.00001
H27 -0.13416 -0.04408 -0.03823
H28 0.00007 -0.00027 -0.00012
H29 0.00228 0.00043 0.00157
H30 0.00012 -0.00015 0.00009
H31 -0.00039 0.00020 0.00010
H32 -0.00002 -0.00006 0.00000
H33 0.00012 0.00007 0.00015
H34 0.00028 -0.00041 0.00128
H35 0.13414 0.04261 0.03814
H36 -0.00031 0.00016 -0.00005
H37 0.00018 0.00006 0.00032
H38 -0.00016 0.00017 -0.00053
H39 0.00013 -0.00019 -0.00020
H40 0.00039 0.00014 -0.00052
H41 -0.00248 -0.00020 -0.00169
H42 0.00004 0.00021 0.00003
Sc1 0.00043 0.00014 0.00021
Sc2 -0.00050 -0.00024 0.00003
Sc3 0.00019 0.00057 0.00015
Sc4 -0.00015 -0.00003 0.00047
Sc5 -0.00015 0.00017 0.00003
Sc6 0.00054 -0.00004 -0.00036
Sc7 -0.00030 -0.00021 0.00007
Sc8 0.00025 -0.00020 0.00015
Sc9 -0.00017 -0.00011 0.00044
Sc10 0.00001 -0.00031 0.00013
Sb1 -0.00153 -0.00024 -0.00012
Sb2 0.00002 0.00003 0.00003
Sb3 0.00114 0.00039 -0.00006
Sb4 0.00001 0.00004 0.00001

H27 moved by 0.00000 -0.01500 0.00002; energy -48076.244318
H1 -0.00002 0.00000 -0.00009
H2 0.00013 0.00007 -0.00001
H3 0.00025 -0.00005 0.00046
H4 0.00133 0.00213 0.00301
H5 0.00003 0.00020 0.00010
H6 -0.00072 0.00016 -0.00083
H7 -0.00003 0.00010 -0.00024
H8 0.00028 0.00003 -0.00002
H9 -0.00109 -0.00231 -0.00271
H10 -0.00029 -0.00014 0.00086
H11 -0.00028 -0.00008 0.00029
H12 -0.00019 -0.00005 -0.00033
H13 -0.00043 0.00018 0.00015
H14 0.00050 -0.00019 0.00055
H15 0.00016 0.00016 0.00015
H16 0.00025 -0.00001 0.00016
H17 -0.00007 -0.00018 -0.00011
H18 0.00021 -0.00007 -0.00012
H19 -0.00058 0.00063 -0.00109
H20 -0.00024 -0.00013 0.00003
H21 0.00013 0.00016 0.00004
H22 -0.00003 -0.00002 -0.00001
H23 0.00021 -0.00003 -0.00012
H24 0.00030 -0.00010 -0.00011
H25 -0.00030 0.00041 0.00006
H26 -0.00045 -0.00003 0.00003
H27 0.13368 0.03732 0.03788
H28 0.00007 -0.00033 -0.00024
H29 0.00194 -0.00025 0.00142
H30 0.00027 -0.00031 0.00031
H31 0.00030 -0.00036 -0.00151
H32 -0.00002 -0.00006 0.00001
H33 0.00012 0.00008 0.00015
H34 0.00062 -0.00051 0.00118
H35 -0.13378 -0.03638 -0.03836
H36 -0.00031 0.00016 -0.00006
H37 0.00018 0.00006 0.00034
H38 -0.00014 0.00017 -0.00056
H39 0.00015 -0.00020 -0.00016
H40 0.00036 0.00019 -0.00049
H41 -0.00219 -0.00013 -0.00150
H42 0.00004 0.00021 0.00004
Sc1 0.00039 -0.00006 0.00013
Sc2 -0.00024 -0.00028 -0.00001
Sc3 0.00020 0.00056 0.00016
Sc4 -0.00016 -0.00004 0.00045
Sc5 -0.00016 0.00017 -0.00003
Sc6 0.00047 0.00018 -0.00025
Sc7 -0.00040 -0.00040 0.00009
Sc8 0.00026 -0.00019 0.00006
Sc9 -0.00016 -0.00011 0.00041
Sc10 0.00001 -0.00031 0.00012
Sb1 -0.00130 0.00012 0.00095
Sb2 0.00002 0.00004 0.00004
Sb3 0.00069 -0.00025 -0.00049
Sb4 0.00001 0.00006 0.00002

H27 moved by -0.00109 -0.00158 0.01488; energy -48076.244483
H1 -0.00004 -0.00001 -0.00010
H2 0.00014 0.00010 0.00004
H3 0.00025 -0.00007 0.00050
H4 0.00113 0.00211 0.00307
H5 0.00004 0.00019 0.00011
H6 -0.00071 0.00023 -0.00084
H7 -0.00004 0.00010 -0.00026
H8 0.00028 0.00003 -0.00001
H9 -0.00083 -0.00220 -0.00261
H10 -0.00028 -0.00027 0.00083
H11 -0.00027 -0.00008 0.00030
H12 -0.00020 -0.00005 -0.00032
H13 -0.00045 0.00019 0.00016
H14 0.00047 -0.00022 0.00056
H15 0.00017 0.00016 0.00016
H16 0.00025 -0.00001 0.00016
H17 -0.00001 -0.00014 -0.00016
H18 0.00021 -0.00006 -0.00013
H19 -0.00056 0.00060 -0.00094
H20 -0.00022 -0.00016 0.00000
H21 0.00014 0.00017 0.00004
H22 -0.00003 -0.00002 -0.00001
H23 0.00021 -0.00003 -0.00012
H24 0.00029 -0.00010 -0.00010
H25 -0.00032 0.00042 0.00025
H26 -0.00045 -0.00003 0.00003
H27 -0.08156 -0.02462 -0.02642
H28 0.00010 -0.00026 -0.00016
H29 0.00210 0.00009 0.00149
H30 0.00036 -0.00037 0.00022
H31 -0.00031 0.00017 -0.00022
H32 -0.00002 -0.00005 0.00001
H33 0.00013 0.00008 0.00016
H34 0.00009 -0.00038 0.00129
H35 0.08203 0.02438 0.02499
H36 -0.00031 0.00016 -0.00004
H37 0.00018 0.00006 0.00034
H38 -0.00015 0.00019 -0.00056
H39 0.00012 -0.00022 -0.00016
H40 0.00039 0.00015 -0.00052
H41 -0.00232 -0.00020 -0.00154
H42 0.00004 0.00020 0.00004
Sc1 0.00042 0.00004 0.00022
Sc2 -0.00040 -0.00017 0.00011
Sc3 0.00019 0.00054 0.00007
Sc4 -0.00016 -0.00003 0.00045
Sc5 -0.00015 0.00017 -0.00002
Sc6 0.00041 0.00007 -0.00030
Sc7 -0.00038 -0.00041 0.00005
Sc8 0.00027 -0.00017 0.00004
Sc9 -0.00017 -0.00011 0.00041
Sc10 0.00001 -0.00031 0.00010
Sb1 -0.00115 -0.00070 0.00012
Sb2 0.00002 0.00003 0.00005
Sb3 0.00105 0.00075 -0.00062
Sb4 0.00002 0.00005 0.00003

H27 moved by 0.00109 0.00158 -0.01488; energy -48076.244499
H1 0.00001 0.00001 -0.00006
H2 0.00014 0.00007 -0.00005
H3 0.00027 -0.00007 0.00035
H4 0.00139 0.00207 0.00297
H5 0.00003 0.00020 0.00009
H6 -0.00091 0.00007 -0.00076
H7 -0.00003 0.00013 -0.00025
H8 0.00027 0.00004 -0.00002
H9 -0.00117 -0.00221 -0.00268
H10 0.00015 0.00033 -0.00034
H11 -0.00028 -0.00008 0.00027
H12 -0.00019 -0.00005 -0.00035
H13 -0.00043 0.00018 0.00014
H14 0.00075 -0.00005 0.00045
H15 0.00015 0.00017 0.00013
H16 0.00025 -0.00001 0.00016
H17 -0.00010 -0.00014 -0.00009
H18 0.00022 -0.00007 -0.00013
H19 -0.00041 0.00061 -0.00131
H20 -0.00023 -0.00016 0.00002
H21 0.00012 0.00015 0.00002
H22 -0.00002 -0.00003 0.00001
H23 0.00022 -0.00003 -0.00013
H24 0.00031 -0.00011 -0.00012
H25 -0.00015 0.00031 -0.00014
H26 -0.00045 -0.00003 0.00001
H27 0.07764 0.02297 0.02157
H28 0.00004 -0.00034 -0.00020
H29 0.00211 0.00009 0.00150
H30 0.00003 -0.00009 0.00018
H31 0.00022 -0.00034 -0.00119
H32 -0.00002 -0.00006 -0.00001
H33 0.00011 0.00007 0.00014
H34 0.00081 -0.00055 0.00118
H35 -0.07823 -0.02325 -0.02070
H36 -0.00030 0.00016 -0.00007
H37 0.00017 0.00006 0.00032
H38 -0.00014 0.00016 -0.00053
H39 0.00016 -0.00017 -0.00021
H40 0.00036 0.00018 -0.00049
H41 -0.00235 -0.00013 -0.00165
H42 0.00004 0.00022 0.00003
Sc1 0.00040 0.00004 0.00012
Sc2 -0.00034 -0.00034 -0.00009
Sc3 0.00020 0.00058 0.00024
Sc4 -0.00015 -0.00004 0.00048
Sc5 -0.00016 0.00017 0.00001
Sc6 0.00059 0.00008 -0.00029
Sc7 -0.00031 -0.00021 0.00011
Sc8 0.00025 -0.00022 0.00017
Sc9 -0.00016 -0.00010 0.00044
Sc10 0.00001 -0.00031 0.00014
Sb1 -0.00166 0.00059 0.00071
Sb2 0.00003 0.00003 0.00002
Sb3 0.00077 -0.00061 0.00006
Sb4 0.00001 0.00005 0.00001

H28 moved by 0.01499 0.00000 -0.00042; energy -48076.244092
H1 -0.00008 -0.00001 -0.00006
H2 0.00015 0.00007 0.00003
H3 0.00028 -0.00005 0.00046
H4 0.00126 0.00209 0.00302
H5 0.00012 0.00027 0.00017
H6 -0.00080 0.00015 -0.00080
H7 0.00178 -0.00309 -0.00297
H8 0.00173 0.00035 -0.00029
H9 -0.00100 -0.00221 -0.00265
H10 0.00024 0.00080 0.00052
H11 -0.00035 -0.00008 0.00012
H12 -0.00027 -0.00003 -0.00037
H13 -0.00043 0.00018 0.00014
H14 0.00060 -0.00014 0.00050
H15 0.00023 0.00016 0.00017
H16 0.00026 -0.00001 0.00012
H17 0.01343 -0.00014 0.00214
H18 0.00167 -0.00039 -0.00040
H19 -0.00049 0.00059 -0.00112
H20 0.00205 -0.00015 -0.00136
H21 0.00018 0.00016 0.00007
H22 -0.00009 -0.00002 0.00002
H23 0.00017 -0.00003 -0.00009
H24 0.00023 -0.00010 -0.00004
H25 -0.00023 0.00036 0.00006
H26 -0.00039 -0.00003 -0.00030
H27 0.00189 0.00015 0.00043
H28 -0.06651 -0.00020 0.00409
H29 0.00210 0.00009 0.00148
H30 0.00020 -0.00023 0.00020
H31 0.00028 -0.00083 -0.00044
H32 0.00007 -0.00013 0.00007
H33 0.00014 0.00007 0.00017
H34 0.00044 -0.00044 0.00120
H35 -0.00186 -0.00041 -0.00070
H36 -0.00039 0.00014 -0.00008
H37 0.00056 0.00006 -0.00141
H38 0.00167 0.00337 -0.00327
H39 -0.00047 -0.00019 -0.00050
H40 0.00037 0.00016 -0.00049
H41 -0.00227 -0.00017 -0.00158
H42 0.00009 0.00021 0.00007
Sc1 -0.00023 0.00003 -0.00088
Sc2 0.01178 0.00352 0.00581
Sc3 0.00026 0.00056 0.00014
Sc4 -0.00037 0.00059 0.00127
Sc5 0.00001 0.00026 -0.00021
Sc6 0.01905 0.00003 -0.01182
Sc7 0.01192 -0.00416 0.00594
Sc8 0.00020 -0.00020 -0.00009
Sc9 -0.00038 -0.00073 0.00124
Sc10 0.00017 -0.00040 -0.00009
Sb1 -0.00055 -0.00047 0.00060
Sb2 -0.00024 0.00003 0.00100
Sb3 0.00178 0.00049 -0.00005
Sb4 0.00008 0.00005 0.00102

H28 moved by -0.01499 0.00000 0.00042; energy -48076.244109
H1 0.00005 0.00001 -0.00011
H2 0.00013 0.00010 -0.00004
H3 0.00025 -0.00009 0.00039
H4 0.00126 0.00209 0.00302
H5 -0.00005 0.00012 0.00004
H6 -0.00081 0.00015 -0.00081
H7 -0.00181 0.00322 0.00241
H8 -0.00118 -0.00031 0.00026
H9 -0.00100 -0.00220 -0.00264
H10 -0.00039 -0.00073 -0.00003
H11 -0.00020 -0.00008 0.00046
H12 -0.00011 -0.00007 -0.00030
H13 -0.00045 0.00018 0.00017
H14 0.00061 -0.00013 0.00051
H15 0.00009 0.00017 0.00012
H16 0.00024 -0.00001 0.00020
H17 -0.01350 -0.00014 -0.00240
H18 -0.00124 0.00029 0.00014
H19 -0.00049 0.00062 -0.00111
H20 -0.00252 -0.00017 0.00138
H21 0.00008 0.00015 0.00000
H22 0.00004 -0.00003 -0.00003
H23 0.00025 -0.00003 -0.00017
H24 0.00037 -0.00010 -0.00017
H25 -0.00023 0.00037 0.00005
H26 -0.00051 -0.00003 0.00035
H27 0.00175 0.00015 0.00036
H28 0.06832 -0.00040 -0.00583
H29 0.00212 0.00009 0.00151
H30 0.00019 -0.00023 0.00020
H31 -0.00040 0.00065 -0.00097
H32 -0.00011 0.00001 -0.00006
H33 0.00010 0.00008 0.00013
H34 0.00045 -0.00048 0.00125
H35 -0.00189 -0.00041 -0.00068
H36 -0.00022 0.00018 -0.00003
H37 -0.00020 0.00006 0.00212
H38 -0.00191 -0.00293 0.00213
H39 0.00076 -0.00020 0.00015
H40 0.00038 0.00017 -0.00052
H41 -0.00240 -0.00017 -0.00160
H42 -0.00002 0.00022 0.00000
Sc1 0.00102 0.00004 0.00121
Sc2 -0.01226 -0.00356 -0.00561
Sc3 0.00014 0.00056 0.00017
Sc4 0.00006 -0.00067 -0.00035
Sc5 -0.00032 0.00009 0.00021
Sc6 -0.02029 0.00013 0.01228
Sc7 -0.01235 0.00307 -0.00560
Sc8 0.00032 -0.00019 0.00030
Sc9 0.00005 0.00053 -0.00040
Sc10 -0.00015 -0.00022 0.00034
Sb1 -0.00225 0.00037 0.00024
Sb2 0.00026 0.00004 -0.00094
Sb3 0.00005 -0.00037 -0.00049
Sb4 -0.00006 0.00005 -0.00103

H28 moved by 0.00000 0.01500 -0.00002; energy -48076.244176
H1 0.00003 -0.00001 -0.00009
H2 0.00015 0.00009 0.00001
H3 0.00025 -0.00007 0.00041
H4 0.00126 0.00209 0.00303
H5 -0.00011 0.00022 -0.00002
H6 -0.00081 0.00015 -0.00081
H7 -0.00321 0.00570 0.00475
H8 0.00024 -0.00019 -0.00066
H9 -0.00100 -0.00220 -0.00265
H10 -0.00080 -0.00004 0.00112
H11 -0.00028 -0.00002 0.00029
H12 -0.00026 -0.00003 -0.00023
H13 -0.00044 0.00015 0.00013
H14 0.00061 -0.00014 0.00052
H15 0.00016 0.00030 0.00015
H16 0.00025 0.00047 0.00016
H17 -0.00010 -0.00062 -0.00013
H18 0.00028 -0.00030 0.00051
H19 -0.00048 0.00058 -0.00108
H20 -0.00021 0.00448 0.00000
H21 0.00010 0.00017 0.00002
H22 -0.00007 -0.00003 0.00001
H23 0.00021 0.00002 -0.00013
H24 0.00030 -0.00013 -0.00011
H25 -0.00024 0.00037 0.00008
H26 -0.00045 0.00002 0.00002
H27 0.00182 0.00018 0.00044
H28 -0.00067 -0.05716 -0.00063
H29 0.00210 0.00006 0.00148
H30 0.00019 -0.00023 0.00019
H31 0.00070 -0.00017 -0.00160
H32 0.00012 -0.00003 0.00012
H33 0.00012 -0.00004 0.00015
H34 0.00043 -0.00043 0.00119
H35 -0.00187 -0.00044 -0.00072
H36 -0.00024 0.00017 -0.00016
H37 0.00018 -0.00046 0.00032
H38 0.00300 0.00571 -0.00549
H39 0.00013 0.00207 -0.00019
H40 0.00038 0.00019 -0.00049
H41 -0.00234 -0.00012 -0.00158
H42 0.00007 0.00022 0.00005
Sc1 0.00040 -0.00144 0.00016
Sc2 0.00398 0.01386 0.00902
Sc3 0.00019 0.00100 0.00014
Sc4 0.00039 -0.00018 -0.00070
Sc5 -0.00009 0.00015 -0.00004
Sc6 0.00055 0.01237 -0.00038
Sc7 -0.00395 0.01267 -0.00839
Sc8 0.00026 -0.00064 0.00011
Sc9 -0.00071 -0.00026 0.00157
Sc10 -0.00006 -0.00032 0.00015
Sb1 -0.00204 0.00032 0.00143
Sb2 0.00002 0.00229 0.00005
Sb3 0.00154 0.00041 -0.00129
Sb4 0.00001 -0.00080 0.00001

H28 moved by 0.00000 -0.01500 0.00002; energy -48076.244186
H1 -0.00006 0.00001 -0.00007
H2 0.00012 0.00008 -0.00002
H3 0.00028 -0.00007 0.00044
H4 0.00126 0.00209 0.00301
H5 0.00017 0.00017 0.00022
H6 -0.00080 0.00015 -0.00079
H7 0.00313 -0.00548 -0.00520
H8 0.00034 0.00027 0.00062
H9 -0.00100 -0.00220 -0.00264
H10 0.00067 0.00012 -0.00063
H11 -0.00028 -0.00014 0.00029
H12 -0.00012 -0.00007 -0.00044
H13 -0.00044 0.00021 0.00018
H14 0.00060 -0.00013 0.00049
H15 0.00016 0.00003 0.00015
H16 0.00025 -0.00049 0.00015
H17 -0.00013 0.00034 -0.00014
H18 0.00018 0.00015 -0.00078
H19 -0.00050 0.00063 -0.00115
H20 -0.00024 -0.00480 0.00001
H21 0.00016 0.00015 0.00005
H22 0.00002 -0.00001 -0.00001
H23 0.00021 -0.00007 -0.00013
H24 0.00030 -0.00008 -0.00011
H25 -0.00023 0.00036 0.00003
H26 -0.00045 -0.00008 0.00002
H27 0.00182 0.00012 0.00035
H28 -0.00090 0.05656 -0.00098
H29 0.00211 0.00012 0.00150
H30 0.00020 -0.00023 0.00021
H31 -0.00079 -0.00002 0.00019
H32 -0.00016 -0.00008 -0.00012
H33 0.00012 0.00019 0.00015
H34 0.00046 -0.00050 0.00127
H35 -0.00188 -0.00038 -0.00066
H36 -0.00038 0.00014 0.00005
H37 0.00018 0.00058 0.00031
H38 -0.00330 -0.00536 0.00446
H39 0.00013 -0.00246 -0.00017
H40 0.00038 0.00014 -0.00052
H41 -0.00233 -0.00022 -0.00160
H42 0.00001 0.00020 0.00002
Sc1 0.00043 0.00151 0.00017
Sc2 -0.00387 -0.01309 -0.00833
Sc3 0.00020 0.00012 0.00016
Sc4 -0.00070 0.00012 0.00160
Sc5 -0.00023 0.00019 0.00003
Sc6 0.00057 -0.01222 -0.00034
Sc7 0.00410 -0.01457 0.00922
Sc8 0.00026 0.00025 0.00010
Sc9 0.00038 0.00003 -0.00073
Sc10 0.00008 -0.00029 0.00009
Sb1 -0.00078 -0.00042 -0.00060
Sb2 0.00002 -0.00222 0.00006
Sb3 0.00029 -0.00029 0.00074
Sb4 0.00000 0.00090 0.00000

H28 moved by -0.00109 -0.00158 0.01488; energy -48076.244322
H1 -0.00014 -0.00001 -0.00002
H2 0.00018 0.00008 0.00017
H3 0.00031 -0.00006 0.00060
H4 0.00125 0.00210 0.00304
H5 0.00016 0.00033 0.00041
H6 -0.00081 0.00015 -0.00080
H7 -0.00173 0.00292 -0.00024
H8 0.00037 -0.00004 -0.00007
H9 -0.00099 -0.00222 -0.00266
H10 -0.00114 0.00062 0.00071
H11 -0.00022 -0.00009 0.00047
H12 -0.00021 -0.00012 -0.00019
H13 -0.00043 0.00019 0.00016
H14 0.00061 -0.00014 0.00051
H15 0.00019 0.00015 0.00032
H16 0.00015 -0.00006 0.00015
H17 -0.00134 -0.00009 -0.00152
H18 0.00030 0.00006 -0.00032
H19 -0.00051 0.00061 -0.00115
H20 0.00169 -0.00067 -0.00135
H21 0.00026 0.00017 0.00010
H22 -0.00014 -0.00001 0.00007
H23 0.00020 -0.00003 -0.00004
H24 0.00024 -0.00010 -0.00007
H25 -0.00025 0.00037 0.00007
H26 -0.00037 -0.00003 0.00018
H27 0.00201 0.00021 0.00043
H28 0.00897 0.00592 -0.03478
H29 0.00213 0.00008 0.00153
H30 0.00021 -0.00024 0.00020
H31 -0.00127 -0.00065 -0.00003
H32 0.00008 -0.00020 0.00029
H33 0.00011 0.00009 0.00021
H34 0.00044 -0.00047 0.00123
H35 -0.00214 -0.00045 -0.00052
H36 -0.00034 0.00023 0.00012
H37 -0.00019 0.00012 0.00037
H38 -0.00253 -0.00383 0.00058
H39 -0.00016 -0.00044 -0.00114
H40 0.00038 0.00016 -0.00052
H41 -0.00241 -0.00017 -0.00162
H42 0.00017 0.00020 0.00009
Sc1 0.00030 0.00021 0.00157
Sc2 0.00101 0.00174 0.01047
Sc3 0.00007 0.00052 -0.00048
Sc4 -0.00001 -0.00041 0.00007
Sc5 0.00011 0.00051 -0.00041
Sc6 -0.00852 -0.00121 0.01340
Sc7 0.00201 -0.00534 0.01255
Sc8 0.00004 -0.00016 -0.00071
Sc9 0.00009 0.00029 -0.00022
Sc10 0.00029 -0.00065 -0.00030
Sb1 -0.00083 0.00024 -0.00150
Sb2 0.00082 -0.00021 -0.00003
Sb3 0.00136 -0.00034 -0.00195
Sb4 0.00019 0.00015 0.00281

H28 moved by 0.00109 0.00158 -0.01488; energy -48076.244356
H1 0.00011 0.00002 -0.00015
H2 0.00010 0.00008 -0.00019
H3 0.00022 -0.00008 0.00024
H4 0.00127 0.00209 0.00300
H5 -0.00010 0.00007 -0.00021
H6 -0.00080 0.00014 -0.00080
H7 0.00165 -0.00271 -0.00031
H8 0.00018 0.00010 0.00003
H9 -0.00101 -0.00219 -0.00263
H10 0.00100 -0.00055 -0.00023
H11 -0.00033 -0.00008 0.00010
H12 -0.00018 0.00002 -0.00048
H13 -0.00045 0.00018 0.00015
H14 0.00061 -0.00014 0.00049
H15 0.00013 0.00018 -0.00003
H16 0.00035 0.00004 0.00017
H17 0.00116 -0.00020 0.00125
H18 0.00013 -0.00019 0.00006
H19 -0.00047 0.00060 -0.00108
H20 -0.00212 0.00034 0.00138
H21 0.00001 0.00014 -0.00003
H22 0.00009 -0.00004 -0.00007
H23 0.00022 -0.00003 -0.00021
H24 0.00036 -0.00011 -0.00014
H25 -0.00022 0.00036 0.00004
H26 -0.00053 -0.00002 -0.00014
H27 0.00163 0.00009 0.00036
H28 -0.00862 -0.00628 0.03472
H29 0.00208 0.00010 0.00145
H30 0.00018 -0.00022 0.00021
H31 0.00116 0.00048 -0.00139
H32 -0.00012 0.00008 -0.00028
H33 0.00012 0.00006 0.00009
H34 0.00046 -0.00046 0.00122
H35 -0.00160 -0.00037 -0.00087
H36 -0.00028 0.00009 -0.00022
H37 0.00055 0.00000 0.00029
H38 0.00222 0.00416 -0.00170
H39 0.00045 0.00005 0.00079
H40 0.00037 0.00016 -0.00049
H41 -0.00226 -0.00017 -0.00156
H42 -0.00009 0.00022 -0.00002
Sc1 0.00050 -0.00014 -0.00126
Sc2 -0.00175 -0.00225 -0.01060
Sc3 0.00033 0.00060 0.00078
Sc4 -0.00030 0.00033 0.00086
Sc5 -0.00042 -0.00016 0.00041
Sc6 0.00919 0.00137 -0.01410
Sc7 -0.00256 0.00452 -0.01243
Sc8 0.00047 -0.00023 0.00092
Sc9 -0.00042 -0.00050 0.00107
Sc10 -0.00026 0.00002 0.00055
Sb1 -0.00196 -0.00034 0.00235
Sb2 -0.00077 0.00028 0.00010
Sb3 0.00049 0.00046 0.00141
Sb4 -0.00014 -0.00005 -0.00269

H29 moved by 0.01499 0.00000 -0.00042; energy -48076.241913
H1 -0.00001 0.00001 -0.00009
H2 0.00012 0.00007 -0.00012
H3 0.00025 -0.00007 0.00033
H4 0.00125 0.00211 0.00288
H5 0.00003 0.00020 0.00007
H6 -0.00056 0.00002 -0.00101
H7 -0.00009 0.00008 -0.00025
H8 0.00030 0.00004 -0.00007
H9 -0.00102 -0.00225 -0.00255
H10 0.00014 0.00023 0.00042
H11 -0.00028 -0.00008 0.00023
H12 -0.00019 -0.00005 -0.00037
H13 -0.00068 0.00021 0.00035
H14 0.00052 -0.00029 0.00017
H15 0.00015 0.00016 0.00011
H16 0.00025 -0.00001 0.00009
H17 0.00002 -0.00014 -0.00023
H18 0.00024 -0.00007 -0.00018
H19 -0.00050 0.00060 -0.00108
H20 -0.00020 -0.00015 0.00003
H21 0.00012 0.00016 0.00004
H22 -0.00002 -0.00002 -0.00003
H23 0.00023 -0.00003 -0.00017
H24 0.00032 -0.00011 -0.00015
H25 -0.00022 0.00038 0.00008
H26 -0.00046 -0.00003 -0.00004
H27 0.00177 0.00032 0.00041
H28 0.00006 -0.00030 -0.00015
H29 -0.36388 -0.04024 -0.21668
H30 0.00021 -0.00022 0.00020
H31 0.00017 -0.00024 -0.00064
H32 -0.00002 -0.00006 -0.00003
H33 0.00011 0.00008 0.00011
H34 0.00042 -0.00051 0.00122
H35 -0.00178 -0.00050 -0.00069
H36 -0.00030 0.00016 -0.00009
H37 0.00019 0.00006 0.00026
H38 -0.00020 0.00021 -0.00055
H39 0.00025 -0.00020 0.00006
H40 0.00066 0.00013 -0.00065
H41 0.36094 0.04040 0.21672
H42 0.00002 0.00021 0.00008
Sc1 0.00067 0.00000 0.00016
Sc2 -0.00056 -0.00010 0.00003
Sc3 0.00022 0.00055 0.00036
Sc4 -0.00015 -0.00004 0.00057
Sc5 -0.00016 0.00017 0.00015
Sc6 0.00075 0.00010 -0.00025
Sc7 -0.00057 -0.00045 0.00014
Sc8 0.00027 -0.00019 0.00028
Sc9 -0.00015 -0.00010 0.00054
Sc10 0.00001 -0.00031 0.00028
Sb1 -0.00062 -0.00029 0.00034
Sb2 0.00002 0.00004 -0.00002
Sb3 0.00192 0.00030 -0.00035
Sb4 0.00003 0.00005 -0.00006

H29 moved by -0.01499 0.00000 0.00042; energy -48076.241745
H1 -0.00001 0.00000 -0.00007
H2 0.00016 0.00009 0.00010
H3 0.00028 -0.00007 0.00052
H4 0.00127 0.00207 0.00316
H5 0.00004 0.00020 0.00014
H6 -0.00105 0.00027 -0.00060
H7 0.00001 0.00015 -0.00027
H8 0.00026 0.00003 0.00003
H9 -0.00098 -0.00216 -0.00274
H10 -0.00025 -0.00016 0.00007
H11 -0.00027 -0.00008 0.00035
H12 -0.00020 -0.00005 -0.00030
H13 -0.00020 0.00015 -0.00004
H14 0.00070 0.00002 0.00083
H15 0.00017 0.00017 0.00019
H16 0.00025 -0.00001 0.00022
H17 -0.00013 -0.00014 -0.00003
H18 0.00019 -0.00006 -0.00009
H19 -0.00048 0.00061 -0.00115
H20 -0.00025 -0.00016 -0.00001
H21 0.00014 0.00016 0.00002
H22 -0.00002 -0.00003 0.00003
H23 0.00020 -0.00003 -0.00009
H24 0.00029 -0.00010 -0.00007
H25 -0.00025 0.00035 0.00003
H26 -0.00045 -0.00003 0.00008
H27 0.00186 -0.00001 0.00039
H28 0.00008 -0.00030 -0.00021
H29 0.39025 0.04497 0.24465
H30 0.00018 -0.00024 0.00020
H31 -0.00025 0.00006 -0.00077
H32 -0.00002 -0.00006 0.00003
H33 0.00013 0.00007 0.00019
H34 0.00047 -0.00042 0.00123
H35 -0.00197 -0.00032 -0.00070
H36 -0.00031 0.00016 -0.00002
H37 0.00016 0.00006 0.00040
H38 -0.00010 0.00014 -0.00054
H39 0.00003 -0.00019 -0.00043
H40 0.00009 0.00020 -0.00036
H41 -0.38776 -0.04528 -0.24489
H42 0.00005 0.00022 0.00000
Sc1 0.00015 0.00007 0.00018
Sc2 -0.00018 -0.00041 -0.00001
Sc3 0.00018 0.00057 -0.00004
Sc4 -0.00016 -0.00003 0.00036
Sc5 -0.00015 0.00017 -0.00015
Sc6 0.00026 0.00005 -0.00033
Sc7 -0.00013 -0.00017 0.00002
Sc8 0.00025 -0.00020 -0.00007
Sc9 -0.00017 -0.00011 0.00032
Sc10 0.00001 -0.00031 -0.00002
Sb1 -0.00221 0.00018 0.00050
Sb2 0.00002 0.00003 0.00009
Sb3 -0.00012 -0.00017 -0.00020
Sb4 -0.00001 0.00005 0.00010

H29 moved by 0.00000 0.01500 -0.00002; energy -48076.244558
H1 -0.00001 0.00000 -0.00009
H2 0.00014 0.00006 -0.00002
H3 0.00026 -0.00005 0.00043
H4 0.00128 0.00216 0.00295
H5 0.00003 0.00020 0.00010
H6 -0.00092 0.00017 -0.00081
H7 -0.00005 0.00012 -0.00024
H8 0.00028 0.00003 -0.00003
H9 -0.00106 -0.00225 -0.00266
H10 -0.00036 0.00032 0.00104
H11 -0.00028 -0.00008 0.00028
H12 -0.00019 -0.00005 -0.00033
H13 -0.00047 0.00017 0.00013
H14 0.00060 -0.00006 0.00074
H15 0.00016 0.00017 0.00015
H16 0.00025 -0.00001 0.00015
H17 -0.00005 -0.00019 -0.00014
H18 0.00022 -0.00007 -0.00012
H19 -0.00053 0.00060 -0.00113
H20 -0.00022 -0.00011 0.00000
H21 0.00013 0.00015 0.00003
H22 -0.00003 -0.00002 0.00000
H23 0.00021 -0.00003 -0.00013
H24 0.00031 -0.00010 -0.00011
H25 -0.00029 0.00034 0.00001
H26 -0.00045 -0.00003 0.00002
H27 0.00186 0.00049 0.00044
H28 0.00007 -0.00033 -0.00019
H29 -0.04497 -0.00730 -0.02759
H30 0.00022 -0.00023 0.00022
H31 0.00021 0.00014 -0.00140
H32 -0.00002 -0.00006 0.00001
H33 0.00012 0.00007 0.00015
H34 0.00047 -0.00048 0.00125
H35 -0.00189 -0.00040 -0.00072
H36 -0.00030 0.00016 -0.00006
H37 0.00018 0.00006 0.00033
H38 -0.00015 0.00018 -0.00056
H39 0.00014 -0.00010 -0.00015
H40 0.00033 0.00018 -0.00052
H41 0.04495 0.00592 0.02735
H42 0.00004 0.00022 0.00004
Sc1 0.00043 -0.00009 0.00014
Sc2 -0.00028 -0.00018 -0.00011
Sc3 0.00020 0.00057 0.00020
Sc4 -0.00016 -0.00004 0.00047
Sc5 -0.00016 0.00017 0.00000
Sc6 0.00050 0.00017 -0.00029
Sc7 -0.00048 -0.00028 0.00022
Sc8 0.00026 -0.00021 0.00009
Sc9 -0.00016 -0.00010 0.00043
Sc10 0.00002 -0.00031 0.00013
Sb1 -0.00150 0.00012 0.00074
Sb2 0.00002 0.00003 0.00003
Sb3 0.00110 0.00009 -0.00067
Sb4 0.00002 0.00005 0.00002

H29 moved by 0.00000 -0.01500 0.00002; energy -48076.244570
H1 -0.00002 0.00001 -0.00008
H2 0.00014 0.00011 0.00001
H3 0.00027 -0.00009 0.00042
H4 0.00123 0.00202 0.00309
H5 0.00004 0.00020 0.00011
H6 -0.00069 0.00012 -0.00079
H7 -0.00003 0.00011 -0.00027
H8 0.00027 0.00003 0.00000
H9 -0.00094 -0.00215 -0.00263
H10 0.00023 -0.00025 -0.00055
H11 -0.00028 -0.00008 0.00029
H12 -0.00019 -0.00005 -0.00034
H13 -0.00042 0.00020 0.00018
H14 0.00062 -0.00021 0.00027
H15 0.00016 0.00016 0.00015
H16 0.00025 -0.00001 0.00016
H17 -0.00006 -0.00009 -0.00012
H18 0.00022 -0.00007 -0.00014
H19 -0.00045 0.00061 -0.00111
H20 -0.00023 -0.00021 0.00002
H21 0.00014 0.00016 0.00003
H22 -0.00002 -0.00002 -0.00001
H23 0.00021 -0.00003 -0.00013
H24 0.00030 -0.00010 -0.00010
H25 -0.00017 0.00039 0.00010
H26 -0.00045 -0.00003 0.00002
H27 0.00178 -0.00019 0.00036
H28 0.00007 -0.00027 -0.00017
H29 0.04077 0.00448 0.02541
H30 0.00017 -0.00023 0.00018
H31 -0.00031 -0.00032 -0.00001
H32 -0.00002 -0.00006 0.00000
H33 0.00012 0.00008 0.00015
H34 0.00043 -0.00045 0.00121
H35 -0.00186 -0.00042 -0.00067
H36 -0.00031 0.00016 -0.00005
H37 0.00018 0.00006 0.00033
H38 -0.00015 0.00017 -0.00053
H39 0.00014 -0.00029 -0.00021
H40 0.00042 0.00015 -0.00049
H41 -0.04121 -0.00326 -0.02536
H42 0.00004 0.00020 0.00003
Sc1 0.00039 0.00016 0.00019
Sc2 -0.00047 -0.00034 0.00014
Sc3 0.00019 0.00055 0.00011
Sc4 -0.00015 -0.00004 0.00046
Sc5 -0.00015 0.00018 0.00000
Sc6 0.00050 -0.00002 -0.00031
Sc7 -0.00022 -0.00034 -0.00006
Sc8 0.00026 -0.00018 0.00012
Sc9 -0.00017 -0.00011 0.00043
Sc10 0.00001 -0.00031 0.00012
Sb1 -0.00131 -0.00021 0.00009
Sb2 0.00002 0.00004 0.00004
Sb3 0.00072 0.00002 0.00012
Sb4 0.00001 0.00006 0.00002

H29 moved by -0.00109 -0.00158 0.01488; energy -48076.243814
H1 -0.00001 0.00000 -0.00008
H2 0.00014 0.00009 0.00008
H3 0.00027 -0.00007 0.00048
H4 0.00120 0.00201 0.00299
H5 0.00003 0.00020 0.00012
H6 -0.00099 0.00014 -0.00086
H7 -0.00003 0.00015 -0.00027
H8 0.00027 0.00004 0.00000
H9 -0.00093 -0.00217 -0.00246
H10 -0.00027 0.00041 0.00089
H11 -0.00027 -0.00008 0.00031
H12 -0.00020 -0.00005 -0.00032
H13 -0.00044 0.00017 0.00054
H14 0.00059 0.00006 0.00090
H15 0.00017 0.00017 0.00017
H16 0.00025 -0.00001 0.00018
H17 -0.00005 -0.00014 -0.00015
H18 0.00021 -0.00007 -0.00011
H19 -0.00045 0.00062 -0.00113
H20 -0.00018 -0.00016 -0.00004
H21 0.00013 0.00016 0.00003
H22 -0.00002 -0.00002 0.00000
H23 0.00020 -0.00003 -0.00011
H24 0.00029 -0.00011 -0.00008
H25 -0.00027 0.00033 0.00009
H26 -0.00045 -0.00003 0.00004
H27 0.00183 0.00018 0.00040
H28 0.00006 -0.00031 -0.00014
H29 -0.19521 -0.02192 -0.12569
H30 0.00022 -0.00020 0.00018
H31 -0.00025 -0.00046 -0.00003
H32 -0.00002 -0.00006 0.00002
H33 0.00013 0.00007 0.00017
H34 0.00041 -0.00048 0.00125
H35 -0.00188 -0.00045 -0.00065
H36 -0.00031 0.00016 -0.00004
H37 0.00018 0.00006 0.00035
H38 -0.00014 0.00014 -0.00055
H39 0.00019 -0.00018 -0.00016
H40 0.00060 0.00014 -0.00073
H41 0.19461 0.02175 0.12427
H42 0.00003 0.00021 0.00004
Sc1 0.00027 0.00004 0.00018
Sc2 -0.00037 -0.00043 0.00003
Sc3 0.00019 0.00057 0.00005
Sc4 -0.00016 -0.00004 0.00043
Sc5 -0.00015 0.00018 -0.00006
Sc6 0.00055 0.00007 -0.00025
Sc7 -0.00034 -0.00014 0.00013
Sc8 0.00026 -0.00021 0.00001
Sc9 -0.00017 -0.00010 0.00039
Sc10 0.00001 -0.00032 0.00005
Sb1 -0.00105 0.00068 -0.00002
Sb2 0.00003 0.00003 0.00006
Sb3 0.00129 -0.00066 -0.00071
Sb4 0.00000 0.00005 0.00005

H29 moved by 0.00109 0.00158 -0.01488; energy -48076.243808
H1 -0.00002 0.00000 -0.00008
H2 0.00014 0.00008 -0.00009
H3 0.00026 -0.00007 0.00037
H4 0.00131 0.00217 0.00305
H5 0.00003 0.00019 0.00009
H6 -0.00062 0.00015 -0.00074
H7 -0.00005 0.00008 -0.00025
H8 0.00028 0.00003 -0.00003
H9 -0.00107 -0.00223 -0.00283
H10 0.00014 -0.00033 -0.00040
H11 -0.00028 -0.00008 0.00027
H12 -0.00019 -0.00005 -0.00035
H13 -0.00044 0.00019 -0.00023
H14 0.00063 -0.00034 0.00010
H15 0.00015 0.00016 0.00012
H16 0.00025 -0.00001 0.00013
H17 -0.00005 -0.00014 -0.00011
H18 0.00022 -0.00006 -0.00015
H19 -0.00053 0.00059 -0.00110
H20 -0.00027 -0.00016 0.00006
H21 0.00014 0.00015 0.00003
H22 -0.00003 -0.00003 0.00000
H23 0.00022 -0.00003 -0.00015
H24 0.00031 -0.00010 -0.00013
H25 -0.00020 0.00041 0.00002
H26 -0.00045 -0.00003 0.00000
H27 0.00180 0.00012 0.00040
H28 0.00009 -0.00029 -0.00022
H29 0.20495 0.02366 0.12225
H30 0.00018 -0.00026 0.00022
H31 0.00015 0.00027 -0.00137
H32 -0.00002 -0.00005 -0.00001
H33 0.00011 0.00008 0.00013
H34 0.00048 -0.00044 0.00121
H35 -0.00186 -0.00037 -0.00073
H36 -0.00030 0.00015 -0.00007
H37 0.00018 0.00006 0.00031
H38 -0.00016 0.00021 -0.00054
H39 0.00009 -0.00021 -0.00019
H40 0.00015 0.00019 -0.00028
H41 -0.20482 -0.02363 -0.12100
H42 0.00004 0.00021 0.00003
Sc1 0.00054 0.00003 0.00017
Sc2 -0.00037 -0.00010 0.00000
Sc3 0.00020 0.00055 0.00025
Sc4 -0.00015 -0.00003 0.00050
Sc5 -0.00016 0.00017 0.00006
Sc6 0.00046 0.00008 -0.00035
Sc7 -0.00035 -0.00047 0.00002
Sc8 0.00026 -0.00018 0.00020
Sc9 -0.00016 -0.00011 0.00046
Sc10 0.00001 -0.00031 0.00020
Sb1 -0.00176 -0.00077 0.00085
Sb2 0.00002 0.00003 0.00001
Sb3 0.00053 0.00077 0.00015
Sb4 0.00002 0.00005 -0.00002

H30 moved by 0.01499 0.00000 -0.00042; energy -48076.243829
H1 0.00090 0.00032 0.00056
H2 0.00023 0.00016 -0.00009
H3 0.00074 -0.00016 0.00045
H4 0.00128 0.00199 0.00289
H5 0.00004 0.00022 0.00008
H6 0.00015 0.00070 -0.00031
H7 -0.00004 0.00012 -0.00026
H8 0.00028 0.00003 -0.00001
H9 -0.00093 -0.00228 -0.00252
H10 -0.00007 0.00003 0.00026
H11 -0.00027 -0.00008 0.00031
H12 -0.00021 -0.00005 -0.00030
H13 -0.00063 0.00025 0.00029
H14 0.00114 0.00013 0.00038
H15 0.00009 0.00016 0.00004
H16 0.00025 -0.00001 0.00017
H17 -0.00005 -0.00014 -0.00013
H18 0.00022 -0.00007 -0.00013
H19 -0.00041 0.00097 -0.00171
H20 -0.00022 -0.00016 0.00001
H21 0.00023 0.00018 -0.00007
H22 0.00003 -0.00004 0.00000
H23 0.00014 -0.00003 -0.00007
H24 0.00027 -0.00010 -0.00010
H25 0.09653 -0.09428 -0.18196
H26 -0.00045 -0.00003 0.00004
H27 0.00185 0.00007 0.00056
H28 0.00007 -0.00030 -0.00016
H29 0.00212 0.00012 0.00152
H30 -0.10009 0.09320 0.18171
H31 -0.00006 -0.00009 -0.00069
H32 -0.00001 -0.00007 0.00005
H33 0.00011 0.00010 0.00014
H34 0.00092 -0.00035 0.00146
H35 -0.00177 -0.00036 -0.00073
H36 -0.00034 0.00015 -0.00006
H37 0.00018 0.00006 0.00034
H38 -0.00015 0.00017 -0.00054
H39 0.00014 -0.00019 -0.00017
H40 0.00047 0.00002 -0.00063
H41 -0.00236 -0.00026 -0.00169
H42 0.00004 0.00022 0.00002
Sc1 0.00042 0.00004 0.00014
Sc2 -0.00038 -0.00026 -0.00002
Sc3 0.00020 0.00029 -0.00003
Sc4 -0.00016 -0.00004 0.00045
Sc5 -0.00010 0.00021 0.00006
Sc6 0.00052 0.00007 -0.00032
Sc7 -0.00036 -0.00030 0.00005
Sc8 0.00002 0.00000 0.00033
Sc9 -0.00017 -0.00010 0.00039
Sc10 0.00011 -0.00034 0.00015
Sb1 -0.00136 -0.00006 0.00029
Sb2 0.00002 0.00004 0.00004
Sb3 0.00090 0.00008 -0.00034
Sb4 0.00002 0.00005 0.00002

H30 moved by -0.01499 0.00000 0.00042; energy -48076.243859
H1 -0.00093 -0.00033 -0.00075
H2 0.00005 0.00001 0.00007
H3 -0.00019 0.00001 0.00038
H4 0.00124 0.00219 0.00315
H5 0.00002 0.00018 0.00012
H6 -0.00174 -0.00038 -0.00129
H7 -0.00004 0.00011 -0.00026
H8 0.00027 0.00003 -0.00002
H9 -0.00107 -0.00214 -0.00277
H10 -0.00006 0.00004 0.00022
H11 -0.00028 -0.00009 0.00026
H12 -0.00018 -0.00005 -0.00037
H13 -0.00025 0.00012 0.00002
H14 0.00011 -0.00039 0.00063
H15 0.00023 0.00017 0.00026
H16 0.00025 -0.00001 0.00015
H17 -0.00006 -0.00014 -0.00013
H18 0.00021 -0.00007 -0.00013
H19 -0.00058 0.00024 -0.00052
H20 -0.00023 -0.00015 0.00001
H21 0.00002 0.00013 0.00014
H22 -0.00008 -0.00001 0.00000
H23 0.00029 -0.00003 -0.00018
H24 0.00034 -0.00010 -0.00011
H25 -0.08969 0.09693 0.18551
H26 -0.00046 -0.00003 0.00000
H27 0.00179 0.00023 0.00024
H28 0.00007 -0.00030 -0.00020
H29 0.00209 0.00007 0.00147
H30 0.09314 -0.09556 -0.18476
H31 -0.00004 -0.00009 -0.00073
H32 -0.00003 -0.00004 -0.00005
H33 0.00012 0.00006 0.00016
H34 -0.00003 -0.00058 0.00100
H35 -0.00198 -0.00046 -0.00065
H36 -0.00027 0.00016 -0.00005
H37 0.00018 0.00006 0.00032
H38 -0.00015 0.00018 -0.00055
H39 0.00014 -0.00020 -0.00019
H40 0.00029 0.00031 -0.00038
H41 -0.00231 -0.00008 -0.00150
H42 0.00004 0.00020 0.00005
Sc1 0.00039 0.00004 0.00020
Sc2 -0.00035 -0.00025 0.00004
Sc3 0.00019 0.00084 0.00034
Sc4 -0.00014 -0.00004 0.00047
Sc5 -0.00021 0.00013 -0.00008
Sc6 0.00049 0.00007 -0.00027
Sc7 -0.00033 -0.00031 0.00011
Sc8 0.00049 -0.00040 -0.00008
Sc9 -0.00016 -0.00011 0.00047
Sc10 -0.00008 -0.00028 0.00009
Sb1 -0.00145 -0.00004 0.00055
Sb2 0.00002 0.00003 0.00003
Sb3 0.00092 0.00004 -0.00021
Sb4 0.00001 0.00005 0.00001

H30 moved by 0.00000 0.01500 -0.00002; energy -48076.243900
H1 0.00021 -0.00017 -0.00004
H2 0.00013 -0.00029 0.00013
H3 0.00020 0.00076 0.00039
H4 0.00124 0.00228 0.00322
H5 0.00003 0.00018 0.00013
H6 -0.00022 0.00037 -0.00058
H7 -0.00004 0.00012 -0.00027
H8 0.00027 0.00003 -0.00002
H9 -0.00114 -0.00221 -0.00281
H10 -0.00006 0.00004 0.00025
H11 -0.00028 -0.00009 0.00026
H12 -0.00019 -0.00003 -0.00038
H13 -0.00025 0.00059 -0.00024
H14 0.00048 -0.00017 0.00037
H15 0.00023 0.00020 0.00023
H16 0.00025 -0.00001 0.00015
H17 -0.00006 -0.00014 -0.00013
H18 0.00022 -0.00006 -0.00013
H19 -0.00015 0.00101 -0.00167
H20 -0.00022 -0.00016 0.00001
H21 0.00030 0.00024 0.00022
H22 -0.00002 0.00001 0.00005
H23 0.00022 -0.00002 -0.00011
H24 0.00032 -0.00010 -0.00012
H25 -0.09155 0.09079 0.18191
H26 -0.00045 -0.00003 0.00006
H27 0.00175 0.00023 0.00027
H28 0.00007 -0.00030 -0.00019
H29 0.00211 0.00009 0.00152
H30 0.09008 -0.09303 -0.18133
H31 -0.00005 -0.00010 -0.00070
H32 -0.00002 -0.00004 -0.00002
H33 0.00007 0.00004 0.00006
H34 0.00119 -0.00031 0.00128
H35 -0.00188 -0.00047 -0.00064
H36 -0.00029 0.00016 -0.00003
H37 0.00018 0.00006 0.00033
H38 -0.00015 0.00017 -0.00055
H39 0.00014 -0.00019 -0.00018
H40 -0.00016 0.00053 0.00026
H41 -0.00236 -0.00017 -0.00165
H42 0.00005 0.00022 0.00001
Sc1 0.00041 0.00003 0.00015
Sc2 -0.00037 -0.00027 0.00003
Sc3 0.00014 0.00087 0.00061
Sc4 -0.00015 -0.00002 0.00045
Sc5 -0.00011 0.00011 -0.00002
Sc6 0.00050 0.00009 -0.00027
Sc7 -0.00035 -0.00030 0.00011
Sc8 0.00043 -0.00033 -0.00110
Sc9 -0.00017 -0.00012 0.00044
Sc10 0.00000 -0.00023 0.00014
Sb1 -0.00144 0.00003 0.00053
Sb2 0.00002 0.00003 0.00004
Sb3 0.00089 0.00000 -0.00020
Sb4 0.00002 0.00005 0.00000

H30 moved by 0.00000 -0.01500 0.00002; energy -48076.243870
H1 -0.00023 0.00018 -0.00012
H2 0.00014 0.00046 -0.00013
H3 0.00033 -0.00093 0.00044
H4 0.00128 0.00189 0.00282
H5 0.00004 0.00022 0.00007
H6 -0.00139 -0.00008 -0.00102
H7 -0.00004 0.00011 -0.00025
H8 0.00028 0.00003 -0.00001
H9 -0.00086 -0.00220 -0.00247
H10 -0.00006 0.00002 0.00023
H11 -0.00028 -0.00007 0.00032
H12 -0.00020 -0.00007 -0.00030
H13 -0.00064 -0.00021 0.00055
H14 0.00075 -0.00010 0.00064
H15 0.00009 0.00013 0.00006
H16 0.00025 -0.00001 0.00016
H17 -0.00005 -0.00014 -0.00013
H18 0.00021 -0.00007 -0.00013
H19 -0.00084 0.00019 -0.00056
H20 -0.00023 -0.00016 0.00002
H21 -0.00004 0.00007 -0.00016
H22 -0.00003 -0.00006 -0.00005
H23 0.00020 -0.00003 -0.00015
H24 0.00028 -0.00011 -0.00009
H25 0.08951 -0.09741 -0.17862
H26 -0.00046 -0.00002 -0.00002
H27 0.00189 0.00007 0.00053
H28 0.00007 -0.00030 -0.00017
H29 0.00210 0.00009 0.00146
H30 -0.08810 0.09996 0.17854
H31 -0.00004 -0.00008 -0.00071
H32 -0.00002 -0.00008 0.00003
H33 0.00017 0.00011 0.00024
H34 -0.00031 -0.00062 0.00118
H35 -0.00187 -0.00035 -0.00074
H36 -0.00032 0.00016 -0.00008
H37 0.00018 0.00006 0.00033
H38 -0.00015 0.00018 -0.00055
H39 0.00014 -0.00020 -0.00018
H40 0.00091 -0.00019 -0.00126
H41 -0.00231 -0.00017 -0.00153
H42 0.00002 0.00020 0.00006
Sc1 0.00041 0.00005 0.00019
Sc2 -0.00037 -0.00025 -0.00001
Sc3 0.00026 0.00027 -0.00032
Sc4 -0.00015 -0.00005 0.00047
Sc5 -0.00020 0.00023 0.00002
Sc6 0.00050 0.00006 -0.00033
Sc7 -0.00035 -0.00032 0.00005
Sc8 0.00009 -0.00008 0.00132
Sc9 -0.00016 -0.00009 0.00041
Sc10 0.00003 -0.00040 0.00011
Sb1 -0.00138 -0.00014 0.00030
Sb2 0.00003 0.00004 0.00003
Sb3 0.00094 0.00012 -0.00034
Sb4 0.00001 0.00005 0.00003

H30 moved by -0.00109 -0.00158 0.01488; energy -48076.242087
H1 0.00028 -0.00002 -0.00018
H2 0.00009 -0.00002 0.00042
H3 0.00019 -0.00013 0.00042
H4 0.00120 0.00231 0.00308
H5 0.00000 0.00018 0.00018
H6 -0.00057 0.00026 -0.00102
H7 -0.00005 0.00011 -0.00027
H8 0.00026 0.00003 -0.00003
H9 -0.00088 -0.00239 -0.00253
H10 -0.00006 0.00003 0.00022
H11 -0.00028 -0.00010 0.00026
H12 -0.00015 -0.00006 -0.00045
H13 -0.00029 -0.00015 -0.00003
H14 0.00003 -0.00032 0.00057
H15 0.00010 0.00028 0.00011
H16 0.00025 -0.00001 0.00014
H17 -0.00006 -0.00015 -0.00012
H18 0.00023 -0.00006 -0.00013
H19 -0.00060 0.00029 -0.00084
H20 -0.00023 -0.00014 0.00002
H21 0.00032 0.00031 0.00040
H22 -0.00011 0.00010 -0.00009
H23 0.00029 0.00000 -0.00011
H24 0.00034 -0.00012 -0.00004
H25 -0.17758 0.18581 0.34828
H26 -0.00046 -0.00002 -0.00002
H27 0.00175 0.00004 0.00040
H28 0.00007 -0.00031 -0.00019
H29 0.00210 0.00011 0.00147
H30 0.17762 -0.18548 -0.34844
H31 -0.00007 -0.00008 -0.00063
H32 -0.00004 -0.00005 -0.00006
H33 0.00008 0.00000 0.00015
H34 0.00032 -0.00033 0.00098
H35 -0.00174 -0.00033 -0.00056
H36 -0.00024 0.00016 0.00000
H37 0.00018 0.00006 0.00031
H38 -0.00014 0.00017 -0.00054
H39 0.00014 -0.00018 -0.00019
H40 0.00034 0.00027 -0.00053
H41 -0.00231 -0.00018 -0.00153
H42 0.00001 0.00021 0.00004
Sc1 0.00040 -0.00003 0.00019
Sc2 -0.00034 -0.00026 0.00000
Sc3 0.00017 0.00125 0.00035
Sc4 -0.00015 -0.00005 0.00045
Sc5 -0.00005 0.00024 -0.00023
Sc6 0.00050 0.00015 -0.00029
Sc7 -0.00036 -0.00030 0.00012
Sc8 0.00029 -0.00081 0.00002
Sc9 -0.00016 -0.00009 0.00048
Sc10 -0.00001 -0.00033 -0.00020
Sb1 -0.00150 -0.00006 0.00058
Sb2 0.00002 0.00003 0.00005
Sb3 0.00091 0.00008 -0.00025
Sb4 0.00000 0.00006 0.00003

H30 moved by 0.00109 0.00158 -0.01488; energy -48076.242159
H1 -0.00030 0.00003 0.00003
H2 0.00018 0.00019 -0.00044
H3 0.00033 0.00002 0.00049
H4 0.00131 0.00187 0.00296
H5 0.00007 0.00022 0.00003
H6 -0.00105 0.00003 -0.00058
H7 -0.00003 0.00011 -0.00025
H8 0.00029 0.00003 0.00000
H9 -0.00112 -0.00201 -0.00276
H10 -0.00007 0.00003 0.00026
H11 -0.00027 -0.00007 0.00032
H12 -0.00024 -0.00004 -0.00021
H13 -0.00059 0.00052 0.00034
H14 0.00120 0.00005 0.00044
H15 0.00022 0.00004 0.00018
H16 0.00025 -0.00001 0.00017
H17 -0.00005 -0.00013 -0.00013
H18 0.00020 -0.00007 -0.00013
H19 -0.00038 0.00092 -0.00140
H20 -0.00022 -0.00017 0.00001
H21 -0.00007 0.00000 -0.00035
H22 0.00006 -0.00015 0.00009
H23 0.00014 -0.00006 -0.00014
H24 0.00026 -0.00009 -0.00018
H25 0.16157 -0.16591 -0.33138
H26 -0.00044 -0.00004 0.00007
H27 0.00189 0.00026 0.00039
H28 0.00007 -0.00029 -0.00017
H29 0.00211 0.00008 0.00152
H30 -0.16165 0.16583 0.33201
H31 -0.00002 -0.00009 -0.00079
H32 0.00000 -0.00007 0.00007
H33 0.00016 0.00015 0.00015
H34 0.00058 -0.00060 0.00147
H35 -0.00200 -0.00049 -0.00082
H36 -0.00037 0.00016 -0.00011
H37 0.00018 0.00006 0.00035
H38 -0.00016 0.00018 -0.00055
H39 0.00014 -0.00021 -0.00017
H40 0.00042 0.00006 -0.00048
H41 -0.00236 -0.00015 -0.00165
H42 0.00007 0.00021 0.00003
Sc1 0.00041 0.00011 0.00015
Sc2 -0.00040 -0.00026 0.00002
Sc3 0.00022 -0.00017 -0.00006
Sc4 -0.00016 -0.00002 0.00047
Sc5 -0.00027 0.00010 0.00023
Sc6 0.00050 0.00000 -0.00031
Sc7 -0.00033 -0.00031 0.00003
Sc8 0.00022 0.00045 0.00020
Sc9 -0.00018 -0.00012 0.00036
Sc10 0.00003 -0.00029 0.00045
Sb1 -0.00132 -0.00004 0.00026
Sb2 0.00002 0.00004 0.00002
Sb3 0.00091 0.00004 -0.00029
Sb4 0.00002 0.00005 0.00000

H31 moved by 0.01499 0.00000 -0.00042; energy -48076.243468
H1 0.00031 0.00000 -0.00021
H2 0.00014 0.00009 -0.00006
H3 0.00023 -0.00007 0.00033
H4 0.00126 0.00209 0.00303
H5 -0.00017 0.00020 -0.00035
H6 -0.00081 0.00014 -0.00078
H7 0.00071 0.00012 -0.00008
H8 0.00022 0.00003 -0.00011
H9 -0.00101 -0.00221 -0.00266
H10 -0.00049 0.00005 0.00042
H11 -0.00034 -0.00007 0.00002
H12 -0.00016 -0.00005 -0.00038
H13 -0.00039 0.00015 0.00014
H14 0.00062 -0.00013 0.00046
H15 0.00012 0.00025 -0.00001
H16 0.00016 -0.00003 -0.00012
H17 -0.00030 -0.00020 0.00075
H18 -0.00046 -0.00007 -0.00085
H19 -0.00049 0.00059 -0.00109
H20 -0.00048 -0.00009 0.00091
H21 -0.00015 0.00016 -0.00013
H22 0.00014 -0.00002 -0.00011
H23 0.00024 -0.00001 -0.00025
H24 0.00033 -0.00012 -0.00023
H25 -0.00021 0.00037 0.00010
H26 -0.00052 -0.00004 -0.00024
H27 0.00187 -0.00022 0.00008
H28 0.00039 0.00045 -0.00129
H29 0.00231 0.00038 0.00131
H30 0.00018 -0.00023 0.00018
H31 -0.15073 -0.00007 0.03420
H32 -0.00005 -0.00006 -0.00008
H33 0.00008 -0.00001 0.00000
H34 0.00047 -0.00044 0.00120
H35 -0.00134 -0.00006 -0.00029
H36 -0.00024 0.00016 -0.00050
H37 0.00009 0.00008 0.00006
H38 -0.00012 0.00017 -0.00060
H39 0.00046 -0.00095 -0.00129
H40 0.00035 0.00019 -0.00049
H41 -0.00194 -0.00057 -0.00112
H42 -0.00015 0.00021 -0.00004
Sc1 0.00145 0.00131 -0.00013
Sc2 0.00263 -0.00025 0.00596
Sc3 0.00026 0.00116 0.00095
Sc4 0.00001 -0.00004 0.00153
Sc5 -0.00029 0.00017 0.00089
Sc6 0.00157 -0.00121 -0.00060
Sc7 -0.00018 -0.00031 -0.00094
Sc8 0.00032 -0.00079 0.00090
Sc9 -0.00027 -0.00010 0.00085
Sc10 -0.00003 -0.00031 0.00118
Sb1 0.14313 0.00008 -0.03678
Sb2 0.00010 -0.00051 -0.00156
Sb3 0.00110 0.00002 -0.00028
Sb4 0.00009 0.00059 -0.00158

H31 moved by -0.01499 0.00000 0.00042; energy -48076.243545
H1 -0.00035 0.00000 0.00005
H2 0.00014 0.00008 0.00005
H3 0.00030 -0.00007 0.00052
H4 0.00125 0.00209 0.00301
H5 0.00024 0.00020 0.00057
H6 -0.00081 0.00015 -0.00083
H7 -0.00078 0.00011 -0.00042
H8 0.00032 0.00003 0.00009
H9 -0.00099 -0.00220 -0.00263
H10 0.00036 0.00001 0.00007
H11 -0.00021 -0.00010 0.00057
H12 -0.00022 -0.00005 -0.00029
H13 -0.00049 0.00021 0.00016
H14 0.00059 -0.00014 0.00055
H15 0.00020 0.00008 0.00030
H16 0.00034 0.00001 0.00046
H17 0.00019 -0.00007 -0.00104
H18 0.00089 -0.00006 0.00061
H19 -0.00049 0.00062 -0.00114
H20 0.00002 -0.00024 -0.00093
H21 0.00043 0.00016 0.00020
H22 -0.00021 -0.00002 0.00011
H23 0.00019 -0.00005 0.00000
H24 0.00028 -0.00008 0.00002
H25 -0.00025 0.00036 0.00001
H26 -0.00038 -0.00001 0.00030
H27 0.00176 0.00052 0.00071
H28 -0.00022 -0.00109 0.00099
H29 0.00190 -0.00019 0.00166
H30 0.00021 -0.00023 0.00023
H31 0.14114 -0.00011 -0.03226
H32 0.00001 -0.00006 0.00009
H33 0.00016 0.00016 0.00031
H34 0.00043 -0.00048 0.00125
H35 -0.00240 -0.00077 -0.00110
H36 -0.00037 0.00016 0.00041
H37 0.00027 0.00004 0.00063
H38 -0.00017 0.00018 -0.00048
H39 -0.00015 0.00060 0.00099
H40 0.00040 0.00014 -0.00052
H41 -0.00272 0.00024 -0.00207
H42 0.00024 0.00021 0.00012
Sc1 -0.00061 -0.00131 0.00037
Sc2 -0.00349 -0.00027 -0.00617
Sc3 0.00013 -0.00005 -0.00067
Sc4 -0.00032 -0.00003 -0.00066
Sc5 -0.00002 0.00017 -0.00092
Sc6 -0.00055 0.00144 -0.00010
Sc7 -0.00054 -0.00030 0.00109
Sc8 0.00020 0.00041 -0.00071
Sc9 -0.00005 -0.00011 -0.00003
Sc10 0.00005 -0.00031 -0.00096
Sb1 -0.13644 -0.00017 0.03458
Sb2 -0.00006 0.00058 0.00169
Sb3 0.00074 0.00010 -0.00029
Sb4 -0.00006 -0.00049 0.00168

H31 moved by 0.00000 0.01500 -0.00002; energy -48076.244488
H1 -0.00001 0.00001 -0.00008
H2 0.00014 0.00009 -0.00001
H3 0.00026 -0.00008 0.00042
H4 0.00126 0.00210 0.00302
H5 0.00003 0.00015 0.00010
H6 -0.00081 0.00015 -0.00080
H7 -0.00003 0.00020 -0.00026
H8 0.00028 0.00023 -0.00001
H9 -0.00100 -0.00222 -0.00266
H10 -0.00007 -0.00063 0.00024
H11 -0.00028 -0.00009 0.00031
H12 -0.00019 -0.00004 -0.00034
H13 -0.00042 0.00017 0.00015
H14 0.00061 -0.00014 0.00050
H15 0.00016 0.00016 0.00014
H16 0.00021 -0.00008 0.00043
H17 -0.00009 0.00127 -0.00200
H18 0.00021 -0.00020 -0.00013
H19 -0.00048 0.00060 -0.00112
H20 -0.00019 0.00129 0.00194
H21 0.00013 0.00014 0.00003
H22 -0.00002 -0.00002 0.00000
H23 0.00020 -0.00002 -0.00014
H24 0.00031 -0.00009 -0.00010
H25 -0.00023 0.00038 0.00005
H26 -0.00045 -0.00003 0.00000
H27 0.00194 0.00043 0.00069
H28 -0.00068 -0.00038 -0.00081
H29 0.00195 0.00033 0.00113
H30 0.00020 -0.00024 0.00021
H31 0.00049 -0.01573 -0.00064
H32 -0.00002 0.00000 0.00000
H33 0.00012 0.00007 0.00016
H34 0.00043 -0.00048 0.00122
H35 -0.00201 -0.00038 -0.00064
H36 -0.00031 0.00012 -0.00006
H37 0.00021 -0.00001 0.00006
H38 -0.00015 0.00031 -0.00055
H39 0.00090 -0.00028 0.00044
H40 0.00037 0.00018 -0.00052
H41 -0.00225 0.00001 -0.00161
H42 0.00004 0.00021 0.00003
Sc1 0.00145 0.00076 0.00047
Sc2 -0.00036 0.00375 -0.00012
Sc3 0.00016 0.00056 0.00008
Sc4 -0.00015 0.00011 0.00046
Sc5 -0.00016 0.00002 0.00001
Sc6 -0.00057 0.00079 -0.00059
Sc7 -0.00033 -0.00014 0.00008
Sc8 0.00030 -0.00019 0.00018
Sc9 -0.00017 -0.00036 0.00042
Sc10 0.00001 -0.00021 0.00013
Sb1 -0.00203 0.00883 0.00049
Sb2 0.00000 -0.00008 -0.00001
Sb3 0.00107 -0.00132 -0.00028
Sb4 0.00004 -0.00006 0.00007

H31 moved by 0.00000 -0.01500 0.00002; energy -48076.244491
H1 -0.00001 -0.00001 -0.00008
H2 0.00014 0.00007 0.00000
H3 0.00026 -0.00006 0.00042
H4 0.00126 0.00208 0.00302
H5 0.00003 0.00025 0.00010
H6 -0.00081 0.00015 -0.00080
H7 -0.00004 0.00002 -0.00026
H8 0.00028 -0.00017 -0.00002
H9 -0.00100 -0.00219 -0.00263
H10 -0.00004 0.00070 0.00024
H11 -0.00027 -0.00008 0.00026
H12 -0.00019 -0.00006 -0.00034
H13 -0.00046 0.00020 0.00015
H14 0.00061 -0.00014 0.00050
H15 0.00016 0.00017 0.00016
H16 0.00029 0.00006 -0.00011
H17 -0.00003 -0.00158 0.00180
H18 0.00022 0.00007 -0.00013
H19 -0.00050 0.00061 -0.00111
H20 -0.00026 -0.00157 -0.00185
H21 0.00013 0.00017 0.00003
H22 -0.00002 -0.00003 0.00000
H23 0.00022 -0.00004 -0.00012
H24 0.00029 -0.00011 -0.00012
H25 -0.00023 0.00035 0.00006
H26 -0.00046 -0.00002 0.00004
H27 0.00170 -0.00013 0.00010
H28 0.00083 -0.00022 0.00046
H29 0.00226 -0.00014 0.00184
H30 0.00019 -0.00022 0.00020
H31 0.00052 0.01555 -0.00097
H32 -0.00002 -0.00012 0.00000
H33 0.00012 0.00008 0.00014
H34 0.00046 -0.00045 0.00123
H35 -0.00174 -0.00044 -0.00075
H36 -0.00031 0.00019 -0.00005
H37 0.00014 0.00012 0.00060
H38 -0.00015 0.00004 -0.00055
H39 -0.00061 -0.00011 -0.00080
H40 0.00039 0.00015 -0.00049
H41 -0.00242 -0.00034 -0.00157
H42 0.00004 0.00021 0.00004
Sc1 -0.00066 -0.00071 -0.00012
Sc2 -0.00036 -0.00427 -0.00005
Sc3 0.00023 0.00056 0.00023
Sc4 -0.00016 -0.00018 0.00046
Sc5 -0.00015 0.00032 0.00000
Sc6 0.00155 -0.00061 0.00001
Sc7 -0.00035 -0.00047 0.00010
Sc8 0.00022 -0.00020 0.00003
Sc9 -0.00016 0.00014 0.00043
Sc10 0.00001 -0.00042 0.00012
Sb1 -0.00194 -0.00893 0.00055
Sb2 0.00004 0.00014 0.00009
Sb3 0.00078 0.00144 -0.00025
Sb4 -0.00001 0.00016 -0.00003

H31 moved by -0.00109 -0.00158 0.01488; energy -48076.244281
H1 -0.00008 -0.00001 -0.00007
H2 0.00013 0.00008 0.00021
H3 0.00028 -0.00005 0.00066
H4 0.00124 0.00209 0.00303
H5 0.00010 0.00020 0.00020
H6 -0.00078 0.00016 -0.00087
H7 -0.00037 0.00011 0.00054
H8 0.00007 0.00001 -0.00001
H9 -0.00099 -0.00222 -0.00264
H10 0.00011 0.00009 -0.00027
H11 -0.00021 -0.00008 0.00044
H12 -0.00025 -0.00005 -0.00026
H13 -0.00053 0.00027 0.00017
H14 0.00055 -0.00015 0.00057
H15 0.00020 0.00014 0.00029
H16 0.00016 -0.00022 0.00033
H17 0.00052 -0.00085 0.00049
H18 0.00077 -0.00005 -0.00093
H19 -0.00045 0.00059 -0.00120
H20 0.00034 0.00023 0.00020
H21 0.00018 0.00016 0.00008
H22 -0.00007 -0.00002 0.00005
H23 0.00017 0.00002 -0.00003
H24 0.00026 -0.00015 0.00000
H25 -0.00027 0.00034 -0.00012
H26 -0.00039 -0.00003 0.00017
H27 0.00200 0.00095 0.00097
H28 0.00040 -0.00124 0.00056
H29 0.00219 -0.00064 0.00214
H30 0.00022 -0.00023 0.00029
H31 0.04231 0.00169 -0.04181
H32 0.00005 -0.00007 0.00011
H33 0.00016 0.00010 0.00028
H34 0.00038 -0.00051 0.00123
H35 -0.00242 -0.00062 -0.00085
H36 -0.00036 0.00016 0.00011
H37 0.00008 0.00027 0.00055
H38 -0.00045 0.00017 -0.00042
H39 0.00031 0.00077 0.00043
H40 0.00042 0.00008 -0.00048
H41 -0.00263 -0.00009 -0.00190
H42 0.00013 0.00021 0.00006
Sc1 0.00444 0.00010 0.00070
Sc2 -0.00554 -0.00067 0.01478
Sc3 0.00021 0.00054 -0.00038
Sc4 0.00011 -0.00005 0.00049
Sc5 0.00002 0.00019 -0.00050
Sc6 0.00472 -0.00011 0.00035
Sc7 -0.00017 -0.00032 0.00083
Sc8 0.00028 -0.00017 -0.00045
Sc9 -0.00018 -0.00009 0.00023
Sc10 -0.00002 -0.00033 -0.00068
Sb1 -0.04898 -0.00113 0.02053
Sb2 0.00015 0.00074 0.00089
Sb3 0.00136 0.00028 0.00023
Sb4 0.00014 -0.00063 0.00087

H31 moved by 0.00109 0.00158 -0.01488; energy -48076.244289
H1 0.00006 0.00001 -0.00010
H2 0.00014 0.00008 -0.00021
H3 0.00025 -0.00009 0.00020
H4 0.00127 0.00209 0.00301
H5 -0.00003 0.00019 0.00000
H6 -0.00083 0.00013 -0.00073
H7 0.00023 0.00012 -0.00107
H8 0.00049 0.00006 -0.00002
H9 -0.00101 -0.00219 -0.00265
H10 -0.00023 -0.00003 0.00074
H11 -0.00034 -0.00009 0.00014
H12 -0.00014 -0.00005 -0.00041
H13 -0.00035 0.00010 0.00014
H14 0.00067 -0.00012 0.00043
H15 0.00012 0.00019 0.00001
H16 0.00034 0.00020 -0.00002
H17 -0.00062 0.00052 -0.00071
H18 -0.00031 -0.00008 0.00068
H19 -0.00053 0.00063 -0.00104
H20 -0.00078 -0.00051 -0.00018
H21 0.00008 0.00015 -0.00002
H22 0.00002 -0.00003 -0.00005
H23 0.00025 -0.00008 -0.00023
H24 0.00034 -0.00006 -0.00021
H25 -0.00020 0.00039 0.00023
H26 -0.00052 -0.00002 -0.00013
H27 0.00164 -0.00065 -0.00018
H28 -0.00027 0.00063 -0.00094
H29 0.00202 0.00083 0.00084
H30 0.00017 -0.00024 0.00012
H31 -0.04241 -0.00181 0.03821
H32 -0.00008 -0.00005 -0.00011
H33 0.00008 0.00005 0.00002
H34 0.00052 -0.00042 0.00123
H35 -0.00133 -0.00020 -0.00054
H36 -0.00025 0.00015 -0.00021
H37 0.00027 -0.00016 0.00010
H38 0.00014 0.00018 -0.00066
H39 -0.00005 -0.00114 -0.00081
H40 0.00033 0.00025 -0.00052
H41 -0.00204 -0.00024 -0.00129
H42 -0.00005 0.00021 0.00001
Sc1 -0.00366 -0.00003 -0.00039
Sc2 0.00461 0.00016 -0.01324
Sc3 0.00019 0.00059 0.00068
Sc4 -0.00042 -0.00002 0.00042
Sc5 -0.00032 0.00016 0.00049
Sc6 -0.00376 0.00027 -0.00097
Sc7 -0.00053 -0.00029 -0.00066
Sc8 0.00024 -0.00022 0.00065
Sc9 -0.00015 -0.00012 0.00063
Sc10 0.00004 -0.00030 0.00090
Sb1 0.04649 0.00098 -0.01900
Sb2 -0.00011 -0.00065 -0.00079
Sb3 0.00047 -0.00016 -0.00080
Sb4 -0.00011 0.00071 -0.00081

H32 moved by 0.01499 0.00000 -0.00042; energy -48076.243994
H1 0.00035 0.00002 -0.00024
H2 -0.00146 0.00009 0.00153
H3 0.00057 -0.00006 0.00142
H4 0.00124 0.00208 0.00300
H5 -0.00039 0.00020 -0.00042
H6 -0.00083 0.00015 -0.00082
H7 0.00011 0.00011 -0.00002
H8 -0.00023 0.00003 -0.00078
H9 -0.00096 -0.00220 -0.00262
H10 -0.00026 0.00003 0.00028
H11 0.00055 -0.00134 -0.00083
H12 0.01578 -0.00004 0.00295
H13 -0.00045 0.00019 0.00016
H14 0.00063 -0.00014 0.00051
H15 0.00144 -0.00204 -0.00113
H16 0.00049 -0.00053 -0.00004
H17 -0.00015 -0.00009 -0.00011
H18 0.00001 -0.00006 -0.00023
H19 -0.00049 0.00061 -0.00111
H20 -0.00032 -0.00021 0.00003
H21 -0.00013 0.00014 -0.00023
H22 -0.00015 -0.00003 0.00018
H23 0.00157 -0.00018 -0.00067
H24 0.00164 0.00006 -0.00065
H25 -0.00025 0.00036 0.00009
H26 0.00037 0.00121 -0.00108
H27 0.00181 0.00015 0.00040
H28 0.00016 -0.00016 -0.00006
H29 0.00210 0.00009 0.00149
H30 0.00020 -0.00023 0.00018
H31 -0.00007 -0.00009 -0.00065
H32 -0.08061 -0.00011 0.01490
H33 0.00139 0.00228 -0.00114
H34 0.00045 -0.00046 0.00122
H35 -0.00187 -0.00041 -0.00069
H36 0.00020 0.00016 -0.00034
H37 0.00041 0.00058 0.00012
H38 -0.00019 0.00017 -0.00065
H39 0.00023 -0.00033 -0.00006
H40 0.00040 0.00016 -0.00052
H41 -0.00233 -0.00017 -0.00160
H42 0.00026 0.00022 0.00005
Sc1 0.00002 0.00047 0.00002
Sc2 0.00029 -0.00026 -0.00026
Sc3 0.01075 -0.00063 0.00076
Sc4 0.00021 -0.00003 0.00183
Sc5 0.02394 0.00013 -0.01219
Sc6 0.00011 -0.00036 -0.00045
Sc7 -0.00006 -0.00031 -0.00062
Sc8 0.01088 0.00109 0.00073
Sc9 0.01055 -0.00012 -0.00617
Sc10 0.00043 -0.00032 -0.00076
Sb1 -0.00140 -0.00005 0.00038
Sb2 0.00106 0.00201 0.00273
Sb3 0.00099 0.00006 -0.00032
Sb4 0.00105 -0.00192 0.00273

H32 moved by -0.01499 0.00000 0.00042; energy -48076.243988
H1 -0.00040 -0.00002 0.00009
H2 0.00172 0.00007 -0.00153
H3 -0.00009 -0.00008 -0.00064
H4 0.00128 0.00210 0.00304
H5 0.00047 0.00020 0.00064
H6 -0.00078 0.00014 -0.00078
H7 -0.00019 0.00011 -0.00050
H8 0.00079 0.00003 0.00075
H9 -0.00104 -0.00221 -0.00268
H10 0.00013 0.00003 0.00019
H11 -0.00113 0.00120 0.00142
H12 -0.01608 -0.00006 -0.00362
H13 -0.00043 0.00018 0.00015
H14 0.00059 -0.00013 0.00050
H15 -0.00107 0.00229 0.00139
H16 0.00001 0.00052 0.00037
H17 0.00004 -0.00019 -0.00015
H18 0.00042 -0.00007 -0.00003
H19 -0.00049 0.00060 -0.00113
H20 -0.00013 -0.00010 -0.00001
H21 0.00041 0.00017 0.00030
H22 0.00010 -0.00002 -0.00018
H23 -0.00116 0.00016 0.00042
H24 -0.00105 -0.00031 0.00043
H25 -0.00021 0.00037 0.00002
H26 -0.00130 -0.00129 0.00114
H27 0.00182 0.00015 0.00040
H28 -0.00002 -0.00044 -0.00029
H29 0.00211 0.00009 0.00149
H30 0.00019 -0.00023 0.00022
H31 -0.00002 -0.00009 -0.00077
H32 0.08284 -0.00001 -0.01595
H33 -0.00111 -0.00205 0.00140
H34 0.00044 -0.00046 0.00123
H35 -0.00187 -0.00041 -0.00069
H36 -0.00083 0.00016 0.00022
H37 -0.00006 -0.00046 0.00055
H38 -0.00010 0.00017 -0.00043
H39 0.00005 -0.00006 -0.00030
H40 0.00036 0.00017 -0.00048
H41 -0.00233 -0.00016 -0.00159
H42 -0.00018 0.00021 0.00002
Sc1 0.00079 -0.00040 0.00031
Sc2 -0.00103 -0.00026 0.00029
Sc3 -0.01013 0.00133 -0.00024
Sc4 -0.00053 -0.00004 -0.00093
Sc5 -0.02694 0.00021 0.01321
Sc6 0.00089 0.00052 -0.00016
Sc7 -0.00063 -0.00030 0.00077
Sc8 -0.01014 -0.00105 -0.00031
Sc9 -0.01096 -0.00009 0.00672
Sc10 -0.00042 -0.00031 0.00101
Sb1 -0.00141 -0.00005 0.00046
Sb2 -0.00100 -0.00196 -0.00266
Sb3 0.00083 0.00006 -0.00022
Sb4 -0.00100 0.00204 -0.00270

H32 moved by 0.00000 0.01500 -0.00002; energy -48076.244224
H1 -0.00001 0.00015 -0.00009
H2 0.00012 0.00373 0.00000
H3 0.00021 -0.00096 0.00039
H4 0.00126 0.00208 0.00301
H5 0.00002 0.00211 0.00009
H6 -0.00081 0.00014 -0.00080
H7 -0.00004 0.00040 -0.00026
H8 0.00027 -0.00017 -0.00001
H9 -0.00101 -0.00219 -0.00263
H10 -0.00006 -0.00002 0.00024
H11 -0.00287 0.00254 0.00312
H12 -0.00024 0.00015 -0.00035
H13 -0.00044 0.00019 0.00015
H14 0.00061 -0.00013 0.00050
H15 -0.00228 0.00419 0.00286
H16 0.00045 -0.00020 0.00039
H17 -0.00015 -0.00018 -0.00012
H18 0.00022 -0.00016 -0.00013
H19 -0.00049 0.00061 -0.00111
H20 -0.00013 -0.00020 0.00000
H21 0.00013 0.00010 0.00004
H22 -0.00002 -0.00025 0.00001
H23 0.00059 -0.00012 -0.00007
H24 -0.00004 -0.00017 -0.00019
H25 -0.00022 0.00034 0.00007
H26 0.00217 0.00258 -0.00285
H27 0.00182 0.00015 0.00040
H28 -0.00001 -0.00028 -0.00032
H29 0.00210 0.00009 0.00149
H30 0.00018 -0.00021 0.00022
H31 -0.00005 -0.00002 -0.00071
H32 -0.00074 -0.05113 -0.00058
H33 0.00255 0.00410 -0.00255
H34 0.00045 -0.00047 0.00123
H35 -0.00188 -0.00041 -0.00069
H36 -0.00030 0.00117 -0.00007
H37 -0.00002 -0.00013 0.00009
H38 -0.00015 0.00012 -0.00054
H39 0.00022 -0.00017 -0.00004
H40 0.00038 0.00015 -0.00050
H41 -0.00233 -0.00017 -0.00160
H42 0.00003 0.00046 0.00003
Sc1 -0.00013 -0.00001 -0.00014
Sc2 -0.00037 -0.00024 0.00001
Sc3 -0.00363 0.00582 -0.00176
Sc4 -0.00015 -0.00049 0.00048
Sc5 -0.00002 0.00801 -0.00004
Sc6 0.00103 0.00005 0.00001
Sc7 -0.00034 0.00000 0.00008
Sc8 0.00483 0.00616 0.00258
Sc9 -0.00020 0.00990 0.00056
Sc10 -0.00001 -0.00039 0.00016
Sb1 -0.00141 -0.00005 0.00042
Sb2 0.00091 0.00166 0.00234
Sb3 0.00091 0.00006 -0.00027
Sb4 -0.00090 0.00165 -0.00232

H32 moved by 0.00000 -0.01500 0.00002; energy -48076.244225
H1 -0.00002 -0.00015 -0.00008
H2 0.00011 -0.00356 0.00000
H3 0.00021 0.00082 0.00040
H4 0.00125 0.00210 0.00303
H5 0.00002 -0.00172 0.00009
H6 -0.00080 0.00015 -0.00080
H7 -0.00004 -0.00017 -0.00025
H8 0.00028 0.00023 -0.00001
H9 -0.00099 -0.00222 -0.00266
H10 -0.00007 0.00008 0.00024
H11 0.00237 -0.00273 -0.00259
H12 -0.00025 -0.00025 -0.00034
H13 -0.00044 0.00018 0.00015
H14 0.00060 -0.00014 0.00051
H15 0.00259 -0.00385 -0.00253
H16 0.00005 0.00018 -0.00008
H17 0.00004 -0.00010 -0.00014
H18 0.00021 0.00003 -0.00013
H19 -0.00049 0.00060 -0.00112
H20 -0.00032 -0.00012 0.00002
H21 0.00013 0.00022 0.00002
H22 -0.00002 0.00020 -0.00001
H23 -0.00013 0.00004 -0.00020
H24 0.00068 -0.00001 -0.00004
H25 -0.00025 0.00039 0.00004
H26 -0.00301 -0.00261 0.00285
H27 0.00182 0.00015 0.00039
H28 0.00015 -0.00032 -0.00004
H29 0.00211 0.00009 0.00150
H30 0.00021 -0.00025 0.00019
H31 -0.00005 -0.00015 -0.00071
H32 -0.00062 0.05100 -0.00050
H33 -0.00232 -0.00397 0.00289
H34 0.00045 -0.00046 0.00123
H35 -0.00187 -0.00041 -0.00069
H36 -0.00031 -0.00086 -0.00006
H37 0.00038 0.00025 0.00057
H38 -0.00015 0.00023 -0.00055
H39 0.00006 -0.00022 -0.00032
H40 0.00037 0.00017 -0.00051
H41 -0.00234 -0.00017 -0.00159
H42 0.00003 -0.00004 0.00004
Sc1 0.00094 0.00008 0.00047
Sc2 -0.00037 -0.00027 0.00000
Sc3 0.00466 -0.00558 0.00259
Sc4 -0.00014 0.00042 0.00046
Sc5 -0.00005 -0.00767 -0.00003
Sc6 -0.00003 0.00010 -0.00061
Sc7 -0.00035 -0.00062 0.00007
Sc8 -0.00367 -0.00566 -0.00185
Sc9 -0.00018 -0.01011 0.00051
Sc10 0.00001 -0.00023 0.00014
Sb1 -0.00141 -0.00005 0.00042
Sb2 -0.00088 -0.00156 -0.00227
Sb3 0.00091 0.00006 -0.00027
Sb4 0.00092 -0.00158 0.00236

H32 moved by -0.00109 -0.00158 0.01488; energy -48076.244145
H1 -0.00020 -0.00003 0.00004
H2 -0.00002 -0.00031 0.00028
H3 0.00628 0.00009 0.00497
H4 0.00128 0.00215 0.00312
H5 -0.00051 -0.00001 -0.00128
H6 -0.00081 0.00012 -0.00079
H7 0.00009 0.00008 0.00015
H8 0.00106 0.00005 0.00125
H9 -0.00100 -0.00230 -0.00264
H10 -0.00051 0.00004 0.00030
H11 -0.00172 0.00174 0.00019
H12 -0.00502 -0.00009 -0.00165
H13 -0.00044 0.00018 0.00010
H14 0.00060 -0.00012 0.00049
H15 -0.00214 0.00443 0.00068
H16 0.00020 0.00106 0.00065
H17 -0.00003 -0.00012 -0.00010
H18 0.00022 -0.00005 -0.00007
H19 -0.00047 0.00059 -0.00105
H20 -0.00021 -0.00017 0.00004
H21 0.00024 0.00018 0.00011
H22 -0.00048 0.00001 0.00003
H23 0.00041 0.00087 -0.00046
H24 0.00057 -0.00097 -0.00041
H25 -0.00028 0.00038 0.00019
H26 -0.00243 -0.00240 0.00050
H27 0.00178 0.00014 0.00040
H28 0.00015 -0.00019 0.00013
H29 0.00207 0.00010 0.00151
H30 0.00025 -0.00026 0.00014
H31 -0.00012 -0.00009 -0.00061
H32 0.01903 0.00529 -0.05924
H33 -0.00269 -0.00505 0.00129
H34 0.00043 -0.00044 0.00117
H35 -0.00184 -0.00040 -0.00070
H36 0.00023 0.00005 -0.00185
H37 0.00018 -0.00097 0.00089
H38 -0.00048 0.00018 -0.00030
H39 0.00020 -0.00031 0.00010
H40 0.00038 0.00017 -0.00046
H41 -0.00231 -0.00017 -0.00161
H42 0.00026 0.00018 0.00021
Sc1 0.00019 0.00042 -0.00066
Sc2 0.00037 -0.00026 -0.00006
Sc3 0.00068 0.00228 0.00938
Sc4 -0.00118 0.00002 0.00274
Sc5 -0.00697 -0.00061 0.01194
Sc6 0.00017 -0.00031 -0.00122
Sc7 -0.00072 -0.00034 -0.00089
Sc8 -0.00020 -0.00314 0.00887
Sc9 -0.00904 -0.00114 0.01860
Sc10 0.00089 -0.00031 0.00286
Sb1 -0.00130 -0.00005 0.00045
Sb2 0.00176 0.00209 0.00092
Sb3 0.00121 0.00007 0.00017
Sb4 0.00194 -0.00235 0.00141

H32 moved by 0.00109 0.00158 -0.01488; energy -48076.244139
H1 0.00018 0.00004 -0.00021
H2 0.00031 0.00047 -0.00030
H3 -0.00564 -0.00022 -0.00406
H4 0.00123 0.00203 0.00292
H5 0.00057 0.00040 0.00148
H6 -0.00080 0.00017 -0.00081
H7 -0.00016 0.00014 -0.00066
H8 -0.00053 0.00001 -0.00132
H9 -0.00100 -0.00211 -0.00265
H10 0.00039 0.00003 0.00017
H11 0.00113 -0.00188 0.00043
H12 0.00448 -0.00002 0.00099
H13 -0.00044 0.00019 0.00020
H14 0.00061 -0.00015 0.00051
H15 0.00246 -0.00410 -0.00042
H16 0.00029 -0.00113 -0.00034
H17 -0.00009 -0.00015 -0.00015
H18 0.00021 -0.00008 -0.00020
H19 -0.00051 0.00062 -0.00119
H20 -0.00024 -0.00015 -0.00001
H21 0.00002 0.00013 -0.00004
H22 0.00043 -0.00005 -0.00003
H23 0.00001 -0.00092 0.00020
H24 0.00004 0.00076 0.00019
H25 -0.00019 0.00035 -0.00007
H26 0.00152 0.00233 -0.00044
H27 0.00185 0.00016 0.00039
H28 0.00000 -0.00040 -0.00049
H29 0.00214 0.00009 0.00148
H30 0.00015 -0.00020 0.00026
H31 0.00004 -0.00008 -0.00081
H32 -0.02002 -0.00520 0.06155
H33 0.00291 0.00517 -0.00100
H34 0.00047 -0.00049 0.00129
H35 -0.00190 -0.00042 -0.00068
H36 -0.00084 0.00026 0.00172
H37 0.00018 0.00113 -0.00024
H38 0.00019 0.00017 -0.00081
H39 0.00009 -0.00008 -0.00046
H40 0.00037 0.00015 -0.00055
H41 -0.00236 -0.00016 -0.00157
H42 -0.00019 0.00024 -0.00014
Sc1 0.00062 -0.00030 0.00102
Sc2 -0.00110 -0.00026 0.00007
Sc3 -0.00013 -0.00141 -0.00896
Sc4 0.00087 -0.00008 -0.00182
Sc5 0.00650 0.00096 -0.01214
Sc6 0.00082 0.00042 0.00065
Sc7 0.00002 -0.00027 0.00105
Sc8 0.00074 0.00281 -0.00867
Sc9 0.00978 0.00092 -0.02003
Sc10 -0.00089 -0.00031 -0.00264
Sb1 -0.00152 -0.00005 0.00039
Sb2 -0.00172 -0.00203 -0.00080
Sb3 0.00061 0.00006 -0.00071
Sb4 -0.00193 0.00247 -0.00134

H33 moved by 0.01499 0.00000 -0.00042; energy -48076.243911
H1 -0.00027 0.00040 0.00019
H2 0.00135 -0.00171 0.00011
H3 0.00146 0.00176 0.00053
H4 0.00116 0.00208 0.00295
H5 0.00123 -0.00227 -0.00234
H6 -0.00085 0.00014 -0.00082
H7 -0.00001 0.00010 -0.00028
H8 0.00014 0.00012 -0.00009
H9 -0.00094 -0.00220 -0.00267
H10 -0.00010 0.00003 0.00027
H11 -0.00032 -0.00008 -0.00239
H12 0.00128 0.00046 -0.00076
H13 -0.00044 0.00017 0.00014
H14 0.00064 -0.00014 0.00049
H15 -0.00061 0.00016 -0.00026
H16 0.00026 -0.00001 -0.00040
H17 -0.00017 -0.00014 -0.00001
H18 0.00008 -0.00015 -0.00020
H19 -0.00047 0.00059 -0.00107
H20 -0.00030 -0.00016 0.00007
H21 0.00124 -0.00007 0.00014
H22 -0.00029 -0.00044 0.00030
H23 0.00173 -0.00004 -0.00202
H24 0.01688 -0.00007 -0.00014
H25 -0.00025 0.00038 0.00008
H26 -0.00043 -0.00003 -0.00045
H27 0.00180 0.00015 0.00040
H28 0.00009 -0.00030 -0.00018
H29 0.00210 0.00009 0.00150
H30 0.00019 -0.00028 0.00016
H31 -0.00008 -0.00009 -0.00068
H32 0.00119 0.00242 -0.00247
H33 -0.09335 0.00027 0.00495
H34 0.00043 -0.00045 0.00119
H35 -0.00186 -0.00041 -0.00070
H36 0.00117 -0.00036 -0.00047
H37 0.00028 0.00006 -0.00005
H38 -0.00011 0.00019 -0.00057
H39 0.00021 -0.00020 -0.00015
H40 0.00038 0.00019 -0.00052
H41 -0.00233 -0.00017 -0.00160
H42 0.00121 0.00051 0.00012
Sc1 0.00035 0.00004 0.00035
Sc2 -0.00046 -0.00021 -0.00018
Sc3 0.03830 0.00047 -0.00882
Sc4 0.00017 0.00061 0.00191
Sc5 0.01447 -0.00742 0.00519
Sc6 0.00061 0.00007 -0.00021
Sc7 -0.00044 -0.00035 -0.00011
Sc8 -0.00014 -0.00022 0.00025
Sc9 0.00016 -0.00075 0.00187
Sc10 0.01441 0.00710 0.00511
Sb1 -0.00143 -0.00006 0.00041
Sb2 0.00007 0.00004 0.00120
Sb3 0.00089 0.00007 -0.00027
Sb4 -0.00027 0.00005 0.00121

H33 moved by -0.01499 0.00000 0.00042; energy -48076.243920
H1 0.00028 -0.00040 -0.00035
H2 -0.00109 0.00185 -0.00010
H3 -0.00096 -0.00186 0.00034
H4 0.00135 0.00210 0.00308
H5 -0.00119 0.00273 0.00259
H6 -0.00077 0.00015 -0.00079
H7 -0.00007 0.00013 -0.00023
H8 0.00041 -0.00005 0.00005
H9 -0.00106 -0.00221 -0.00262
H10 -0.00003 0.00003 0.00021
H11 -0.00023 -0.00008 0.00288
H12 -0.00165 -0.00054 0.00008
H13 -0.00044 0.00020 0.00017
H14 0.00058 -0.00013 0.00052
H15 0.00092 0.00017 0.00055
H16 0.00025 -0.00001 0.00070
H17 0.00006 -0.00014 -0.00025
H18 0.00035 0.00002 -0.00006
H19 -0.00051 0.00062 -0.00117
H20 -0.00015 -0.00016 -0.00004
H21 -0.00100 0.00037 -0.00008
H22 0.00027 0.00039 -0.00030
H23 -0.00130 -0.00001 0.00177
H24 -0.01628 -0.00013 -0.00004
H25 -0.00022 0.00035 0.00003
H26 -0.00048 -0.00003 0.00048
H27 0.00183 0.00015 0.00039
H28 0.00005 -0.00030 -0.00018
H29 0.00212 0.00009 0.00148
H30 0.00020 -0.00019 0.00025
H31 -0.00002 -0.00009 -0.00074
H32 -0.00125 -0.00260 0.00253
H33 0.09083 -0.00012 -0.00359
H34 0.00046 -0.00048 0.00127
H35 -0.00188 -0.00041 -0.00068
H36 -0.00177 0.00065 0.00035
H37 0.00008 0.00006 0.00070
H38 -0.00018 0.00016 -0.00052
H39 0.00007 -0.00019 -0.00021
H40 0.00038 0.00014 -0.00049
H41 -0.00234 -0.00017 -0.00158
H42 -0.00115 -0.00008 -0.00006
Sc1 0.00046 0.00003 -0.00001
Sc2 -0.00028 -0.00030 0.00020
Sc3 -0.03468 0.00064 0.00838
Sc4 -0.00046 -0.00065 -0.00096
Sc5 -0.01502 0.00832 -0.00541
Sc6 0.00039 0.00008 -0.00039
Sc7 -0.00025 -0.00026 0.00026
Sc8 0.00068 -0.00017 -0.00002
Sc9 -0.00048 0.00050 -0.00100
Sc10 -0.01462 -0.00827 -0.00507
Sb1 -0.00139 -0.00004 0.00043
Sb2 -0.00003 0.00003 -0.00109
Sb3 0.00093 0.00005 -0.00027
Sb4 0.00030 0.00005 -0.00116

H33 moved by 0.00000 0.01500 -0.00002; energy -48076.244112
H1 -0.00181 -0.00020 -0.00040
H2 -0.00217 0.00085 0.00059
H3 0.00262 0.00065 -0.00022
H4 0.00125 0.00213 0.00307
H5 -0.00202 0.00426 0.00459
H6 -0.00081 0.00015 -0.00083
H7 -0.00015 0.00013 -0.00046
H8 0.00013 0.00000 -0.00002
H9 -0.00098 -0.00225 -0.00268
H10 0.00004 0.00003 0.00022
H11 -0.00028 -0.00031 0.00030
H12 -0.00081 -0.00035 -0.00101
H13 -0.00045 0.00018 0.00015
H14 0.00063 -0.00010 0.00050
H15 0.00019 0.00261 0.00014
H16 0.00025 -0.00022 0.00015
H17 -0.00005 -0.00015 -0.00013
H18 0.00037 -0.00009 -0.00015
H19 -0.00048 0.00060 -0.00116
H20 -0.00022 -0.00014 0.00001
H21 -0.00030 0.00169 0.00111
H22 0.00181 -0.00020 0.00038
H23 0.00021 0.00276 -0.00014
H24 0.00037 0.00002 -0.00014
H25 -0.00024 0.00037 0.00008
H26 -0.00045 0.00058 0.00003
H27 0.00182 0.00015 0.00040
H28 0.00007 -0.00042 -0.00018
H29 0.00211 0.00009 0.00149
H30 0.00021 -0.00027 0.00012
H31 -0.00013 -0.00009 -0.00069
H32 0.00201 0.00397 -0.00460
H33 0.00149 -0.06608 0.00123
H34 0.00044 -0.00046 0.00125
H35 -0.00187 -0.00041 -0.00069
H36 0.00024 -0.00011 0.00060
H37 0.00018 0.00016 0.00032
H38 -0.00004 0.00019 -0.00035
H39 0.00014 -0.00006 -0.00019
H40 0.00039 0.00016 -0.00048
H41 -0.00233 -0.00017 -0.00159
H42 0.00048 0.00179 -0.00105
Sc1 0.00040 -0.00041 0.00018
Sc2 -0.00046 -0.00024 0.00014
Sc3 -0.00001 0.01123 0.00026
Sc4 -0.00013 0.00055 -0.00120
Sc5 -0.00810 0.01912 -0.00719
Sc6 0.00050 0.00052 -0.00028
Sc7 -0.00024 -0.00027 -0.00001
Sc8 0.00027 -0.00051 0.00012
Sc9 -0.00017 0.00052 0.00212
Sc10 0.00660 0.01675 0.00633
Sb1 -0.00136 -0.00005 0.00046
Sb2 0.00004 -0.00100 0.00005
Sb3 0.00086 0.00007 -0.00031
Sb4 0.00003 0.00226 -0.00004

H33 moved by 0.00000 -0.01500 0.00002; energy -48076.244109
H1 0.00177 0.00022 0.00023
H2 0.00249 -0.00065 -0.00060
H3 -0.00205 -0.00082 0.00107
H4 0.00127 0.00205 0.00297
H5 0.00208 -0.00386 -0.00444
H6 -0.00080 0.00014 -0.00077
H7 0.00007 0.00010 -0.00006
H8 0.00042 0.00006 -0.00002
H9 -0.00102 -0.00216 -0.00261
H10 -0.00016 0.00004 0.00026
H11 -0.00027 0.00015 0.00031
H12 0.00037 0.00023 0.00034
H13 -0.00043 0.00018 0.00016
H14 0.00058 -0.00017 0.00050
H15 0.00017 -0.00228 0.00016
H16 0.00025 0.00020 0.00016
H17 -0.00006 -0.00013 -0.00013
H18 0.00007 -0.00004 -0.00012
H19 -0.00050 0.00061 -0.00107
H20 -0.00022 -0.00018 0.00001
H21 0.00053 -0.00135 -0.00102
H22 -0.00187 0.00014 -0.00040
H23 0.00020 -0.00281 -0.00011
H24 0.00038 -0.00022 -0.00009
H25 -0.00022 0.00036 0.00003
H26 -0.00044 -0.00063 0.00002
H27 0.00182 0.00015 0.00040
H28 0.00007 -0.00018 -0.00018
H29 0.00210 0.00009 0.00149
H30 0.00018 -0.00019 0.00028
H31 0.00004 -0.00008 -0.00073
H32 -0.00206 -0.00409 0.00456
H33 0.00103 0.06624 0.00031
H34 0.00046 -0.00047 0.00121
H35 -0.00187 -0.00041 -0.00069
H36 -0.00090 0.00045 -0.00071
H37 0.00018 -0.00004 0.00033
H38 -0.00026 0.00016 -0.00074
H39 0.00014 -0.00033 -0.00018
H40 0.00037 0.00016 -0.00053
H41 -0.00233 -0.00017 -0.00159
H42 -0.00043 -0.00140 0.00115
Sc1 0.00041 0.00049 0.00016
Sc2 -0.00027 -0.00029 -0.00010
Sc3 0.00010 -0.01010 0.00016
Sc4 -0.00017 -0.00065 0.00213
Sc5 0.00674 -0.01721 0.00652
Sc6 0.00050 -0.00037 -0.00030
Sc7 -0.00044 -0.00033 0.00018
Sc8 0.00024 0.00012 0.00009
Sc9 -0.00015 -0.00070 -0.00127
Sc10 -0.00761 -0.01894 -0.00673
Sb1 -0.00146 -0.00005 0.00038
Sb2 0.00002 0.00107 0.00005
Sb3 0.00096 0.00005 -0.00023
Sb4 0.00001 -0.00216 0.00002

H33 moved by -0.00109 -0.00158 0.01488; energy -48076.244350
H1 -0.00161 0.00022 0.00004
H2 0.00233 -0.00132 -0.00134
H3 0.00195 0.00113 -0.00081
H4 0.00117 0.00210 0.00301
H5 -0.00105 0.00262 0.00055
H6 -0.00076 0.00014 -0.00069
H7 0.00005 0.00017 -0.00008
H8 0.00022 0.00000 0.00008
H9 -0.00103 -0.00221 -0.00272
H10 -0.00022 0.00002 0.00036
H11 -0.00007 -0.00006 -0.00030
H12 0.00026 -0.00007 -0.00068
H13 -0.00041 0.00015 0.00009
H14 0.00052 -0.00015 0.00047
H15 -0.00021 -0.00008 -0.00060
H16 0.00030 0.00001 0.00013
H17 -0.00013 -0.00014 -0.00016
H18 0.00013 -0.00003 -0.00003
H19 -0.00045 0.00058 -0.00107
H20 -0.00027 -0.00016 0.00007
H21 -0.00100 0.00215 0.00087
H22 -0.00206 -0.00025 0.00005
H23 0.00163 -0.00033 -0.00260
H24 -0.00162 -0.00013 -0.00148
H25 -0.00023 0.00038 -0.00002
H26 -0.00057 -0.00009 -0.00029
H27 0.00178 0.00015 0.00040
H28 0.00010 -0.00028 -0.00011
H29 0.00207 0.00009 0.00151
H30 0.00019 -0.00032 0.00020
H31 -0.00018 -0.00008 -0.00059
H32 -0.00155 -0.00334 0.00144
H33 0.01011 0.00732 -0.03525
H34 0.00041 -0.00042 0.00115
H35 -0.00185 -0.00041 -0.00070
H36 0.00003 0.00024 -0.00053
H37 0.00021 0.00005 0.00039
H38 -0.00009 0.00012 -0.00041
H39 0.00017 -0.00021 -0.00001
H40 0.00033 0.00022 -0.00049
H41 -0.00231 -0.00016 -0.00161
H42 -0.00123 -0.00227 0.00113
Sc1 0.00011 0.00009 -0.00030
Sc2 0.00003 -0.00053 -0.00029
Sc3 -0.01107 -0.00050 0.00970
Sc4 -0.00016 0.00034 0.00134
Sc5 0.00311 -0.00710 0.01280
Sc6 0.00040 0.00002 -0.00059
Sc7 0.00004 -0.00004 -0.00021
Sc8 0.00087 -0.00018 0.00247
Sc9 -0.00017 -0.00061 0.00095
Sc10 0.00173 0.00316 0.01159
Sb1 -0.00132 -0.00005 0.00046
Sb2 0.00012 0.00016 0.00288
Sb3 0.00101 0.00006 -0.00021
Sb4 0.00031 -0.00018 0.00024

H33 moved by 0.00109 0.00158 -0.01488; energy -48076.244318
H1 0.00158 -0.00020 -0.00019
H2 -0.00204 0.00148 0.00131
H3 -0.00142 -0.00128 0.00164
H4 0.00134 0.00208 0.00303
H5 0.00112 -0.00224 -0.00032
H6 -0.00085 0.00016 -0.00091
H7 -0.00013 0.00006 -0.00043
H8 0.00033 0.00006 -0.00011
H9 -0.00097 -0.00220 -0.00257
H10 0.00009 0.00004 0.00012
H11 -0.00050 -0.00011 0.00089
H12 -0.00065 -0.00002 0.00000
H13 -0.00047 0.00022 0.00021
H14 0.00069 -0.00013 0.00054
H15 0.00053 0.00041 0.00089
H16 0.00020 -0.00003 0.00019
H17 0.00002 -0.00014 -0.00009
H18 0.00030 -0.00010 -0.00023
H19 -0.00053 0.00063 -0.00116
H20 -0.00018 -0.00015 -0.00004
H21 0.00122 -0.00178 -0.00079
H22 0.00200 0.00018 -0.00003
H23 -0.00121 0.00028 0.00235
H24 0.00229 -0.00008 0.00126
H25 -0.00023 0.00035 0.00013
H26 -0.00034 0.00004 0.00033
H27 0.00186 0.00015 0.00039
H28 0.00005 -0.00031 -0.00025
H29 0.00214 0.00009 0.00147
H30 0.00020 -0.00015 0.00020
H31 0.00009 -0.00010 -0.00083
H32 0.00152 0.00325 -0.00142
H33 -0.00966 -0.00739 0.03505
H34 0.00048 -0.00050 0.00130
H35 -0.00190 -0.00041 -0.00068
H36 -0.00065 0.00008 0.00042
H37 0.00015 0.00007 0.00027
H38 -0.00021 0.00023 -0.00068
H39 0.00012 -0.00018 -0.00036
H40 0.00042 0.00011 -0.00052
H41 -0.00236 -0.00017 -0.00157
H42 0.00123 0.00261 -0.00102
Sc1 0.00070 -0.00001 0.00064
Sc2 -0.00078 0.00002 0.00031
Sc3 0.01141 0.00159 -0.00916
Sc4 -0.00014 -0.00041 -0.00044
Sc5 -0.00353 0.00762 -0.01272
Sc6 0.00060 0.00013 -0.00002
Sc7 -0.00074 -0.00058 0.00035
Sc8 -0.00033 -0.00021 -0.00224
Sc9 -0.00015 0.00041 -0.00013
Sc10 -0.00166 -0.00372 -0.01115
Sb1 -0.00150 -0.00005 0.00039
Sb2 -0.00009 -0.00009 -0.00288
Sb3 0.00081 0.00007 -0.00033
Sb4 -0.00028 0.00028 -0.00019

H34 moved by 0.01499 0.00000 -0.00042; energy -48076.244070
H1 0.00004 0.00002 0.00005
H2 0.00017 0.00015 0.00002
H3 0.00031 -0.00014 0.00033
H4 0.00138 0.00212 0.00285
H5 0.00003 0.00020 0.00009
H6 -0.00111 0.00002 -0.00088
H7 -0.00005 0.00011 -0.00025
H8 0.00026 0.00004 -0.00005
H9 -0.00057 -0.00191 -0.00198
H10 0.00007 0.00007 -0.00019
H11 -0.00028 -0.00008 0.00027
H12 -0.00020 -0.00005 -0.00036
H13 -0.00027 -0.00040 -0.00002
H14 0.00097 -0.00035 0.00066
H15 0.00014 0.00018 0.00010
H16 0.00025 -0.00001 0.00014
H17 -0.00005 -0.00016 -0.00015
H18 0.00022 -0.00007 -0.00013
H19 0.07455 -0.07537 0.15615
H20 -0.00021 -0.00012 -0.00004
H21 0.00015 0.00021 -0.00024
H22 -0.00001 -0.00001 0.00004
H23 0.00021 -0.00001 -0.00017
H24 0.00030 -0.00012 -0.00013
H25 0.00039 0.00054 -0.00077
H26 -0.00045 -0.00003 -0.00001
H27 0.00251 -0.00002 0.00007
H28 0.00007 -0.00031 -0.00019
H29 0.00208 0.00011 0.00146
H30 0.00067 0.00053 0.00019
H31 -0.00003 -0.00010 -0.00078
H32 -0.00002 -0.00006 -0.00002
H33 0.00011 0.00006 0.00011
H34 -0.07777 0.07552 -0.15525
H35 -0.00194 -0.00041 -0.00088
H36 -0.00031 0.00016 -0.00006
H37 0.00018 0.00005 0.00030
H38 -0.00013 0.00018 -0.00055
H39 0.00015 -0.00018 -0.00019
H40 0.00049 -0.00017 -0.00038
H41 -0.00234 -0.00022 -0.00156
H42 0.00006 0.00021 0.00001
Sc1 0.00048 -0.00003 0.00022
Sc2 -0.00036 -0.00026 0.00006
Sc3 0.00016 0.00061 0.00015
Sc4 -0.00015 -0.00004 0.00049
Sc5 -0.00015 0.00019 0.00025
Sc6 0.00056 0.00015 -0.00029
Sc7 -0.00042 -0.00028 0.00021
Sc8 0.00024 -0.00025 0.00026
Sc9 -0.00016 -0.00011 0.00047
Sc10 0.00002 -0.00031 0.00022
Sb1 -0.00136 0.00017 0.00060
Sb2 0.00002 0.00003 -0.00002
Sb3 0.00112 -0.00012 -0.00002
Sb4 0.00001 0.00005 -0.00003

H34 moved by -0.01499 0.00000 0.00042; energy -48076.244096
H1 -0.00006 -0.00001 -0.00022
H2 0.00011 0.00001 -0.00003
H3 0.00022 0.00000 0.00052
H4 0.00112 0.00205 0.00319
H5 0.00004 0.00020 0.00011
H6 -0.00051 0.00028 -0.00072
H7 -0.00003 0.00012 -0.00026
H8 0.00029 0.00003 0.00001
H9 -0.00144 -0.00250 -0.00333
H10 -0.00019 0.00000 0.00065
H11 -0.00027 -0.00008 0.00031
H12 -0.00019 -0.00005 -0.00032
H13 -0.00061 0.00076 0.00032
H14 0.00025 0.00008 0.00035
H15 0.00018 0.00015 0.00020
H16 0.00025 -0.00001 0.00017
H17 -0.00006 -0.00012 -0.00010
H18 0.00022 -0.00006 -0.00013
H19 -0.06778 0.07645 -0.15833
H20 -0.00024 -0.00019 0.00006
H21 0.00011 0.00011 0.00030
H22 -0.00003 -0.00004 -0.00004
H23 0.00021 -0.00005 -0.00009
H24 0.00031 -0.00009 -0.00009
H25 -0.00084 0.00021 0.00086
H26 -0.00045 -0.00003 0.00005
H27 0.00111 0.00033 0.00073
H28 0.00008 -0.00029 -0.00017
H29 0.00213 0.00007 0.00153
H30 -0.00026 -0.00097 0.00021
H31 -0.00006 -0.00007 -0.00064
H32 -0.00002 -0.00006 0.00002
H33 0.00013 0.00009 0.00018
H34 0.07089 -0.07634 0.15771
H35 -0.00181 -0.00042 -0.00050
H36 -0.00031 0.00016 -0.00005
H37 0.00017 0.00007 0.00035
H38 -0.00016 0.00017 -0.00055
H39 0.00014 -0.00021 -0.00018
H40 0.00027 0.00049 -0.00063
H41 -0.00233 -0.00012 -0.00162
H42 0.00001 0.00021 0.00006
Sc1 0.00034 0.00011 0.00012
Sc2 -0.00038 -0.00026 -0.00003
Sc3 0.00023 0.00051 0.00016
Sc4 -0.00015 -0.00004 0.00044
Sc5 -0.00016 0.00016 -0.00025
Sc6 0.00044 0.00000 -0.00030
Sc7 -0.00027 -0.00033 -0.00004
Sc8 0.00028 -0.00014 -0.00004
Sc9 -0.00017 -0.00011 0.00038
Sc10 0.00000 -0.00031 0.00004
Sb1 -0.00146 -0.00026 0.00024
Sb2 0.00002 0.00003 0.00009
Sb3 0.00072 0.00024 -0.00054
Sb4 0.00002 0.00005 0.00006

H34 moved by 0.00000 0.01500 -0.00002; energy -48076.243950
H1 -0.00004 0.00003 0.00001
H2 0.00016 0.00019 0.00011
H3 0.00028 -0.00016 0.00048
H4 0.00194 0.00223 0.00318
H5 0.00004 0.00020 0.00013
H6 -0.00061 0.00062 -0.00072
H7 0.00000 0.00012 -0.00028
H8 0.00029 0.00003 0.00006
H9 -0.00096 -0.00202 -0.00229
H10 -0.00007 0.00003 0.00035
H11 -0.00027 -0.00009 0.00033
H12 -0.00020 -0.00006 -0.00032
H13 -0.00113 0.00133 0.00050
H14 0.00000 -0.00002 0.00012
H15 0.00017 0.00016 0.00017
H16 0.00025 -0.00002 0.00018
H17 -0.00008 -0.00009 -0.00010
H18 0.00020 -0.00006 -0.00015
H19 -0.08224 0.08300 -0.18175
H20 -0.00024 -0.00021 0.00004
H21 0.00017 0.00022 0.00008
H22 -0.00004 -0.00006 -0.00003
H23 0.00021 -0.00004 -0.00011
H24 0.00028 -0.00010 -0.00005
H25 0.00002 0.00040 -0.00038
H26 -0.00045 -0.00002 0.00005
H27 0.00163 0.00020 0.00047
H28 0.00009 -0.00027 -0.00018
H29 0.00206 0.00008 0.00147
H30 0.00032 -0.00007 0.00036
H31 -0.00003 -0.00010 -0.00076
H32 -0.00002 -0.00006 0.00003
H33 0.00014 0.00008 0.00019
H34 0.08227 -0.08559 0.18128
H35 -0.00170 -0.00047 -0.00068
H36 -0.00032 0.00017 -0.00003
H37 0.00017 0.00007 0.00036
H38 -0.00017 0.00017 -0.00052
H39 0.00014 -0.00023 -0.00017
H40 0.00024 0.00052 -0.00073
H41 -0.00233 -0.00019 -0.00153
H42 0.00005 0.00013 0.00000
Sc1 0.00036 0.00026 0.00011
Sc2 -0.00044 -0.00027 0.00004
Sc3 0.00017 0.00057 -0.00015
Sc4 -0.00015 -0.00004 0.00042
Sc5 -0.00015 0.00020 -0.00018
Sc6 0.00044 -0.00013 -0.00018
Sc7 -0.00017 -0.00029 -0.00008
Sc8 0.00028 -0.00020 0.00008
Sc9 -0.00017 -0.00010 0.00034
Sc10 0.00001 -0.00035 0.00003
Sb1 -0.00132 0.00020 0.00074
Sb2 0.00003 0.00003 0.00009
Sb3 0.00092 0.00001 -0.00030
Sb4 0.00001 0.00006 0.00007

H34 moved by 0.00000 -0.01500 0.00002; energy -48076.243926
H1 0.00001 -0.00002 -0.00018
H2 0.00012 -0.00003 -0.00012
H3 0.00025 0.00002 0.00036
H4 0.00056 0.00194 0.00285
H5 0.00003 0.00020 0.00007
H6 -0.00101 -0.00031 -0.00088
H7 -0.00008 0.00011 -0.00023
H8 0.00026 0.00004 -0.00009
H9 -0.00104 -0.00238 -0.00300
H10 -0.00005 0.00004 0.00012
H11 -0.00028 -0.00008 0.00024
H12 -0.00019 -0.00004 -0.00036
H13 0.00027 -0.00101 -0.00020
H14 0.00121 -0.00024 0.00088
H15 0.00015 0.00017 0.00012
H16 0.00025 0.00000 0.00013
H17 -0.00003 -0.00019 -0.00016
H18 0.00023 -0.00007 -0.00011
H19 0.08017 -0.08933 0.17713
H20 -0.00021 -0.00010 -0.00001
H21 0.00009 0.00009 -0.00002
H22 -0.00001 0.00001 0.00003
H23 0.00022 -0.00002 -0.00015
H24 0.00033 -0.00011 -0.00017
H25 -0.00048 0.00033 0.00048
H26 -0.00045 -0.00003 -0.00001
H27 0.00201 0.00010 0.00032
H28 0.00005 -0.00033 -0.00018
H29 0.00215 0.00011 0.00152
H30 0.00008 -0.00038 0.00004
H31 -0.00006 -0.00007 -0.00066
H32 -0.00002 -0.00006 -0.00002
H33 0.00010 0.00007 0.00011
H34 -0.08029 0.09224 -0.17635
H35 -0.00205 -0.00035 -0.00070
H36 -0.00030 0.00015 -0.00008
H37 0.00019 0.00005 0.00029
H38 -0.00013 0.00018 -0.00057
H39 0.00014 -0.00016 -0.00019
H40 0.00052 -0.00021 -0.00028
H41 -0.00234 -0.00014 -0.00166
H42 0.00002 0.00029 0.00007
Sc1 0.00046 -0.00019 0.00023
Sc2 -0.00030 -0.00024 -0.00001
Sc3 0.00022 0.00055 0.00046
Sc4 -0.00015 -0.00003 0.00051
Sc5 -0.00016 0.00014 0.00018
Sc6 0.00057 0.00028 -0.00042
Sc7 -0.00052 -0.00032 0.00024
Sc8 0.00024 -0.00019 0.00014
Sc9 -0.00016 -0.00011 0.00051
Sc10 0.00001 -0.00027 0.00023
Sb1 -0.00150 -0.00031 0.00009
Sb2 0.00002 0.00004 -0.00002
Sb3 0.00089 0.00012 -0.00029
Sb4 0.00002 0.00004 -0.00003

H34 moved by -0.00109 -0.00158 0.01488; energy -48076.241849
H1 0.00035 0.00000 0.00005
H2 0.00012 0.00004 -0.00032
H3 0.00027 -0.00006 0.00016
H4 0.00082 0.00175 0.00251
H5 0.00001 0.00020 0.00003
H6 -0.00110 0.00037 -0.00099
H7 -0.00011 0.00012 -0.00022
H8 0.00026 0.00004 -0.00015
H9 -0.00041 -0.00176 -0.00223
H10 -0.00006 0.00005 0.00010
H11 -0.00029 -0.00008 0.00018
H12 -0.00017 -0.00005 -0.00040
H13 -0.00044 0.00025 -0.00018
H14 0.00080 -0.00022 0.00057
H15 0.00012 0.00014 0.00007
H16 0.00027 0.00000 0.00006
H17 -0.00001 -0.00020 -0.00017
H18 0.00024 -0.00006 -0.00012
H19 0.15914 -0.17127 0.36063
H20 -0.00016 -0.00005 -0.00011
H21 -0.00021 0.00011 0.00023
H22 -0.00003 -0.00001 0.00002
H23 0.00025 -0.00005 -0.00020
H24 0.00035 -0.00008 -0.00019
H25 -0.00059 0.00021 0.00023
H26 -0.00047 -0.00003 -0.00009
H27 0.00119 0.00021 0.00043
H28 0.00005 -0.00034 -0.00018
H29 0.00211 0.00011 0.00152
H30 0.00037 -0.00026 -0.00004
H31 -0.00007 -0.00009 -0.00070
H32 -0.00003 -0.00006 -0.00006
H33 0.00008 0.00010 0.00007
H34 -0.15855 0.17125 -0.36157
H35 -0.00220 -0.00031 -0.00040
H36 -0.00028 0.00016 -0.00012
H37 0.00020 0.00004 0.00022
H38 -0.00014 0.00017 -0.00060
H39 0.00012 -0.00015 -0.00019
H40 0.00054 -0.00013 -0.00032
H41 -0.00232 -0.00013 -0.00166
H42 0.00004 0.00022 0.00007
Sc1 0.00058 -0.00025 0.00035
Sc2 -0.00029 -0.00028 0.00005
Sc3 0.00022 0.00057 0.00065
Sc4 -0.00015 -0.00003 0.00060
Sc5 -0.00018 0.00017 0.00008
Sc6 0.00065 0.00043 -0.00024
Sc7 -0.00065 -0.00025 0.00040
Sc8 0.00026 -0.00021 0.00052
Sc9 -0.00015 -0.00011 0.00063
Sc10 0.00001 -0.00031 0.00047
Sb1 -0.00132 0.00031 0.00065
Sb2 0.00002 0.00005 -0.00009
Sb3 0.00096 -0.00031 0.00028
Sb4 0.00001 0.00004 -0.00009

H34 moved by 0.00109 0.00158 -0.01488; energy -48076.241696
H1 -0.00038 0.00000 -0.00023
H2 0.00016 0.00012 0.00029
H3 0.00026 -0.00008 0.00067
H4 0.00169 0.00242 0.00352
H5 0.00005 0.00020 0.00017
H6 -0.00052 -0.00007 -0.00061
H7 0.00003 0.00011 -0.00030
H8 0.00029 0.00002 0.00011
H9 -0.00157 -0.00264 -0.00305
H10 -0.00007 0.00002 0.00037
H11 -0.00027 -0.00009 0.00039
H12 -0.00022 -0.00005 -0.00027
H13 -0.00045 0.00013 0.00048
H14 0.00042 -0.00006 0.00044
H15 0.00020 0.00019 0.00022
H16 0.00023 -0.00002 0.00025
H17 -0.00009 -0.00009 -0.00009
H18 0.00020 -0.00007 -0.00014
H19 -0.17991 0.19025 -0.38565
H20 -0.00029 -0.00025 0.00012
H21 0.00048 0.00020 -0.00017
H22 -0.00002 -0.00004 -0.00002
H23 0.00018 0.00000 -0.00006
H24 0.00026 -0.00013 -0.00003
H25 0.00012 0.00052 -0.00012
H26 -0.00044 -0.00002 0.00012
H27 0.00243 0.00009 0.00036
H28 0.00010 -0.00026 -0.00018
H29 0.00210 0.00007 0.00147
H30 0.00002 -0.00020 0.00044
H31 -0.00002 -0.00009 -0.00072
H32 -0.00001 -0.00006 0.00006
H33 0.00016 0.00005 0.00022
H34 0.17930 -0.19002 0.38689
H35 -0.00156 -0.00051 -0.00097
H36 -0.00033 0.00016 0.00001
H37 0.00016 0.00008 0.00043
H38 -0.00016 0.00018 -0.00050
H39 0.00016 -0.00024 -0.00017
H40 0.00022 0.00046 -0.00069
H41 -0.00235 -0.00020 -0.00152
H42 0.00004 0.00020 0.00000
Sc1 0.00025 0.00031 0.00001
Sc2 -0.00044 -0.00024 -0.00002
Sc3 0.00018 0.00056 -0.00032
Sc4 -0.00015 -0.00004 0.00033
Sc5 -0.00013 0.00017 -0.00005
Sc6 0.00035 -0.00026 -0.00036
Sc7 -0.00006 -0.00036 -0.00023
Sc8 0.00026 -0.00018 -0.00029
Sc9 -0.00018 -0.00010 0.00023
Sc10 0.00001 -0.00032 -0.00020
Sb1 -0.00150 -0.00040 0.00019
Sb2 0.00002 0.00002 0.00016
Sb3 0.00082 0.00046 -0.00092
Sb4 0.00002 0.00006 0.00012

H35 moved by 0.01499 0.00000 -0.00042; energy -48076.241141
H1 -0.00003 0.00000 -0.00008
H2 0.00015 0.00010 0.00009
H3 0.00027 -0.00008 0.00051
H4 0.00120 0.00219 0.00322
H5 0.00004 0.00020 0.00013
H6 -0.00072 0.00023 -0.00084
H7 0.00005 0.00010 -0.00024
H8 0.00025 0.00004 0.00006
H9 -0.00086 -0.00236 -0.00294
H10 0.00027 0.00010 0.00008
H11 -0.00027 -0.00008 0.00035
H12 -0.00020 -0.00005 -0.00030
H13 -0.00040 0.00018 0.00011
H14 0.00055 -0.00018 0.00051
H15 0.00017 0.00017 0.00017
H16 0.00024 -0.00001 0.00024
H17 -0.00014 -0.00014 -0.00005
H18 0.00019 -0.00008 -0.00006
H19 -0.00031 0.00038 -0.00092
H20 -0.00031 -0.00017 0.00010
H21 0.00016 0.00016 0.00002
H22 -0.00003 -0.00002 0.00001
H23 0.00020 -0.00003 -0.00010
H24 0.00029 -0.00011 -0.00008
H25 -0.00021 0.00023 0.00023
H26 -0.00045 -0.00003 0.00008
H27 0.46838 0.14178 0.13585
H28 0.00008 -0.00029 -0.00045
H29 0.00220 0.00008 0.00149
H30 0.00030 -0.00024 0.00033
H31 0.00045 -0.00022 -0.00123
H32 -0.00002 -0.00006 0.00003
H33 0.00013 0.00007 0.00017
H34 0.00038 -0.00029 0.00091
H35 -0.47025 -0.14181 -0.13619
H36 -0.00031 0.00016 -0.00002
H37 0.00017 0.00006 0.00038
H38 -0.00007 0.00019 -0.00054
H39 0.00020 -0.00020 -0.00026
H40 0.00031 0.00012 -0.00051
H41 -0.00243 -0.00009 -0.00161
H42 0.00006 0.00021 0.00002
Sc1 0.00018 0.00002 0.00014
Sc2 -0.00005 -0.00016 0.00018
Sc3 0.00018 0.00056 -0.00003
Sc4 -0.00016 -0.00003 0.00035
Sc5 -0.00016 0.00017 -0.00009
Sc6 0.00027 0.00008 -0.00032
Sc7 -0.00002 -0.00043 0.00017
Sc8 0.00026 -0.00020 -0.00004
Sc9 -0.00017 -0.00011 0.00031
Sc10 0.00001 -0.00031 0.00002
Sb1 -0.00097 0.00034 0.00089
Sb2 0.00000 0.00003 0.00008
Sb3 0.00101 -0.00024 -0.00019
Sb4 0.00000 0.00005 0.00008

H35 moved by -0.01499 0.00000 0.00042; energy -48076.241370
H1 0.00001 0.00001 -0.00008
H2 0.00012 0.00006 -0.00010
H3 0.00026 -0.00006 0.00034
H4 0.00132 0.00199 0.00282
H5 0.00003 0.00020 0.00007
H6 -0.00089 0.00007 -0.00076
H7 -0.00013 0.00013 -0.00027
H8 0.00030 0.00002 -0.00009
H9 -0.00114 -0.00205 -0.00236
H10 -0.00041 -0.00003 0.00040
H11 -0.00028 -0.00008 0.00023
H12 -0.00019 -0.00005 -0.00037
H13 -0.00047 0.00019 0.00019
H14 0.00067 -0.00009 0.00050
H15 0.00015 0.00016 0.00012
H16 0.00026 -0.00001 0.00008
H17 0.00003 -0.00014 -0.00021
H18 0.00025 -0.00005 -0.00020
H19 -0.00067 0.00083 -0.00132
H20 -0.00013 -0.00015 -0.00008
H21 0.00010 0.00015 0.00005
H22 -0.00001 -0.00003 -0.00001
H23 0.00022 -0.00003 -0.00016
H24 0.00032 -0.00010 -0.00014
H25 -0.00025 0.00050 -0.00012
H26 -0.00046 -0.00003 -0.00004
H27 -0.42949 -0.12524 -0.11899
H28 0.00007 -0.00031 0.00010
H29 0.00201 0.00010 0.00150
H30 0.00008 -0.00022 0.00007
H31 -0.00055 0.00005 -0.00018
H32 -0.00002 -0.00006 -0.00003
H33 0.00011 0.00008 0.00012
H34 0.00051 -0.00064 0.00155
H35 0.43126 0.12473 0.11878
H36 -0.00030 0.00015 -0.00009
H37 0.00018 0.00006 0.00027
H38 -0.00022 0.00016 -0.00055
H39 0.00008 -0.00019 -0.00010
H40 0.00045 0.00021 -0.00050
H41 -0.00223 -0.00025 -0.00157
H42 0.00002 0.00022 0.00005
Sc1 0.00064 0.00006 0.00020
Sc2 -0.00069 -0.00036 -0.00016
Sc3 0.00022 0.00056 0.00034
Sc4 -0.00015 -0.00004 0.00058
Sc5 -0.00015 0.00017 0.00009
Sc6 0.00073 0.00007 -0.00028
Sc7 -0.00068 -0.00018 -0.00001
Sc8 0.00026 -0.00019 0.00026
Sc9 -0.00016 -0.00010 0.00055
Sc10 0.00001 -0.00031 0.00023
Sb1 -0.00185 -0.00045 -0.00006
Sb2 0.00005 0.00003 -0.00001
Sb3 0.00084 0.00038 -0.00037
Sb4 0.00003 0.00005 -0.00004

H35 moved by 0.00000 0.01500 -0.00002; energy -48076.244314
H1 -0.00002 -0.00001 -0.00010
H2 0.00014 0.00007 0.00000
H3 0.00025 -0.00005 0.00047
H4 0.00130 0.00217 0.00308
H5 0.00003 0.00020 0.00010
H6 -0.00073 0.00020 -0.00085
H7 -0.00001 0.00011 -0.00024
H8 0.00027 0.00003 0.00000
H9 -0.00112 -0.00225 -0.00267
H10 -0.00034 0.00018 0.00040
H11 -0.00028 -0.00008 0.00030
H12 -0.00019 -0.00005 -0.00032
H13 -0.00042 0.00014 0.00010
H14 0.00053 -0.00014 0.00050
H15 0.00016 0.00016 0.00016
H16 0.00025 -0.00002 0.00017
H17 -0.00006 -0.00012 -0.00011
H18 0.00022 -0.00007 -0.00014
H19 -0.00068 0.00067 -0.00105
H20 -0.00023 -0.00019 0.00002
H21 0.00013 0.00016 0.00004
H22 -0.00003 -0.00002 0.00000
H23 0.00021 -0.00003 -0.00012
H24 0.00030 -0.00010 -0.00010
H25 -0.00037 0.00049 -0.00009
H26 -0.00045 -0.00003 0.00003
H27 0.13387 0.03612 0.03779
H28 0.00007 -0.00033 -0.00023
H29 0.00201 0.00010 0.00145
H30 0.00025 -0.00029 0.00028
H31 0.00030 -0.00005 -0.00089
H32 -0.00002 -0.00006 0.00001
H33 0.00012 0.00008 0.00015
H34 0.00046 -0.00052 0.00132
H35 -0.13355 -0.03757 -0.03830
H36 -0.00031 0.00016 -0.00005
H37 0.00018 0.00007 0.00034
H38 -0.00016 0.00018 -0.00056
H39 0.00015 -0.00017 -0.00017
H40 0.00032 0.00015 -0.00048
H41 -0.00223 0.00020 -0.00154
H42 0.00004 0.00021 0.00004
Sc1 0.00040 0.00003 0.00014
Sc2 -0.00039 -0.00022 -0.00007
Sc3 0.00020 0.00056 0.00014
Sc4 -0.00015 -0.00004 0.00046
Sc5 -0.00016 0.00017 -0.00003
Sc6 0.00048 0.00006 -0.00024
Sc7 -0.00028 -0.00032 0.00014
Sc8 0.00027 -0.00019 0.00005
Sc9 -0.00017 -0.00010 0.00040
Sc10 0.00001 -0.00031 0.00011
Sb1 -0.00187 0.00053 0.00118
Sb2 0.00002 0.00004 0.00004
Sb3 0.00130 0.00005 -0.00084
Sb4 0.00001 0.00005 0.00003

H35 moved by 0.00000 -0.01500 0.00002; energy -48076.244291
H1 -0.00001 0.00001 -0.00007
H2 0.00014 0.00010 -0.00001
H3 0.00027 -0.00009 0.00037
H4 0.00121 0.00201 0.00296
H5 0.00003 0.00020 0.00010
H6 -0.00089 0.00010 -0.00075
H7 -0.00007 0.00011 -0.00027
H8 0.00028 0.00003 -0.00003
H9 -0.00088 -0.00215 -0.00262
H10 0.00021 -0.00012 0.00008
H11 -0.00028 -0.00008 0.00028
H12 -0.00019 -0.00005 -0.00035
H13 -0.00046 0.00022 0.00021
H14 0.00069 -0.00013 0.00051
H15 0.00015 0.00017 0.00014
H16 0.00025 0.00000 0.00015
H17 -0.00004 -0.00016 -0.00014
H18 0.00022 -0.00006 -0.00013
H19 -0.00030 0.00054 -0.00118
H20 -0.00022 -0.00013 0.00000
H21 0.00013 0.00015 0.00002
H22 -0.00002 -0.00003 0.00000
H23 0.00021 -0.00003 -0.00013
H24 0.00030 -0.00011 -0.00011
H25 -0.00010 0.00024 0.00020
H26 -0.00045 -0.00003 0.00001
H27 -0.13434 -0.04286 -0.03814
H28 0.00008 -0.00027 -0.00013
H29 0.00220 0.00008 0.00154
H30 0.00015 -0.00017 0.00013
H31 -0.00039 -0.00012 -0.00053
H32 -0.00002 -0.00006 -0.00001
H33 0.00012 0.00007 0.00015
H34 0.00044 -0.00040 0.00113
H35 0.13390 0.04380 0.03808
H36 -0.00030 0.00016 -0.00005
H37 0.00018 0.00005 0.00032
H38 -0.00014 0.00017 -0.00053
H39 0.00014 -0.00022 -0.00020
H40 0.00044 0.00018 -0.00053
H41 -0.00244 -0.00053 -0.00165
H42 0.00003 0.00021 0.00003
Sc1 0.00042 0.00004 0.00020
Sc2 -0.00035 -0.00029 0.00009
Sc3 0.00020 0.00057 0.00017
Sc4 -0.00016 -0.00003 0.00046
Sc5 -0.00016 0.00017 0.00003
Sc6 0.00053 0.00009 -0.00036
Sc7 -0.00042 -0.00029 0.00002
Sc8 0.00025 -0.00020 0.00016
Sc9 -0.00016 -0.00011 0.00046
Sc10 0.00001 -0.00031 0.00014
Sb1 -0.00096 -0.00065 -0.00033
Sb2 0.00002 0.00003 0.00003
Sb3 0.00053 0.00010 0.00029
Sb4 0.00002 0.00006 0.00001

H35 moved by -0.00109 -0.00158 0.01488; energy -48076.244488
H1 0.00001 0.00001 -0.00006
H2 0.00014 0.00008 -0.00004
H3 0.00027 -0.00008 0.00035
H4 0.00136 0.00213 0.00309
H5 0.00003 0.00019 0.00009
H6 -0.00086 0.00010 -0.00074
H7 -0.00006 0.00013 -0.00024
H8 0.00028 0.00003 -0.00004
H9 -0.00122 -0.00224 -0.00265
H10 0.00036 0.00003 -0.00005
H11 -0.00028 -0.00008 0.00027
H12 -0.00019 -0.00005 -0.00035
H13 -0.00042 0.00016 0.00010
H14 0.00066 -0.00011 0.00051
H15 0.00015 0.00017 0.00013
H16 0.00025 -0.00001 0.00013
H17 -0.00003 -0.00014 -0.00013
H18 0.00022 -0.00006 -0.00014
H19 -0.00085 0.00070 -0.00111
H20 -0.00019 -0.00015 -0.00003
H21 0.00013 0.00015 0.00001
H22 -0.00002 -0.00003 0.00001
H23 0.00021 -0.00003 -0.00014
H24 0.00031 -0.00011 -0.00012
H25 -0.00005 0.00020 0.00018
H26 -0.00045 -0.00003 -0.00001
H27 0.07907 0.02329 0.02049
H28 0.00006 -0.00033 0.00002
H29 0.00211 0.00007 0.00154
H30 0.00015 -0.00017 0.00031
H31 0.00028 -0.00003 -0.00077
H32 -0.00002 -0.00006 -0.00001
H33 0.00011 0.00007 0.00014
H34 0.00028 -0.00046 0.00151
H35 -0.07824 -0.02338 -0.02287
H36 -0.00030 0.00015 -0.00007
H37 0.00018 0.00006 0.00030
H38 -0.00016 0.00015 -0.00053
H39 0.00015 -0.00017 -0.00019
H40 0.00032 0.00017 -0.00045
H41 -0.00235 -0.00016 -0.00162
H42 0.00004 0.00022 0.00002
Sc1 0.00053 0.00003 0.00016
Sc2 -0.00043 -0.00036 -0.00003
Sc3 0.00020 0.00058 0.00023
Sc4 -0.00015 -0.00003 0.00051
Sc5 -0.00015 0.00016 0.00003
Sc6 0.00067 0.00009 -0.00019
Sc7 -0.00043 -0.00018 0.00014
Sc8 0.00025 -0.00022 0.00019
Sc9 -0.00016 -0.00011 0.00047
Sc10 0.00001 -0.00030 0.00015
Sb1 -0.00199 0.00052 0.00104
Sb2 0.00003 0.00003 0.00001
Sb3 0.00021 -0.00069 0.00068
Sb4 0.00002 0.00005 -0.00003

H35 moved by 0.00109 0.00158 -0.01488; energy -48076.244480
H1 -0.00003 0.00000 -0.00011
H2 0.00014 0.00009 0.00003
H3 0.00025 -0.00006 0.00050
H4 0.00116 0.00205 0.00294
H5 0.00004 0.00020 0.00012
H6 -0.00075 0.00019 -0.00086
H7 -0.00002 0.00009 -0.00027
H8 0.00028 0.00004 0.00001
H9 -0.00078 -0.00217 -0.00264
H10 -0.00049 0.00003 0.00053
H11 -0.00027 -0.00008 0.00031
H12 -0.00020 -0.00005 -0.00032
H13 -0.00046 0.00020 0.00021
H14 0.00056 -0.00017 0.00050
H15 0.00017 0.00016 0.00016
H16 0.00025 -0.00001 0.00018
H17 -0.00008 -0.00014 -0.00013
H18 0.00021 -0.00007 -0.00012
H19 -0.00012 0.00051 -0.00113
H20 -0.00026 -0.00016 0.00005
H21 0.00014 0.00017 0.00005
H22 -0.00003 -0.00002 -0.00001
H23 0.00021 -0.00003 -0.00012
H24 0.00030 -0.00010 -0.00009
H25 -0.00042 0.00054 -0.00007
H26 -0.00045 -0.00003 0.00005
H27 -0.08298 -0.02493 -0.02539
H28 0.00008 -0.00027 -0.00038
H29 0.00210 0.00012 0.00145
H30 0.00024 -0.00029 0.00008
H31 -0.00037 -0.00015 -0.00064
H32 -0.00002 -0.00006 0.00002
H33 0.00013 0.00008 0.00016
H34 0.00063 -0.00046 0.00094
H35 0.08205 0.02451 0.02720
H36 -0.00031 0.00016 -0.00004
H37 0.00018 0.00006 0.00036
H38 -0.00013 0.00020 -0.00057
H39 0.00013 -0.00022 -0.00017
H40 0.00043 0.00016 -0.00056
H41 -0.00231 -0.00018 -0.00157
H42 0.00004 0.00020 0.00005
Sc1 0.00028 0.00004 0.00019
Sc2 -0.00030 -0.00016 0.00005
Sc3 0.00019 0.00054 0.00008
Sc4 -0.00016 -0.00004 0.00042
Sc5 -0.00016 0.00018 -0.00003
Sc6 0.00033 0.00006 -0.00040
Sc7 -0.00026 -0.00044 0.00001
Sc8 0.00027 -0.00017 0.00002
Sc9 -0.00017 -0.00010 0.00038
Sc10 0.00001 -0.00032 0.00009
Sb1 -0.00085 -0.00062 -0.00021
Sb2 0.00001 0.00003 0.00007
Sb3 0.00160 0.00080 -0.00123
Sb4 0.00001 0.00005 0.00006

H36 moved by 0.01499 0.00000 -0.00042; energy -48076.243991
H1 -0.00009 0.00001 0.00001
H2 0.00070 0.00008 -0.00149
H3 -0.00165 -0.00012 -0.00184
H4 0.00126 0.00208 0.00300
H5 0.01573 0.00021 -0.00350
H6 -0.00077 0.00015 -0.00076
H7 -0.00010 0.00011 -0.00013
H8 0.00059 0.00003 0.00001
H9 -0.00104 -0.00216 -0.00271
H10 -0.00004 0.00003 0.00019
H11 0.00075 -0.00217 0.00144
H12 -0.00097 -0.00005 0.00041
H13 -0.00042 0.00018 0.00016
H14 0.00057 -0.00014 0.00049
H15 0.00165 -0.00041 0.00067
H16 0.00036 -0.00030 0.00050
H17 0.00006 -0.00003 -0.00024
H18 0.00008 -0.00006 0.00149
H19 -0.00049 0.00061 -0.00115
H20 -0.00011 -0.00027 -0.00011
H21 0.00029 0.00015 -0.00004
H22 -0.00048 -0.00003 0.00036
H23 0.00186 -0.00271 0.00140
H24 0.00198 0.00259 0.00139
H25 -0.00018 0.00036 -0.00002
H26 0.00057 0.00205 0.00116
H27 0.00182 0.00015 0.00039
H28 -0.00001 -0.00022 -0.00021
H29 0.00211 0.00010 0.00149
H30 0.00016 -0.00022 0.00026
H31 0.00003 -0.00009 -0.00076
H32 0.00053 -0.00005 0.00064
H33 0.00162 0.00065 0.00068
H34 0.00045 -0.00047 0.00126
H35 -0.00188 -0.00041 -0.00069
H36 -0.08296 0.00012 -0.00273
H37 0.00028 0.00035 0.00067
H38 -0.00027 0.00017 -0.00076
H39 0.00006 -0.00027 -0.00022
H40 0.00035 0.00016 -0.00049
H41 -0.00234 -0.00017 -0.00159
H42 0.00064 0.00023 0.00033
Sc1 0.00067 0.00071 0.00013
Sc2 -0.00063 -0.00026 0.00046
Sc3 0.01203 -0.00163 -0.00176
Sc4 0.00114 -0.00004 -0.00573
Sc5 0.00049 0.00017 0.00059
Sc6 0.00076 -0.00060 -0.00034
Sc7 -0.00023 -0.00031 0.00068
Sc8 0.01207 0.00202 -0.00185
Sc9 -0.00017 -0.00011 -0.00124
Sc10 0.02978 -0.00029 0.01325
Sb1 -0.00143 -0.00005 0.00046
Sb2 0.00197 0.00148 -0.00155
Sb3 0.00092 0.00006 -0.00027
Sb4 0.00196 -0.00140 -0.00156

H36 moved by -0.01499 0.00000 0.00042; energy -48076.244001
H1 0.00005 0.00000 -0.00018
H2 -0.00037 0.00009 0.00140
H3 0.00219 -0.00002 0.00270
H4 0.00126 0.00210 0.00305
H5 -0.01577 0.00018 0.00368
H6 -0.00084 0.00014 -0.00084
H7 0.00003 0.00011 -0.00038
H8 -0.00003 0.00003 -0.00004
H9 -0.00096 -0.00225 -0.00258
H10 -0.00009 0.00003 0.00029
H11 -0.00123 0.00194 -0.00084
H12 0.00056 -0.00005 -0.00107
H13 -0.00046 0.00018 0.00014
H14 0.00065 -0.00013 0.00052
H15 -0.00132 0.00069 -0.00037
H16 0.00014 0.00028 -0.00017
H17 -0.00016 -0.00025 -0.00001
H18 0.00036 -0.00007 -0.00175
H19 -0.00049 0.00060 -0.00108
H20 -0.00034 -0.00005 0.00013
H21 -0.00003 0.00017 0.00010
H22 0.00041 -0.00002 -0.00036
H23 -0.00150 0.00274 -0.00168
H24 -0.00144 -0.00288 -0.00164
H25 -0.00029 0.00037 0.00013
H26 -0.00140 -0.00204 -0.00109
H27 0.00181 0.00015 0.00041
H28 0.00015 -0.00037 -0.00015
H29 0.00210 0.00009 0.00150
H30 0.00023 -0.00025 0.00014
H31 -0.00012 -0.00009 -0.00066
H32 -0.00056 -0.00006 -0.00063
H33 -0.00137 -0.00046 -0.00037
H34 0.00045 -0.00045 0.00120
H35 -0.00187 -0.00041 -0.00070
H36 0.08008 0.00019 0.00169
H37 0.00007 -0.00023 0.00001
H38 -0.00003 0.00018 -0.00033
H39 0.00022 -0.00012 -0.00015
H40 0.00040 0.00017 -0.00052
H41 -0.00233 -0.00017 -0.00160
H42 -0.00054 0.00019 -0.00025
Sc1 0.00015 -0.00063 0.00021
Sc2 -0.00010 -0.00026 -0.00043
Sc3 -0.01186 0.00324 0.00229
Sc4 -0.00165 -0.00003 0.00637
Sc5 -0.00076 0.00017 -0.00061
Sc6 0.00024 0.00074 -0.00026
Sc7 -0.00047 -0.00031 -0.00052
Sc8 -0.01178 -0.00290 0.00229
Sc9 -0.00016 -0.00010 0.00206
Sc10 -0.02680 -0.00033 -0.01215
Sb1 -0.00139 -0.00005 0.00038
Sb2 -0.00193 -0.00140 0.00161
Sb3 0.00090 0.00006 -0.00027
Sb4 -0.00195 0.00149 0.00158

H36 moved by 0.00000 0.01500 -0.00002; energy -48076.244187
H1 0.00001 0.00025 -0.00008
H2 0.00016 -0.00097 -0.00004
H3 0.00030 0.00434 0.00041
H4 0.00128 0.00213 0.00304
H5 0.00010 0.00042 0.00011
H6 -0.00082 0.00015 -0.00079
H7 -0.00004 0.00012 -0.00026
H8 0.00028 0.00032 -0.00002
H9 -0.00103 -0.00223 -0.00260
H10 -0.00006 0.00004 0.00024
H11 -0.00449 0.00502 -0.00185
H12 -0.00018 0.00291 -0.00036
H13 -0.00044 0.00018 0.00015
H14 0.00062 -0.00014 0.00048
H15 0.00064 -0.00011 0.00014
H16 0.00013 0.00039 0.00010
H17 -0.00005 -0.00013 -0.00010
H18 0.00021 -0.00019 -0.00012
H19 -0.00049 0.00060 -0.00112
H20 -0.00023 -0.00015 -0.00002
H21 0.00011 -0.00008 0.00000
H22 -0.00002 -0.00007 -0.00001
H23 -0.00309 0.00449 -0.00292
H24 0.00364 0.00448 0.00268
H25 -0.00023 0.00037 0.00006
H26 0.00371 0.00506 0.00210
H27 0.00182 0.00015 0.00040
H28 0.00006 -0.00028 -0.00011
H29 0.00211 0.00009 0.00150
H30 0.00019 -0.00023 0.00020
H31 -0.00005 -0.00012 -0.00071
H32 -0.00002 0.00095 0.00000
H33 -0.00040 -0.00022 0.00016
H34 0.00045 -0.00045 0.00123
H35 -0.00187 -0.00041 -0.00070
H36 0.00043 -0.05619 -0.00052
H37 0.00031 0.00047 0.00038
H38 -0.00015 0.00010 -0.00054
H39 0.00016 -0.00018 -0.00025
H40 0.00038 0.00017 -0.00050
H41 -0.00234 -0.00017 -0.00159
H42 0.00004 0.00036 0.00004
Sc1 0.00047 0.00001 0.00020
Sc2 -0.00037 -0.00046 0.00001
Sc3 -0.00478 0.00863 0.00253
Sc4 -0.00017 0.00557 0.00042
Sc5 -0.00015 -0.00079 0.00004
Sc6 0.00044 0.00004 -0.00033
Sc7 -0.00035 -0.00016 0.00007
Sc8 0.00456 0.00693 -0.00170
Sc9 -0.00017 -0.00302 0.00045
Sc10 -0.00012 0.00970 0.00008
Sb1 -0.00141 -0.00008 0.00042
Sb2 0.00089 0.00110 -0.00055
Sb3 0.00091 0.00010 -0.00027
Sb4 -0.00086 0.00115 0.00060

H36 moved by 0.00000 -0.01500 0.00002; energy -48076.244182
H1 -0.00002 -0.00025 -0.00009
H2 0.00024 0.00114 -0.00007
H3 0.00028 -0.00448 0.00044
H4 0.00123 0.00205 0.00300
H5 0.00006 -0.00002 0.00010
H6 -0.00079 0.00015 -0.00082
H7 -0.00004 0.00010 -0.00025
H8 0.00028 -0.00025 -0.00002
H9 -0.00098 -0.00218 -0.00269
H10 -0.00006 0.00002 0.00024
H11 0.00390 -0.00518 0.00239
H12 -0.00018 -0.00301 -0.00035
H13 -0.00044 0.00018 0.00015
H14 0.00060 -0.00013 0.00052
H15 -0.00036 0.00046 0.00015
H16 0.00038 -0.00042 0.00021
H17 -0.00006 -0.00015 -0.00016
H18 0.00021 0.00006 -0.00013
H19 -0.00049 0.00061 -0.00112
H20 -0.00022 -0.00017 0.00004
H21 0.00015 0.00039 0.00005
H22 -0.00003 0.00002 0.00000
H23 0.00352 -0.00456 0.00270
H24 -0.00302 -0.00467 -0.00286
H25 -0.00024 0.00036 0.00005
H26 -0.00465 -0.00512 -0.00209
H27 0.00182 0.00015 0.00040
H28 0.00009 -0.00032 -0.00025
H29 0.00210 0.00009 0.00149
H30 0.00020 -0.00023 0.00020
H31 -0.00005 -0.00005 -0.00071
H32 -0.00003 -0.00107 -0.00001
H33 0.00060 0.00035 0.00013
H34 0.00045 -0.00047 0.00123
H35 -0.00188 -0.00041 -0.00069
H36 0.00045 0.05651 -0.00069
H37 0.00005 -0.00034 0.00027
H38 -0.00015 0.00025 -0.00055
H39 0.00012 -0.00021 -0.00011
H40 0.00038 0.00016 -0.00050
H41 -0.00233 -0.00017 -0.00159
H42 0.00003 0.00006 0.00003
Sc1 0.00035 0.00007 0.00014
Sc2 -0.00037 -0.00005 0.00001
Sc3 0.00448 -0.00647 -0.00158
Sc4 -0.00015 -0.00565 0.00048
Sc5 -0.00014 0.00114 0.00001
Sc6 0.00056 0.00010 -0.00027
Sc7 -0.00035 -0.00046 0.00008
Sc8 -0.00474 -0.00836 0.00255
Sc9 -0.00017 0.00280 0.00041
Sc10 -0.00013 -0.01033 0.00010
Sb1 -0.00141 -0.00002 0.00042
Sb2 -0.00085 -0.00106 0.00061
Sb3 0.00091 0.00002 -0.00027
Sb4 0.00089 -0.00102 -0.00057

H36 moved by -0.00109 -0.00158 0.01488; energy -48076.244335
H1 -0.00014 -0.00003 0.00002
H2 -0.00596 0.00017 0.00601
H3 0.00089 -0.00052 0.00076
H4 0.00122 0.00206 0.00300
H5 0.00217 0.00018 -0.00074
H6 -0.00083 0.00016 -0.00083
H7 -0.00020 0.00011 -0.00029
H8 0.00017 0.00000 0.00045
H9 -0.00094 -0.00217 -0.00250
H10 -0.00010 0.00003 0.00031
H11 0.00351 -0.00462 0.00089
H12 0.00053 -0.00037 -0.00171
H13 -0.00045 0.00017 0.00013
H14 0.00063 -0.00014 0.00052
H15 -0.00042 -0.00041 -0.00032
H16 0.00011 -0.00072 0.00117
H17 0.00012 -0.00013 0.00003
H18 0.00031 -0.00005 0.00184
H19 -0.00047 0.00059 -0.00103
H20 -0.00005 -0.00017 0.00017
H21 0.00040 0.00017 0.00002
H22 -0.00010 -0.00003 0.00007
H23 0.00288 -0.00439 0.00043
H24 0.00227 0.00332 -0.00019
H25 -0.00024 0.00032 0.00004
H26 0.00245 0.00345 0.00016
H27 0.00178 0.00015 0.00041
H28 0.00006 -0.00041 -0.00003
H29 0.00207 0.00008 0.00151
H30 0.00020 -0.00020 0.00026
H31 -0.00050 -0.00008 -0.00058
H32 -0.00039 -0.00018 -0.00186
H33 -0.00035 0.00071 -0.00033
H34 0.00044 -0.00044 0.00116
H35 -0.00184 -0.00041 -0.00071
H36 0.00283 0.00625 -0.03642
H37 0.00001 0.00068 0.00133
H38 -0.00011 0.00018 -0.00049
H39 0.00012 -0.00008 -0.00002
H40 0.00041 0.00016 -0.00051
H41 -0.00231 -0.00016 -0.00161
H42 0.00019 0.00020 0.00008
Sc1 0.00095 -0.00030 -0.00077
Sc2 -0.00051 -0.00023 -0.00052
Sc3 -0.00172 -0.00131 0.01071
Sc4 -0.00347 -0.00064 -0.00474
Sc5 -0.00123 0.00027 0.00276
Sc6 0.00106 0.00042 -0.00125
Sc7 -0.00076 -0.00033 -0.00047
Sc8 -0.00267 -0.00008 0.01124
Sc9 -0.00002 0.00021 0.00237
Sc10 0.00133 -0.00136 0.00795
Sb1 -0.00115 -0.00005 0.00073
Sb2 -0.00164 -0.00263 0.00095
Sb3 0.00098 0.00005 -0.00022
Sb4 -0.00147 0.00249 0.00081

H36 moved by 0.00109 0.00158 -0.01488; energy -48076.244321
H1 0.00011 0.00004 -0.00019
H2 0.00611 0.00000 -0.00592
H3 -0.00037 0.00037 0.00008
H4 0.00130 0.00212 0.00304
H5 -0.00199 0.00022 0.00096
H6 -0.00079 0.00013 -0.00078
H7 0.00013 0.00012 -0.00023
H8 0.00039 0.00006 -0.00049
H9 -0.00106 -0.00223 -0.00279
H10 -0.00002 0.00003 0.00016
H11 -0.00405 0.00443 -0.00029
H12 -0.00092 0.00026 0.00104
H13 -0.00043 0.00019 0.00018
H14 0.00059 -0.00013 0.00048
H15 0.00072 0.00074 0.00061
H16 0.00040 0.00072 -0.00086
H17 -0.00023 -0.00015 -0.00028
H18 0.00013 -0.00008 -0.00215
H19 -0.00051 0.00062 -0.00120
H20 -0.00041 -0.00014 -0.00015
H21 -0.00014 0.00014 0.00005
H22 0.00006 -0.00002 -0.00007
H23 -0.00246 0.00434 -0.00071
H24 -0.00169 -0.00357 -0.00006
H25 -0.00022 0.00041 0.00007
H26 -0.00331 -0.00345 -0.00010
H27 0.00185 0.00015 0.00039
H28 0.00009 -0.00019 -0.00033
H29 0.00214 0.00010 0.00148
H30 0.00019 -0.00026 0.00015
H31 0.00041 -0.00009 -0.00084
H32 0.00034 0.00005 0.00185
H33 0.00059 -0.00056 0.00063
H34 0.00046 -0.00049 0.00130
H35 -0.00190 -0.00041 -0.00068
H36 -0.00254 -0.00568 0.03676
H37 0.00035 -0.00058 -0.00068
H38 -0.00018 0.00017 -0.00060
H39 0.00016 -0.00030 -0.00035
H40 0.00035 0.00016 -0.00050
H41 -0.00236 -0.00018 -0.00157
H42 -0.00012 0.00023 -0.00001
Sc1 -0.00015 0.00036 0.00112
Sc2 -0.00022 -0.00028 0.00054
Sc3 0.00199 0.00261 -0.01037
Sc4 0.00279 0.00057 0.00520
Sc5 0.00095 0.00008 -0.00281
Sc6 -0.00007 -0.00025 0.00066
Sc7 0.00007 -0.00029 0.00063
Sc8 0.00290 -0.00073 -0.01084
Sc9 -0.00030 -0.00042 -0.00155
Sc10 -0.00144 0.00073 -0.00792
Sb1 -0.00167 -0.00006 0.00011
Sb2 0.00171 0.00273 -0.00087
Sb3 0.00083 0.00007 -0.00033
Sb4 0.00151 -0.00242 -0.00076

H37 moved by 0.01499 0.00000 -0.00042; energy -48076.244411
H1 -0.00003 0.00000 -0.00009
H2 0.00018 0.00010 -0.00011
H3 0.00031 -0.00009 0.00031
H4 0.00126 0.00209 0.00301
H5 0.00028 0.00039 0.00008
H6 -0.00081 0.00015 -0.00080
H7 0.00030 0.00108 -0.00163
H8 0.00083 0.00264 0.00182
H9 -0.00100 -0.00220 -0.00265
H10 -0.00015 -0.00001 0.00013
H11 -0.00180 -0.00009 -0.00198
H12 -0.00010 -0.00017 -0.00052
H13 -0.00044 0.00018 0.00017
H14 0.00061 -0.00013 0.00051
H15 0.00018 0.00017 0.00020
H16 -0.00013 -0.00001 0.00027
H17 -0.00034 -0.00014 -0.00043
H18 0.00076 -0.00265 0.00172
H19 -0.00049 0.00061 -0.00113
H20 -0.00019 -0.00016 0.00011
H21 0.00015 0.00016 0.00002
H22 -0.00004 -0.00002 0.00000
H23 0.00017 -0.00003 -0.00018
H24 0.00023 -0.00010 -0.00008
H25 -0.00023 0.00037 0.00005
H26 -0.00143 -0.00003 -0.00027
H27 0.00182 0.00015 0.00040
H28 0.00050 -0.00030 -0.00052
H29 0.00212 0.00009 0.00149
H30 0.00019 -0.00023 0.00020
H31 -0.00013 -0.00004 -0.00081
H32 0.00022 -0.00025 -0.00002
H33 0.00023 0.00007 0.00018
H34 0.00045 -0.00047 0.00125
H35 -0.00188 -0.00041 -0.00069
H36 -0.00021 0.00028 -0.00024
H37 -0.02762 0.00016 0.01689
H38 0.00019 -0.00081 -0.00194
H39 0.00016 -0.00020 -0.00028
H40 0.00038 0.00016 -0.00052
H41 -0.00235 -0.00017 -0.00158
H42 0.00005 0.00021 0.00003
Sc1 0.00156 0.00004 -0.00061
Sc2 0.00054 -0.00151 -0.00027
Sc3 0.00013 0.00057 0.00158
Sc4 0.00502 -0.00742 -0.00343
Sc5 -0.00001 0.00053 -0.00051
Sc6 0.00168 0.00006 -0.00428
Sc7 0.00057 0.00094 -0.00021
Sc8 -0.00026 -0.00020 0.00000
Sc9 0.00496 0.00721 -0.00344
Sc10 0.00016 -0.00067 -0.00039
Sb1 -0.00166 0.00033 0.00032
Sb2 0.00023 0.00003 -0.00021
Sb3 0.00066 -0.00033 -0.00036
Sb4 0.01428 0.00005 -0.00037

H37 moved by -0.01499 0.00000 0.00042; energy -48076.244383
H1 0.00000 0.00000 -0.00008
H2 0.00010 0.00006 0.00010
H3 0.00022 -0.00005 0.00054
H4 0.00126 0.00210 0.00303
H5 -0.00021 0.00001 0.00013
H6 -0.00080 0.00015 -0.00080
H7 -0.00037 -0.00084 0.00110
H8 -0.00025 -0.00258 -0.00185
H9 -0.00100 -0.00221 -0.00264
H10 0.00003 0.00008 0.00035
H11 0.00124 -0.00008 0.00256
H12 -0.00029 0.00007 -0.00016
H13 -0.00044 0.00018 0.00014
H14 0.00061 -0.00014 0.00050
H15 0.00014 0.00016 0.00010
H16 0.00063 -0.00001 0.00005
H17 0.00025 -0.00014 0.00017
H18 -0.00031 0.00252 -0.00197
H19 -0.00049 0.00060 -0.00110
H20 -0.00026 -0.00016 -0.00009
H21 0.00011 0.00015 0.00004
H22 -0.00001 -0.00002 0.00000
H23 0.00025 -0.00003 -0.00008
H24 0.00038 -0.00010 -0.00014
H25 -0.00023 0.00037 0.00006
H26 0.00055 -0.00003 0.00025
H27 0.00182 0.00015 0.00039
H28 -0.00034 -0.00030 0.00017
H29 0.00209 0.00009 0.00149
H30 0.00020 -0.00023 0.00020
H31 0.00004 -0.00013 -0.00060
H32 -0.00026 0.00013 0.00002
H33 0.00001 0.00008 0.00011
H34 0.00044 -0.00045 0.00120
H35 -0.00187 -0.00041 -0.00069
H36 -0.00040 0.00003 0.00012
H37 0.02754 -0.00005 -0.01653
H38 -0.00048 0.00114 0.00083
H39 0.00013 -0.00019 -0.00008
H40 0.00037 0.00017 -0.00049
H41 -0.00232 -0.00017 -0.00160
H42 0.00002 0.00022 0.00004
Sc1 -0.00073 0.00004 0.00095
Sc2 -0.00129 0.00102 0.00026
Sc3 0.00026 0.00055 -0.00128
Sc4 -0.00508 0.00731 0.00435
Sc5 -0.00031 -0.00017 0.00050
Sc6 -0.00078 0.00009 0.00410
Sc7 -0.00127 -0.00158 0.00034
Sc8 0.00077 -0.00019 0.00019
Sc9 -0.00504 -0.00738 0.00429
Sc10 -0.00014 0.00004 0.00063
Sb1 -0.00115 -0.00044 0.00052
Sb2 -0.00021 0.00004 0.00028
Sb3 0.00117 0.00045 -0.00018
Sb4 -0.01425 0.00006 0.00048

H37 moved by 0.00000 0.01500 -0.00002; energy -48076.243919
H1 -0.00001 0.00000 -0.00008
H2 0.00012 0.00013 0.00003
H3 0.00029 -0.00001 0.00039
H4 0.00126 0.00209 0.00302
H5 -0.00046 0.00000 0.00115
H6 -0.00081 0.00015 -0.00080
H7 0.00020 0.00094 -0.00255
H8 0.00331 0.00450 0.00363
H9 -0.00100 -0.00220 -0.00265
H10 -0.00009 -0.00003 0.00003
H11 -0.00025 0.00888 0.00027
H12 -0.00050 0.00036 -0.00105
H13 -0.00044 0.00017 0.00015
H14 0.00061 -0.00014 0.00051
H15 0.00016 -0.00005 0.00015
H16 0.00026 0.00409 0.00012
H17 -0.00004 -0.00043 -0.00013
H18 -0.00287 0.00439 -0.00384
H19 -0.00048 0.00058 -0.00109
H20 -0.00023 0.00067 0.00001
H21 0.00014 0.00015 0.00003
H22 -0.00003 -0.00003 0.00000
H23 0.00021 -0.00004 -0.00013
H24 0.00030 0.00006 -0.00011
H25 -0.00023 0.00036 0.00006
H26 -0.00043 0.00039 -0.00010
H27 0.00182 0.00015 0.00040
H28 0.00006 -0.00082 -0.00018
H29 0.00211 0.00009 0.00149
H30 0.00019 -0.00023 0.00020
H31 -0.00002 -0.00015 -0.00050
H32 0.00046 -0.00024 -0.00103
H33 0.00012 0.00017 0.00015
H34 0.00044 -0.00045 0.00121
H35 -0.00187 -0.00040 -0.00069
H36 0.00001 0.00056 0.00065
H37 0.00104 -0.09188 -0.00131
H38 -0.00039 0.00103 0.00171
H39 0.00014 0.00029 -0.00018
H40 0.00038 0.00017 -0.00050
H41 -0.00233 -0.00018 -0.00159
H42 0.00003 0.00020 0.00004
Sc1 0.00041 -0.00077 0.00017
Sc2 0.00045 0.00078 -0.00077
Sc3 0.00020 0.00057 0.00016
Sc4 -0.01408 0.02798 0.01505
Sc5 -0.00021 0.00010 -0.00025
Sc6 0.00050 0.01244 0.00004
Sc7 -0.00116 0.00072 0.00087
Sc8 0.00026 0.00059 0.00010
Sc9 0.01289 0.02558 -0.01258
Sc10 0.00008 -0.00037 0.00037
Sb1 -0.00086 -0.00057 0.00005
Sb2 0.00000 0.00189 0.00003
Sb3 0.00036 -0.00044 0.00010
Sb4 0.00002 -0.00186 -0.00002

H37 moved by 0.00000 -0.01500 0.00002; energy -48076.243917
H1 -0.00002 0.00000 -0.00008
H2 0.00017 0.00003 -0.00004
H3 0.00024 -0.00012 0.00046
H4 0.00126 0.00209 0.00302
H5 0.00051 0.00037 -0.00092
H6 -0.00081 0.00015 -0.00080
H7 -0.00027 -0.00072 0.00197
H8 -0.00280 -0.00445 -0.00368
H9 -0.00100 -0.00221 -0.00265
H10 -0.00004 0.00010 0.00045
H11 -0.00027 -0.00904 0.00032
H12 0.00013 -0.00045 0.00038
H13 -0.00044 0.00019 0.00016
H14 0.00060 -0.00013 0.00050
H15 0.00016 0.00038 0.00015
H16 0.00025 -0.00411 0.00014
H17 -0.00004 0.00015 -0.00013
H18 0.00326 -0.00451 0.00356
H19 -0.00050 0.00063 -0.00114
H20 -0.00023 -0.00099 0.00001
H21 0.00013 0.00016 0.00004
H22 -0.00002 -0.00002 0.00000
H23 0.00021 -0.00002 -0.00013
H24 0.00030 -0.00026 -0.00011
H25 -0.00023 0.00037 0.00005
H26 -0.00044 -0.00045 -0.00007
H27 0.00182 0.00015 0.00040
H28 0.00006 0.00023 -0.00018
H29 0.00210 0.00009 0.00149
H30 0.00020 -0.00023 0.00020
H31 -0.00008 -0.00003 -0.00092
H32 -0.00052 0.00014 0.00106
H33 0.00012 -0.00002 0.00015
H34 0.00045 -0.00047 0.00125
H35 -0.00188 -0.00042 -0.00069
H36 -0.00061 -0.00026 -0.00075
H37 0.00083 0.09199 -0.00138
H38 0.00010 -0.00069 -0.00286
H39 0.00015 -0.00068 -0.00018
H40 0.00037 0.00016 -0.00051
H41 -0.00233 -0.00016 -0.00159
H42 0.00005 0.00022 0.00003
Sc1 0.00042 0.00085 0.00018
Sc2 -0.00119 -0.00127 0.00081
Sc3 0.00019 0.00056 0.00013
Sc4 0.01299 -0.02592 -0.01260
Sc5 -0.00008 0.00023 0.00026
Sc6 0.00052 -0.01229 0.00007
Sc7 0.00046 -0.00137 -0.00070
Sc8 0.00026 -0.00098 0.00011
Sc9 -0.01399 -0.02792 0.01496
Sc10 -0.00004 -0.00024 -0.00012
Sb1 -0.00195 0.00044 0.00079
Sb2 0.00001 -0.00182 0.00003
Sb3 0.00147 0.00060 -0.00064
Sb4 0.00000 0.00196 -0.00003

H37 moved by -0.00109 -0.00158 0.01488; energy -48076.243677
H1 -0.00012 0.00000 -0.00002
H2 0.00017 0.00033 0.00068
H3 0.00028 -0.00031 0.00112
H4 0.00126 0.00211 0.00304
H5 -0.00012 0.00044 0.00051
H6 -0.00081 0.00014 -0.00080
H7 -0.00070 -0.00129 -0.00031
H8 0.00164 0.00228 0.00081
H9 -0.00100 -0.00223 -0.00260
H10 -0.00034 0.00031 0.00044
H11 0.00148 -0.00106 0.00377
H12 0.00020 -0.00013 0.00077
H13 -0.00043 0.00018 0.00009
H14 0.00060 -0.00014 0.00049
H15 -0.00039 0.00019 0.00007
H16 0.00033 -0.00045 -0.00174
H17 0.00262 -0.00011 -0.00082
H18 0.00223 -0.00325 0.00150
H19 -0.00046 0.00058 -0.00103
H20 0.00012 -0.00025 -0.00020
H21 0.00023 0.00015 0.00008
H22 -0.00014 -0.00003 0.00007
H23 0.00080 -0.00002 -0.00027
H24 0.00077 -0.00012 -0.00013
H25 -0.00024 0.00036 0.00009
H26 -0.00249 -0.00003 0.01134
H27 0.00175 0.00014 0.00040
H28 -0.00169 -0.00024 -0.00024
H29 0.00203 0.00009 0.00150
H30 0.00021 -0.00023 0.00018
H31 -0.00032 -0.00035 -0.00055
H32 -0.00028 -0.00027 0.00063
H33 -0.00026 0.00006 0.00017
H34 0.00042 -0.00043 0.00113
H35 -0.00182 -0.00040 -0.00072
H36 0.00001 0.00016 0.00092
H37 0.01541 0.00995 -0.12200
H38 -0.00075 0.00140 -0.00108
H39 0.00009 -0.00025 -0.00018
H40 0.00037 0.00017 -0.00044
H41 -0.00225 -0.00016 -0.00163
H42 0.00017 0.00022 0.00008
Sc1 0.00170 0.00014 0.00254
Sc2 -0.00136 0.00051 0.00229
Sc3 0.00021 0.00058 -0.00289
Sc4 -0.00598 0.01082 0.01745
Sc5 -0.00069 0.00025 -0.00009
Sc6 -0.00136 -0.00119 0.06582
Sc7 -0.00116 -0.00129 0.00220
Sc8 0.00018 -0.00030 -0.00107
Sc9 -0.00893 -0.01690 0.02052
Sc10 -0.00055 -0.00039 -0.00004
Sb1 -0.00030 -0.00129 0.00094
Sb2 -0.00112 -0.00016 -0.00110
Sb3 0.00215 0.00142 0.00019
Sb4 -0.00134 0.00026 -0.00173

H37 moved by 0.00109 0.00158 -0.01488; energy -48076.243654
H1 0.00009 0.00001 -0.00015
H2 0.00011 -0.00016 -0.00070
H3 0.00024 0.00016 -0.00027
H4 0.00125 0.00208 0.00300
H5 0.00019 -0.00005 -0.00032
H6 -0.00081 0.00015 -0.00081
H7 0.00063 0.00153 -0.00018
H8 -0.00104 -0.00212 -0.00076
H9 -0.00100 -0.00218 -0.00269
H10 0.00021 -0.00025 0.00003
H11 -0.00203 0.00087 -0.00319
H12 -0.00058 0.00004 -0.00146
H13 -0.00045 0.00019 0.00022
H14 0.00062 -0.00013 0.00052
H15 0.00070 0.00014 0.00021
H16 0.00016 0.00042 0.00208
H17 -0.00278 -0.00017 0.00057
H18 -0.00177 0.00305 -0.00170
H19 -0.00052 0.00063 -0.00121
H20 -0.00057 -0.00006 0.00023
H21 0.00003 0.00016 -0.00002
H22 0.00009 -0.00002 -0.00008
H23 -0.00037 -0.00003 0.00000
H24 -0.00017 -0.00009 -0.00010
H25 -0.00023 0.00037 0.00002
H26 0.00157 -0.00003 -0.01115
H27 0.00189 0.00016 0.00039
H28 0.00188 -0.00036 -0.00012
H29 0.00218 0.00009 0.00148
H30 0.00018 -0.00023 0.00022
H31 0.00023 0.00018 -0.00087
H32 0.00024 0.00014 -0.00063
H33 0.00049 0.00009 0.00012
H34 0.00047 -0.00050 0.00133
H35 -0.00193 -0.00042 -0.00067
H36 -0.00062 0.00015 -0.00104
H37 -0.01472 -0.00909 0.12686
H38 0.00046 -0.00106 0.00003
H39 0.00019 -0.00014 -0.00018
H40 0.00038 0.00016 -0.00057
H41 -0.00242 -0.00017 -0.00156
H42 -0.00009 0.00020 -0.00001
Sc1 -0.00087 -0.00006 -0.00225
Sc2 0.00063 -0.00107 -0.00231
Sc3 0.00018 0.00054 0.00322
Sc4 0.00561 -0.01044 -0.01654
Sc5 0.00038 0.00009 0.00012
Sc6 0.00242 0.00128 -0.07138
Sc7 0.00047 0.00073 -0.00208
Sc8 0.00033 -0.00009 0.00140
Sc9 0.00830 0.01558 -0.01931
Sc10 0.00058 -0.00023 0.00032
Sb1 -0.00254 0.00122 -0.00009
Sb2 0.00118 0.00022 0.00118
Sb3 -0.00035 -0.00134 -0.00072
Sb4 0.00131 -0.00015 0.00174

H38 moved by 0.01499 0.00000 -0.00042; energy -48076.243897
H1 -0.00009 0.00000 -0.00007
H2 0.00017 0.00008 0.00004
H3 0.00030 -0.00006 0.00047
H4 0.00126 0.00209 0.00302
H5 0.00018 0.00020 0.00023
H6 -0.00079 0.00015 -0.00078
H7 -0.00029 0.00011 -0.00036
H8 0.01606 0.00003 0.00050
H9 -0.00101 -0.00221 -0.00264
H10 0.00067 0.00003 -0.00002
H11 -0.00020 -0.00009 0.00032
H12 -0.00027 -0.00005 -0.00052
H13 -0.00042 0.00021 0.00014
H14 0.00059 -0.00013 0.00047
H15 0.00020 0.00006 0.00022
H16 0.00061 0.00031 -0.00045
H17 0.00261 0.00081 -0.00048
H18 0.00141 -0.00006 -0.00183
H19 -0.00049 0.00064 -0.00109
H20 0.00244 -0.00111 -0.00033
H21 0.00017 0.00016 0.00007
H22 -0.00003 -0.00002 0.00001
H23 0.00016 -0.00009 -0.00010
H24 0.00025 -0.00005 -0.00008
H25 -0.00022 0.00036 0.00003
H26 -0.00037 -0.00002 0.00005
H27 0.00175 0.00014 0.00039
H28 0.00185 0.00293 -0.00210
H29 0.00206 0.00009 0.00150
H30 0.00019 -0.00023 0.00021
H31 -0.00002 -0.00009 -0.00101
H32 -0.00007 -0.00006 -0.00035
H33 0.00016 0.00018 0.00022
H34 0.00046 -0.00048 0.00124
H35 -0.00180 -0.00042 -0.00070
H36 -0.00042 0.00016 -0.00003
H37 0.00055 -0.00026 -0.00028
H38 -0.09477 0.00020 0.00193
H39 0.00192 -0.00342 -0.00209
H40 0.00036 0.00014 -0.00049
H41 -0.00224 -0.00015 -0.00162
H42 0.00004 0.00021 0.00004
Sc1 0.01616 0.01275 0.00436
Sc2 -0.00079 -0.00026 -0.00031
Sc3 0.00012 0.00019 0.00001
Sc4 0.00009 -0.00003 0.00171
Sc5 -0.00003 0.00017 -0.00038
Sc6 0.01631 -0.01264 0.00394
Sc7 0.03277 -0.00031 -0.01258
Sc8 0.00018 0.00017 -0.00005
Sc9 -0.00118 -0.00010 0.00566
Sc10 0.00034 -0.00031 -0.00011
Sb1 -0.00091 -0.00009 0.00281
Sb2 0.00095 -0.00109 0.00121
Sb3 0.00215 0.00007 -0.00093
Sb4 0.00094 0.00117 0.00119

H38 moved by -0.01499 0.00000 0.00042; energy -48076.243917
H1 0.00006 0.00000 -0.00010
H2 0.00011 0.00008 -0.00005
H3 0.00023 -0.00008 0.00037
H4 0.00125 0.00209 0.00302
H5 -0.00012 0.00020 -0.00003
H6 -0.00082 0.00015 -0.00082
H7 0.00021 0.00012 -0.00017
H8 -0.01564 0.00003 -0.00049
H9 -0.00099 -0.00220 -0.00265
H10 -0.00077 0.00004 0.00048
H11 -0.00036 -0.00008 0.00024
H12 -0.00012 -0.00005 -0.00016
H13 -0.00045 0.00015 0.00016
H14 0.00063 -0.00014 0.00054
H15 0.00012 0.00027 0.00007
H16 -0.00009 -0.00029 0.00074
H17 -0.00270 -0.00104 0.00022
H18 -0.00097 -0.00007 0.00155
H19 -0.00049 0.00057 -0.00115
H20 -0.00288 0.00074 0.00035
H21 0.00009 0.00016 -0.00001
H22 -0.00002 -0.00002 -0.00001
H23 0.00026 0.00003 -0.00015
H24 0.00035 -0.00016 -0.00013
H25 -0.00025 0.00037 0.00008
H26 -0.00053 -0.00003 -0.00003
H27 0.00188 0.00016 0.00041
H28 -0.00178 -0.00365 0.00178
H29 0.00215 0.00009 0.00148
H30 0.00020 -0.00023 0.00019
H31 -0.00006 -0.00009 -0.00041
H32 0.00003 -0.00006 0.00035
H33 0.00008 -0.00003 0.00008
H34 0.00043 -0.00044 0.00122
H35 -0.00195 -0.00040 -0.00068
H36 -0.00020 0.00016 -0.00008
H37 -0.00017 0.00035 0.00092
H38 0.09185 0.00015 -0.00190
H39 -0.00170 0.00315 0.00176
H40 0.00039 0.00019 -0.00052
H41 -0.00242 -0.00019 -0.00157
H42 0.00003 0.00021 0.00003
Sc1 -0.01560 -0.01339 -0.00418
Sc2 0.00011 -0.00025 0.00036
Sc3 0.00028 0.00092 0.00031
Sc4 -0.00040 -0.00004 -0.00076
Sc5 -0.00028 0.00017 0.00038
Sc6 -0.01556 0.01351 -0.00471
Sc7 -0.03013 -0.00031 0.01184
Sc8 0.00034 -0.00056 0.00027
Sc9 0.00077 -0.00011 -0.00474
Sc10 -0.00032 -0.00031 0.00036
Sb1 -0.00192 -0.00002 -0.00197
Sb2 -0.00093 0.00116 -0.00115
Sb3 -0.00031 0.00005 0.00039
Sb4 -0.00093 -0.00107 -0.00116

H38 moved by 0.00000 0.01500 -0.00002; energy -48076.243941
H1 -0.00001 0.00001 -0.00008
H2 0.00015 0.00017 -0.00001
H3 0.00027 -0.00015 0.00042
H4 0.00126 0.00209 0.00302
H5 0.00003 0.00049 0.00010
H6 -0.00081 0.00014 -0.00080
H7 -0.00001 0.00408 -0.00025
H8 0.00037 0.00020 -0.00004
H9 -0.00100 -0.00220 -0.00264
H10 -0.00007 0.00013 0.00025
H11 -0.00033 0.00002 0.00015
H12 -0.00019 -0.00004 -0.00034
H13 -0.00044 0.00018 0.00016
H14 0.00061 -0.00013 0.00050
H15 0.00014 0.00018 0.00020
H16 0.00117 0.00083 -0.00109
H17 -0.00091 -0.00018 0.00008
H18 0.00022 0.00219 -0.00013
H19 -0.00049 0.00061 -0.00110
H20 0.00058 -0.00016 -0.00019
H21 0.00013 0.00014 0.00003
H22 -0.00002 -0.00004 0.00000
H23 0.00024 -0.00002 -0.00007
H24 0.00027 -0.00010 -0.00016
H25 -0.00023 0.00037 0.00005
H26 -0.00040 0.00008 0.00017
H27 0.00179 0.00015 0.00041
H28 0.00313 0.00523 -0.00343
H29 0.00214 0.00010 0.00146
H30 0.00019 -0.00023 0.00020
H31 -0.00005 0.00005 -0.00070
H32 -0.00002 -0.00012 0.00000
H33 0.00013 0.00009 0.00010
H34 0.00045 -0.00047 0.00123
H35 -0.00186 -0.00041 -0.00071
H36 -0.00031 0.00008 -0.00005
H37 -0.00076 0.00091 0.00160
H38 0.00138 -0.08897 0.00025
H39 -0.00293 0.00536 0.00300
H40 0.00038 0.00017 -0.00051
H41 -0.00236 -0.00017 -0.00156
H42 0.00004 0.00021 0.00004
Sc1 0.01419 0.02715 0.00911
Sc2 -0.00038 -0.00216 0.00000
Sc3 0.00030 0.00053 -0.00002
Sc4 -0.00015 -0.00158 0.00045
Sc5 -0.00016 0.00004 0.00000
Sc6 -0.01475 0.02904 -0.01006
Sc7 -0.00048 0.00990 0.00012
Sc8 0.00015 -0.00023 0.00027
Sc9 -0.00016 0.00221 0.00045
Sc10 0.00001 -0.00005 0.00012
Sb1 -0.00140 0.00173 0.00040
Sb2 -0.00169 0.00173 -0.00134
Sb3 0.00093 -0.00092 -0.00026
Sb4 0.00172 0.00171 0.00140

H38 moved by 0.00000 -0.01500 0.00002; energy -48076.243936
H1 -0.00002 -0.00001 -0.00008
H2 0.00013 0.00000 -0.00001
H3 0.00026 0.00001 0.00042
H4 0.00126 0.00209 0.00302
H5 0.00003 -0.00009 0.00010
H6 -0.00080 0.00015 -0.00080
H7 -0.00002 -0.00385 -0.00025
H8 0.00034 -0.00014 -0.00003
H9 -0.00100 -0.00220 -0.00265
H10 -0.00006 -0.00006 0.00025
H11 -0.00022 -0.00019 0.00044
H12 -0.00019 -0.00006 -0.00034
H13 -0.00044 0.00019 0.00014
H14 0.00061 -0.00014 0.00050
H15 0.00017 0.00015 0.00009
H16 -0.00067 -0.00085 0.00142
H17 0.00076 -0.00014 -0.00033
H18 0.00020 -0.00232 -0.00011
H19 -0.00049 0.00060 -0.00113
H20 -0.00107 -0.00012 0.00022
H21 0.00013 0.00017 0.00003
H22 -0.00003 -0.00001 0.00000
H23 0.00018 -0.00003 -0.00018
H24 0.00033 -0.00011 -0.00005
H25 -0.00023 0.00036 0.00006
H26 -0.00051 -0.00013 -0.00012
H27 0.00185 0.00015 0.00038
H28 -0.00299 -0.00584 0.00302
H29 0.00207 0.00008 0.00152
H30 0.00020 -0.00023 0.00020
H31 -0.00005 -0.00022 -0.00071
H32 -0.00002 0.00000 0.00000
H33 0.00010 0.00006 0.00020
H34 0.00044 -0.00045 0.00123
H35 -0.00189 -0.00042 -0.00067
H36 -0.00031 0.00024 -0.00005
H37 0.00111 -0.00080 -0.00093
H38 0.00128 0.08932 -0.00015
H39 0.00321 -0.00574 -0.00341
H40 0.00037 0.00016 -0.00050
H41 -0.00231 -0.00017 -0.00162
H42 0.00004 0.00021 0.00004
Sc1 -0.01480 -0.02897 -0.00942
Sc2 -0.00035 0.00165 0.00001
Sc3 0.00009 0.00059 0.00032
Sc4 -0.00015 0.00151 0.00046
Sc5 -0.00015 0.00030 0.00000
Sc6 0.01433 -0.02700 0.00880
Sc7 -0.00051 -0.01051 0.00016
Sc8 0.00036 -0.00016 -0.00006
Sc9 -0.00015 -0.00242 0.00044
Sc10 0.00001 -0.00057 0.00013
Sb1 -0.00141 -0.00183 0.00041
Sb2 0.00174 -0.00163 0.00142
Sb3 0.00093 0.00104 -0.00029
Sb4 -0.00169 -0.00163 -0.00136

H38 moved by -0.00109 -0.00158 0.01488; energy -48076.244433
H1 -0.00027 0.00000 0.00003
H2 0.00019 0.00008 0.00004
H3 0.00032 -0.00006 0.00055
H4 0.00126 0.00208 0.00301
H5 0.00027 0.00017 0.00052
H6 -0.00081 0.00015 -0.00080
H7 -0.00014 -0.00032 -0.00089
H8 -0.00762 0.00001 -0.00194
H9 -0.00101 -0.00220 -0.00264
H10 0.00007 0.00003 0.00108
H11 -0.00017 -0.00007 0.00057
H12 -0.00006 -0.00005 -0.00032
H13 -0.00043 0.00016 0.00013
H14 0.00061 -0.00015 0.00051
H15 0.00014 -0.00002 0.00029
H16 -0.00126 -0.00240 -0.00007
H17 -0.00012 -0.00014 -0.00021
H18 0.00139 -0.00030 -0.00244
H19 -0.00047 0.00058 -0.00103
H20 -0.00047 -0.00015 -0.00002
H21 0.00038 0.00016 0.00012
H22 0.00017 -0.00002 -0.00008
H23 0.00020 -0.00017 -0.00007
H24 0.00030 0.00004 -0.00004
H25 -0.00024 0.00036 0.00006
H26 -0.00036 -0.00006 0.00027
H27 0.00184 0.00017 0.00039
H28 -0.00303 -0.00602 0.00073
H29 0.00210 0.00008 0.00149
H30 0.00020 -0.00023 0.00020
H31 -0.00010 -0.00010 -0.00057
H32 -0.00012 -0.00005 0.00029
H33 0.00009 0.00026 0.00030
H34 0.00044 -0.00043 0.00118
H35 -0.00187 -0.00042 -0.00067
H36 -0.00051 0.00017 -0.00001
H37 -0.00114 0.00228 -0.00017
H38 0.00774 0.00962 -0.02301
H39 -0.00233 0.00436 0.00003
H40 0.00037 0.00017 -0.00047
H41 -0.00232 -0.00015 -0.00158
H42 -0.00014 0.00021 -0.00006
Sc1 0.00012 0.00075 0.00763
Sc2 -0.00049 -0.00005 0.00182
Sc3 -0.00012 -0.00048 -0.00022
Sc4 0.00039 0.00013 0.00215
Sc5 -0.00026 0.00018 -0.00076
Sc6 0.00329 -0.00657 0.00916
Sc7 -0.00618 -0.00140 0.00909
Sc8 -0.00002 0.00084 -0.00030
Sc9 0.00345 -0.00037 -0.00575
Sc10 0.00054 -0.00034 0.00002
Sb1 -0.00118 -0.00028 -0.00042
Sb2 0.00222 -0.00307 0.00166
Sb3 0.00336 0.00021 0.00009
Sb4 0.00183 0.00278 0.00132

H38 moved by 0.00109 0.00158 -0.01488; energy -48076.244426
H1 0.00024 0.00001 -0.00020
H2 0.00009 0.00009 -0.00005
H3 0.00021 -0.00008 0.00030
H4 0.00125 0.00210 0.00303
H5 -0.00021 0.00023 -0.00031
H6 -0.00081 0.00014 -0.00080
H7 0.00006 0.00055 0.00037
H8 0.00821 0.00005 0.00188
H9 -0.00099 -0.00221 -0.00265
H10 -0.00021 0.00004 -0.00061
H11 -0.00038 -0.00010 0.00002
H12 -0.00032 -0.00005 -0.00034
H13 -0.00045 0.00020 0.00017
H14 0.00061 -0.00013 0.00050
H15 0.00018 0.00035 0.00000
H16 0.00171 0.00230 0.00040
H17 0.00001 -0.00014 -0.00005
H18 -0.00096 0.00018 0.00218
H19 -0.00051 0.00063 -0.00120
H20 0.00002 -0.00016 0.00004
H21 -0.00012 0.00015 -0.00006
H22 -0.00022 -0.00002 0.00008
H23 0.00022 0.00012 -0.00019
H24 0.00031 -0.00025 -0.00018
H25 -0.00023 0.00037 0.00005
H26 -0.00054 0.00000 -0.00022
H27 0.00180 0.00013 0.00041
H28 0.00320 0.00547 -0.00106
H29 0.00211 0.00011 0.00149
H30 0.00019 -0.00023 0.00020
H31 0.00000 -0.00007 -0.00085
H32 0.00008 -0.00007 -0.00025
H33 0.00014 -0.00011 0.00000
H34 0.00045 -0.00049 0.00127
H35 -0.00187 -0.00040 -0.00071
H36 -0.00010 0.00015 -0.00010
H37 0.00147 -0.00210 0.00084
H38 -0.00829 -0.00948 0.02145
H39 0.00262 -0.00476 -0.00036
H40 0.00039 0.00015 -0.00054
H41 -0.00235 -0.00019 -0.00160
H42 0.00022 0.00021 0.00013
Sc1 0.00081 -0.00047 -0.00710
Sc2 -0.00023 -0.00047 -0.00177
Sc3 0.00050 0.00161 0.00051
Sc4 -0.00069 -0.00020 -0.00122
Sc5 -0.00005 0.00016 0.00075
Sc6 -0.00230 0.00672 -0.00958
Sc7 0.00556 0.00077 -0.00876
Sc8 0.00053 -0.00125 0.00050
Sc9 -0.00366 0.00015 0.00641
Sc10 -0.00051 -0.00029 0.00022
Sb1 -0.00164 0.00018 0.00127
Sb2 -0.00216 0.00310 -0.00156
Sb3 -0.00157 -0.00009 -0.00065
Sb4 -0.00179 -0.00265 -0.00128

H39 moved by 0.01499 0.00000 -0.00042; energy -48076.244095
H1 -0.00007 0.00001 -0.00006
H2 0.00015 0.00010 0.00003
H3 0.00028 -0.00008 0.00046
H4 0.00126 0.00209 0.00302
H5 0.00012 0.00012 0.00017
H6 -0.00080 0.00014 -0.00080
H7 0.00178 0.00331 -0.00297
H8 0.00173 -0.00028 -0.00028
H9 -0.00100 -0.00221 -0.00264
H10 0.00026 -0.00073 0.00052
H11 -0.00022 -0.00008 -0.00003
H12 -0.00027 -0.00007 -0.00037
H13 -0.00043 0.00018 0.00015
H14 0.00061 -0.00013 0.00050
H15 0.00018 0.00017 0.00017
H16 0.00062 -0.00001 -0.00156
H17 0.00221 -0.00015 -0.00151
H18 0.00167 0.00026 -0.00039
H19 -0.00048 0.00061 -0.00109
H20 0.01322 -0.00015 0.00228
H21 0.00018 0.00015 0.00006
H22 -0.00009 -0.00003 0.00003
H23 0.00014 -0.00003 -0.00006
H24 0.00026 -0.00011 -0.00007
H25 -0.00023 0.00037 0.00006
H26 -0.00053 -0.00003 -0.00015
H27 0.00180 0.00014 0.00037
H28 -0.00054 -0.00030 -0.00050
H29 0.00221 0.00009 0.00155
H30 0.00019 -0.00023 0.00020
H31 0.00028 0.00066 -0.00043
H32 0.00007 0.00001 0.00006
H33 0.00019 0.00007 0.00017
H34 0.00045 -0.00047 0.00121
H35 -0.00182 -0.00041 -0.00068
H36 -0.00039 0.00018 -0.00008
H37 0.00020 0.00006 0.00028
H38 0.00167 -0.00303 -0.00327
H39 -0.06629 -0.00024 0.00405
H40 0.00038 0.00017 -0.00051
H41 -0.00233 -0.00017 -0.00160
H42 0.00009 0.00022 0.00007
Sc1 0.01881 0.00008 -0.01129
Sc2 0.01185 -0.00408 0.00582
Sc3 0.00014 0.00056 -0.00004
Sc4 -0.00037 -0.00065 0.00126
Sc5 0.00000 0.00009 -0.00021
Sc6 -0.00015 0.00008 -0.00135
Sc7 0.01191 0.00354 0.00589
Sc8 0.00032 -0.00020 0.00009
Sc9 -0.00038 0.00051 0.00124
Sc10 0.00017 -0.00023 -0.00009
Sb1 -0.00056 0.00040 0.00059
Sb2 0.00009 0.00003 0.00103
Sb3 0.00175 -0.00039 -0.00008
Sb4 -0.00025 0.00006 0.00099

H39 moved by -0.01499 0.00000 0.00042; energy -48076.244109
H1 0.00005 0.00000 -0.00011
H2 0.00013 0.00007 -0.00004
H3 0.00025 -0.00006 0.00039
H4 0.00126 0.00209 0.00302
H5 -0.00005 0.00027 0.00004
H6 -0.00081 0.00015 -0.00080
H7 -0.00180 -0.00298 0.00242
H8 -0.00118 0.00037 0.00026
H9 -0.00100 -0.00220 -0.00265
H10 -0.00041 0.00079 -0.00003
H11 -0.00033 -0.00008 0.00062
H12 -0.00011 -0.00003 -0.00031
H13 -0.00044 0.00019 0.00015
H14 0.00061 -0.00014 0.00051
H15 0.00014 0.00016 0.00012
H16 -0.00013 -0.00001 0.00194
H17 -0.00234 -0.00013 0.00125
H18 -0.00124 -0.00041 0.00014
H19 -0.00050 0.00060 -0.00115
H20 -0.01364 -0.00017 -0.00226
H21 0.00008 0.00016 0.00000
H22 0.00004 -0.00002 -0.00003
H23 0.00028 -0.00003 -0.00019
H24 0.00034 -0.00010 -0.00015
H25 -0.00024 0.00036 0.00005
H26 -0.00038 -0.00003 0.00019
H27 0.00184 0.00016 0.00042
H28 0.00069 -0.00030 0.00015
H29 0.00200 0.00009 0.00143
H30 0.00020 -0.00023 0.00020
H31 -0.00040 -0.00082 -0.00097
H32 -0.00011 -0.00013 -0.00006
H33 0.00005 0.00008 0.00012
H34 0.00044 -0.00046 0.00125
H35 -0.00193 -0.00042 -0.00070
H36 -0.00022 0.00014 -0.00003
H37 0.00016 0.00006 0.00038
H38 -0.00191 0.00328 0.00213
H39 0.06823 -0.00015 -0.00580
H40 0.00037 0.00016 -0.00050
H41 -0.00234 -0.00016 -0.00158
H42 -0.00002 0.00020 0.00000
Sc1 -0.02022 0.00000 0.01269
Sc2 -0.01233 0.00308 -0.00561
Sc3 0.00026 0.00056 0.00035
Sc4 0.00006 0.00059 -0.00035
Sc5 -0.00032 0.00026 0.00021
Sc6 0.00113 0.00007 0.00074
Sc7 -0.01235 -0.00368 -0.00555
Sc8 0.00020 -0.00019 0.00012
Sc9 0.00005 -0.00073 -0.00039
Sc10 -0.00015 -0.00040 0.00034
Sb1 -0.00225 -0.00051 0.00026
Sb2 -0.00005 0.00003 -0.00101
Sb3 0.00009 0.00051 -0.00046
Sb4 0.00026 0.00004 -0.00097

H39 moved by 0.00000 0.01500 -0.00002; energy -48076.244178
H1 -0.00006 -0.00001 -0.00007
H2 0.00012 0.00008 -0.00002
H3 0.00028 -0.00007 0.00044
H4 0.00126 0.00209 0.00301
H5 0.00017 0.00022 0.00022
H6 -0.00080 0.00015 -0.00079
H7 0.00312 0.00568 -0.00519
H8 0.00034 -0.00021 0.00062
H9 -0.00100 -0.00220 -0.00264
H10 0.00068 -0.00007 -0.00065
H11 -0.00028 -0.00003 0.00029
H12 -0.00012 -0.00003 -0.00044
H13 -0.00044 0.00021 0.00018
H14 0.00060 -0.00013 0.00049
H15 0.00016 0.00005 0.00015
H16 0.00026 -0.00054 0.00014
H17 -0.00007 0.00448 -0.00014
H18 0.00018 -0.00029 -0.00077
H19 -0.00050 0.00064 -0.00115
H20 -0.00027 -0.00064 0.00000
H21 0.00016 0.00016 0.00005
H22 0.00001 -0.00003 -0.00001
H23 0.00021 -0.00006 -0.00013
H24 0.00030 -0.00006 -0.00011
H25 -0.00023 0.00036 0.00004
H26 -0.00045 0.00003 0.00002
H27 0.00181 0.00015 0.00037
H28 0.00006 0.00197 -0.00018
H29 0.00210 0.00018 0.00152
H30 0.00020 -0.00023 0.00021
H31 -0.00080 -0.00016 0.00020
H32 -0.00016 -0.00004 -0.00012
H33 0.00012 0.00021 0.00015
H34 0.00046 -0.00050 0.00127
H35 -0.00188 -0.00039 -0.00067
H36 -0.00038 0.00018 0.00005
H37 0.00017 0.00055 0.00032
H38 -0.00330 0.00573 0.00444
H39 -0.00075 -0.05712 -0.00076
H40 0.00038 0.00014 -0.00052
H41 -0.00233 -0.00024 -0.00161
H42 0.00001 0.00022 0.00002
Sc1 0.00047 0.01229 0.00008
Sc2 -0.00393 0.01267 -0.00840
Sc3 0.00020 0.00011 0.00015
Sc4 -0.00070 -0.00019 0.00160
Sc5 -0.00023 0.00016 0.00003
Sc6 0.00051 -0.00139 -0.00029
Sc7 0.00409 0.01397 0.00915
Sc8 0.00026 0.00024 0.00010
Sc9 0.00038 -0.00025 -0.00073
Sc10 0.00008 -0.00033 0.00009
Sb1 -0.00077 0.00032 -0.00060
Sb2 0.00001 -0.00082 0.00002
Sb3 0.00028 0.00044 0.00073
Sb4 0.00001 0.00230 0.00004

H39 moved by 0.00000 -0.01500 0.00002; energy -48076.244183
H1 0.00003 0.00001 -0.00009
H2 0.00015 0.00008 0.00001
H3 0.00025 -0.00007 0.00041
H4 0.00126 0.00209 0.00303
H5 -0.00011 0.00018 -0.00002
H6 -0.00081 0.00014 -0.00081
H7 -0.00320 -0.00545 0.00474
H8 0.00023 0.00025 -0.00066
H9 -0.00100 -0.00220 -0.00265
H10 -0.00081 0.00013 0.00113
H11 -0.00028 -0.00014 0.00029
H12 -0.00026 -0.00007 -0.00023
H13 -0.00044 0.00015 0.00013
H14 0.00061 -0.00014 0.00052
H15 0.00016 0.00028 0.00015
H16 0.00025 0.00051 0.00015
H17 -0.00004 -0.00476 -0.00013
H18 0.00028 0.00018 0.00051
H19 -0.00048 0.00057 -0.00108
H20 -0.00029 0.00033 0.00000
H21 0.00010 0.00015 0.00002
H22 -0.00007 -0.00001 0.00001
H23 0.00021 0.00000 -0.00013
H24 0.00030 -0.00015 -0.00011
H25 -0.00023 0.00037 0.00008
H26 -0.00045 -0.00009 0.00002
H27 0.00182 0.00015 0.00042
H28 0.00006 -0.00257 -0.00017
H29 0.00211 0.00000 0.00147
H30 0.00019 -0.00023 0.00019
H31 0.00070 0.00000 -0.00161
H32 0.00012 -0.00009 0.00012
H33 0.00012 -0.00006 0.00015
H34 0.00043 -0.00043 0.00118
H35 -0.00186 -0.00043 -0.00072
H36 -0.00024 0.00014 -0.00016
H37 0.00018 -0.00043 0.00034
H38 0.00300 -0.00538 -0.00547
H39 -0.00069 0.05673 -0.00085
H40 0.00037 0.00019 -0.00049
H41 -0.00234 -0.00010 -0.00157
H42 0.00007 0.00020 0.00005
Sc1 0.00047 -0.01221 0.00014
Sc2 0.00404 -0.01448 0.00909
Sc3 0.00020 0.00101 0.00015
Sc4 0.00039 0.00010 -0.00069
Sc5 -0.00009 0.00020 -0.00004
Sc6 0.00050 0.00154 -0.00032
Sc7 -0.00393 -0.01329 -0.00832
Sc8 0.00025 -0.00063 0.00010
Sc9 -0.00071 0.00005 0.00157
Sc10 -0.00006 -0.00031 0.00015
Sb1 -0.00204 -0.00042 0.00143
Sb2 0.00003 0.00088 0.00003
Sb3 0.00155 -0.00032 -0.00129
Sb4 0.00001 -0.00220 0.00004

H39 moved by -0.00109 -0.00158 0.01488; energy -48076.244320
H1 -0.00013 0.00001 -0.00002
H2 0.00019 0.00010 0.00018
H3 0.00030 -0.00008 0.00060
H4 0.00125 0.00209 0.00304
H5 0.00013 0.00006 0.00039
H6 -0.00082 0.00015 -0.00080
H7 -0.00241 -0.00389 0.00084
H8 0.00036 0.00015 -0.00021
H9 -0.00099 -0.00220 -0.00265
H10 -0.00129 -0.00051 0.00090
H11 -0.00020 -0.00009 0.00045
H12 -0.00023 0.00002 -0.00016
H13 -0.00042 0.00018 0.00016
H14 0.00062 -0.00014 0.00052
H15 0.00016 0.00018 0.00021
H16 -0.00012 0.00004 0.00021
H17 0.00186 -0.00065 -0.00151
H18 0.00031 -0.00014 -0.00018
H19 -0.00049 0.00060 -0.00114
H20 -0.00148 -0.00011 -0.00137
H21 0.00025 0.00015 0.00009
H22 -0.00015 -0.00003 0.00007
H23 0.00015 -0.00002 -0.00009
H24 0.00029 -0.00011 -0.00002
H25 -0.00025 0.00036 0.00007
H26 -0.00040 -0.00003 0.00021
H27 0.00186 0.00013 0.00043
H28 -0.00023 -0.00055 -0.00114
H29 0.00234 0.00011 0.00152
H30 0.00021 -0.00023 0.00019
H31 -0.00111 0.00049 -0.00022
H32 0.00011 0.00007 0.00032
H33 0.00015 0.00006 0.00033
H34 0.00044 -0.00045 0.00122
H35 -0.00196 -0.00040 -0.00071
H36 -0.00032 0.00009 0.00009
H37 0.00008 0.00001 0.00032
H38 -0.00184 0.00298 -0.00050
H39 0.00901 0.00591 -0.03489
H40 0.00038 0.00017 -0.00053
H41 -0.00266 -0.00019 -0.00136
H42 0.00018 0.00023 0.00009
Sc1 -0.00859 -0.00127 0.01384
Sc2 0.00193 -0.00522 0.01241
Sc3 -0.00003 0.00062 -0.00069
Sc4 0.00010 0.00037 -0.00018
Sc5 0.00013 -0.00017 -0.00042
Sc6 0.00040 0.00022 0.00111
Sc7 0.00106 0.00172 0.01060
Sc8 0.00014 -0.00025 -0.00052
Sc9 -0.00002 -0.00048 0.00003
Sc10 0.00028 0.00002 -0.00030
Sb1 -0.00098 -0.00048 -0.00126
Sb2 0.00021 0.00013 0.00283
Sb3 0.00146 0.00041 -0.00214
Sb4 0.00082 -0.00019 -0.00004

H39 moved by 0.00109 0.00158 -0.01488; energy -48076.244356
H1 0.00010 -0.00001 -0.00014
H2 0.00009 0.00007 -0.00019
H3 0.00022 -0.00007 0.00025
H4 0.00126 0.00210 0.00300
H5 -0.00007 0.00033 -0.00018
H6 -0.00079 0.00014 -0.00080
H7 0.00231 0.00409 -0.00138
H8 0.00020 -0.00009 0.00017
H9 -0.00101 -0.00220 -0.00264
H10 0.00114 0.00057 -0.00043
H11 -0.00035 -0.00008 0.00013
H12 -0.00016 -0.00012 -0.00051
H13 -0.00045 0.00018 0.00014
H14 0.00060 -0.00013 0.00049
H15 0.00016 0.00015 0.00008
H16 0.00062 -0.00007 0.00011
H17 -0.00195 0.00036 0.00126
H18 0.00012 0.00001 -0.00008
H19 -0.00049 0.00062 -0.00110
H20 0.00096 -0.00021 0.00138
H21 0.00002 0.00017 -0.00003
H22 0.00010 -0.00001 -0.00007
H23 0.00027 -0.00003 -0.00016
H24 0.00031 -0.00010 -0.00020
H25 -0.00022 0.00037 0.00004
H26 -0.00051 -0.00002 -0.00017
H27 0.00177 0.00017 0.00037
H28 0.00038 -0.00005 0.00079
H29 0.00187 0.00007 0.00146
H30 0.00018 -0.00023 0.00021
H31 0.00101 -0.00066 -0.00120
H32 -0.00015 -0.00019 -0.00031
H33 0.00009 0.00009 -0.00002
H34 0.00046 -0.00048 0.00124
H35 -0.00179 -0.00043 -0.00068
H36 -0.00029 0.00023 -0.00020
H37 0.00028 0.00011 0.00034
H38 0.00155 -0.00265 -0.00063
H39 -0.00852 -0.00607 0.03483
H40 0.00037 0.00016 -0.00048
H41 -0.00201 -0.00014 -0.00183
H42 -0.00010 0.00019 -0.00002
Sc1 0.00907 0.00136 -0.01360
Sc2 -0.00253 0.00450 -0.01243
Sc3 0.00042 0.00050 0.00098
Sc4 -0.00041 -0.00044 0.00110
Sc5 -0.00043 0.00050 0.00042
Sc6 0.00059 -0.00008 -0.00174
Sc7 -0.00175 -0.00233 -0.01059
Sc8 0.00038 -0.00014 0.00073
Sc9 -0.00031 0.00026 0.00083
Sc10 -0.00025 -0.00064 0.00056
Sb1 -0.00181 0.00037 0.00211
Sb2 -0.00014 -0.00006 -0.00268
Sb3 0.00039 -0.00029 0.00161
Sb4 -0.00078 0.00029 0.00008

H40 moved by 0.01499 0.00000 -0.00042; energy -48076.243211
H1 0.00001 -0.00001 -0.00003
H2 0.00019 0.00011 0.00032
H3 0.00030 -0.00011 0.00044
H4 0.00211 0.00254 0.00254
H5 0.00005 0.00020 0.00013
H6 -0.00108 0.00021 -0.00085
H7 -0.00006 0.00011 -0.00026
H8 0.00028 0.00003 -0.00004
H9 -0.00060 -0.00204 -0.00270
H10 -0.00011 0.00004 0.00033
H11 -0.00027 -0.00009 0.00030
H12 -0.00022 -0.00005 -0.00033
H13 0.17792 -0.02587 -0.24937
H14 0.00097 -0.00003 0.00063
H15 0.00016 0.00015 0.00011
H16 0.00025 -0.00001 0.00016
H17 -0.00003 -0.00015 -0.00015
H18 0.00022 -0.00007 -0.00014
H19 -0.00060 0.00059 -0.00132
H20 -0.00021 -0.00015 0.00000
H21 0.00015 0.00016 -0.00002
H22 0.00021 0.00006 0.00069
H23 0.00019 -0.00005 -0.00016
H24 0.00027 -0.00008 -0.00014
H25 -0.00022 0.00019 -0.00009
H26 -0.00045 -0.00002 0.00003
H27 0.00186 0.00016 0.00041
H28 0.00006 -0.00030 -0.00018
H29 0.00241 0.00004 0.00174
H30 0.00029 -0.00079 0.00011
H31 -0.00007 -0.00010 -0.00066
H32 0.00000 -0.00006 0.00000
H33 0.00012 0.00008 0.00011
H34 0.00056 -0.00060 0.00138
H35 -0.00195 -0.00047 -0.00076
H36 -0.00033 0.00016 -0.00003
H37 0.00018 0.00006 0.00032
H38 -0.00016 0.00018 -0.00056
H39 0.00014 -0.00019 -0.00017
H40 -0.17982 0.02642 0.24924
H41 -0.00234 -0.00010 -0.00147
H42 0.00008 0.00020 -0.00029
Sc1 0.00043 0.00002 0.00015
Sc2 -0.00039 -0.00025 0.00001
Sc3 0.00014 0.00069 0.00004
Sc4 -0.00016 -0.00004 0.00045
Sc5 -0.00014 0.00017 0.00008
Sc6 0.00055 0.00009 -0.00026
Sc7 -0.00040 -0.00032 0.00010
Sc8 0.00022 -0.00033 0.00006
Sc9 -0.00017 -0.00010 0.00043
Sc10 0.00001 -0.00031 0.00046
Sb1 -0.00142 0.00004 0.00017
Sb2 0.00003 0.00004 0.00001
Sb3 0.00082 -0.00014 -0.00075
Sb4 0.00002 0.00005 -0.00001

H40 moved by -0.01499 0.00000 0.00042; energy -48076.243211
H1 -0.00004 0.00002 -0.00013
H2 0.00009 0.00005 -0.00033
H3 0.00023 -0.00003 0.00040
H4 0.00042 0.00164 0.00348
H5 0.00002 0.00020 0.00008
H6 -0.00054 0.00008 -0.00076
H7 -0.00002 0.00012 -0.00026
H8 0.00027 0.00003 0.00000
H9 -0.00138 -0.00235 -0.00258
H10 -0.00002 0.00002 0.00015
H11 -0.00028 -0.00008 0.00027
H12 -0.00016 -0.00005 -0.00034
H13 -0.17633 0.02779 0.26414
H14 0.00025 -0.00024 0.00038
H15 0.00016 0.00018 0.00018
H16 0.00025 -0.00001 0.00016
H17 -0.00008 -0.00013 -0.00010
H18 0.00021 -0.00006 -0.00012
H19 -0.00039 0.00062 -0.00091
H20 -0.00024 -0.00016 0.00002
H21 0.00011 0.00015 0.00008
H22 -0.00025 -0.00010 -0.00069
H23 0.00024 0.00000 -0.00010
H24 0.00033 -0.00013 -0.00008
H25 -0.00024 0.00055 0.00019
H26 -0.00046 -0.00003 0.00001
H27 0.00178 0.00014 0.00038
H28 0.00008 -0.00030 -0.00018
H29 0.00181 0.00014 0.00125
H30 0.00010 0.00032 0.00029
H31 -0.00002 -0.00008 -0.00075
H32 -0.00004 -0.00006 0.00000
H33 0.00012 0.00006 0.00019
H34 0.00034 -0.00033 0.00108
H35 -0.00180 -0.00035 -0.00062
H36 -0.00028 0.00016 -0.00008
H37 0.00018 0.00006 0.00033
H38 -0.00013 0.00017 -0.00054
H39 0.00014 -0.00020 -0.00019
H40 0.17803 -0.02765 -0.26468
H41 -0.00233 -0.00023 -0.00170
H42 -0.00001 0.00022 0.00036
Sc1 0.00038 0.00006 0.00019
Sc2 -0.00035 -0.00027 0.00001
Sc3 0.00026 0.00043 0.00027
Sc4 -0.00015 -0.00003 0.00047
Sc5 -0.00017 0.00018 -0.00008
Sc6 0.00045 0.00006 -0.00034
Sc7 -0.00030 -0.00029 0.00006
Sc8 0.00029 -0.00006 0.00016
Sc9 -0.00016 -0.00011 0.00042
Sc10 0.00001 -0.00032 -0.00022
Sb1 -0.00140 -0.00015 0.00067
Sb2 0.00002 0.00003 0.00006
Sb3 0.00100 0.00026 0.00020
Sb4 0.00001 0.00005 0.00004

H40 moved by 0.00000 0.01500 -0.00002; energy -48076.244571
H1 0.00000 0.00004 -0.00006
H2 0.00017 0.00032 -0.00004
H3 0.00026 -0.00020 0.00047
H4 0.00164 0.00206 0.00276
H5 0.00004 0.00021 0.00010
H6 -0.00073 0.00030 -0.00072
H7 -0.00001 0.00011 -0.00028
H8 0.00029 0.00004 0.00001
H9 -0.00086 -0.00208 -0.00258
H10 -0.00009 0.00004 0.00037
H11 -0.00028 -0.00008 0.00031
H12 -0.00019 -0.00005 -0.00033
H13 -0.02299 0.00238 0.03282
H14 0.00067 -0.00021 0.00046
H15 0.00014 0.00016 0.00011
H16 0.00025 -0.00002 0.00017
H17 -0.00005 -0.00010 -0.00013
H18 0.00021 -0.00006 -0.00016
H19 -0.00063 0.00093 -0.00065
H20 -0.00023 -0.00018 0.00002
H21 0.00012 0.00014 0.00003
H22 0.00001 -0.00023 0.00007
H23 0.00021 -0.00003 -0.00013
H24 0.00030 -0.00010 -0.00009
H25 -0.00037 0.00138 0.00022
H26 -0.00045 -0.00003 0.00002
H27 0.00183 0.00012 0.00038
H28 0.00007 -0.00028 -0.00018
H29 0.00207 0.00010 0.00147
H30 0.00006 0.00012 0.00033
H31 -0.00003 -0.00007 -0.00079
H32 -0.00002 -0.00007 0.00001
H33 0.00015 0.00007 0.00021
H34 0.00010 -0.00009 0.00094
H35 -0.00192 -0.00043 -0.00069
H36 -0.00031 0.00016 -0.00006
H37 0.00018 0.00007 0.00033
H38 -0.00018 0.00018 -0.00054
H39 0.00014 -0.00022 -0.00018
H40 0.02307 -0.00459 -0.03361
H41 -0.00234 -0.00016 -0.00164
H42 0.00009 0.00023 0.00004
Sc1 0.00039 0.00020 0.00021
Sc2 -0.00045 -0.00024 0.00005
Sc3 0.00024 0.00053 -0.00012
Sc4 -0.00015 -0.00004 0.00047
Sc5 -0.00015 0.00022 -0.00002
Sc6 0.00050 -0.00003 -0.00030
Sc7 -0.00026 -0.00030 0.00001
Sc8 0.00022 -0.00015 0.00025
Sc9 -0.00017 -0.00011 0.00040
Sc10 0.00001 -0.00035 0.00011
Sb1 -0.00137 0.00004 0.00023
Sb2 0.00002 0.00003 0.00004
Sb3 0.00078 0.00023 0.00004
Sb4 0.00001 0.00006 0.00003

H40 moved by 0.00000 -0.01500 0.00002; energy -48076.244553
H1 -0.00003 -0.00003 -0.00010
H2 0.00011 -0.00016 0.00002
H3 0.00026 0.00006 0.00038
H4 0.00087 0.00212 0.00329
H5 0.00003 0.00019 0.00010
H6 -0.00089 -0.00001 -0.00089
H7 -0.00007 0.00012 -0.00024
H8 0.00026 0.00003 -0.00005
H9 -0.00113 -0.00232 -0.00271
H10 -0.00004 0.00003 0.00010
H11 -0.00028 -0.00008 0.00027
H12 -0.00019 -0.00005 -0.00034
H13 0.02785 -0.00471 -0.04084
H14 0.00055 -0.00006 0.00055
H15 0.00018 0.00017 0.00018
H16 0.00025 0.00000 0.00015
H17 -0.00006 -0.00018 -0.00013
H18 0.00023 -0.00007 -0.00010
H19 -0.00035 0.00029 -0.00159
H20 -0.00022 -0.00013 0.00001
H21 0.00014 0.00017 0.00003
H22 -0.00005 0.00018 -0.00006
H23 0.00022 -0.00003 -0.00013
H24 0.00031 -0.00011 -0.00012
H25 -0.00009 -0.00070 -0.00011
H26 -0.00045 -0.00003 0.00002
H27 0.00181 0.00018 0.00042
H28 0.00007 -0.00032 -0.00018
H29 0.00214 0.00008 0.00152
H30 0.00034 -0.00060 0.00006
H31 -0.00007 -0.00010 -0.00062
H32 -0.00002 -0.00005 -0.00001
H33 0.00009 0.00008 0.00009
H34 0.00078 -0.00082 0.00151
H35 -0.00183 -0.00039 -0.00069
H36 -0.00030 0.00015 -0.00005
H37 0.00018 0.00005 0.00032
H38 -0.00012 0.00017 -0.00056
H39 0.00014 -0.00017 -0.00018
H40 -0.02806 0.00764 0.04095
H41 -0.00233 -0.00017 -0.00154
H42 -0.00002 0.00019 0.00002
Sc1 0.00042 -0.00012 0.00013
Sc2 -0.00029 -0.00028 -0.00003
Sc3 0.00016 0.00058 0.00043
Sc4 -0.00016 -0.00003 0.00046
Sc5 -0.00016 0.00013 0.00001
Sc6 0.00051 0.00018 -0.00030
Sc7 -0.00044 -0.00031 0.00015
Sc8 0.00030 -0.00023 -0.00004
Sc9 -0.00016 -0.00011 0.00046
Sc10 0.00001 -0.00027 0.00015
Sb1 -0.00144 -0.00014 0.00061
Sb2 0.00002 0.00004 0.00003
Sb3 0.00104 -0.00011 -0.00060
Sb4 0.00001 0.00004 0.00000

H40 moved by -0.00109 -0.00158 0.01488; energy -48076.241656
H1 -0.00005 0.00002 -0.00015
H2 0.00034 0.00003 -0.00033
H3 0.00027 -0.00002 0.00067
H4 0.00049 0.00174 0.00314
H5 0.00002 0.00020 0.00012
H6 -0.00035 0.00024 -0.00077
H7 0.00002 0.00012 -0.00024
H8 0.00027 0.00003 0.00007
H9 -0.00143 -0.00234 -0.00239
H10 -0.00007 0.00006 0.00041
H11 -0.00027 -0.00007 0.00034
H12 -0.00018 -0.00005 -0.00028
H13 -0.26855 0.04195 0.38157
H14 0.00027 -0.00034 0.00064
H15 0.00016 0.00016 0.00021
H16 0.00025 -0.00002 0.00020
H17 -0.00011 -0.00010 -0.00005
H18 0.00019 -0.00006 -0.00008
H19 -0.00035 0.00030 -0.00140
H20 -0.00026 -0.00018 0.00006
H21 0.00013 0.00018 0.00002
H22 0.00052 0.00009 0.00056
H23 0.00019 -0.00002 -0.00002
H24 0.00028 -0.00011 0.00000
H25 -0.00031 0.00035 0.00025
H26 -0.00045 -0.00004 0.00008
H27 0.00184 0.00014 0.00038
H28 0.00009 -0.00028 -0.00019
H29 0.00194 0.00008 0.00124
H30 0.00008 0.00052 0.00024
H31 -0.00003 -0.00010 -0.00068
H32 -0.00004 -0.00006 0.00004
H33 0.00010 0.00010 0.00017
H34 0.00060 -0.00072 0.00142
H35 -0.00186 -0.00038 -0.00063
H36 -0.00029 0.00016 -0.00006
H37 0.00017 0.00006 0.00039
H38 -0.00013 0.00017 -0.00051
H39 0.00013 -0.00021 -0.00021
H40 0.26853 -0.04186 -0.38506
H41 -0.00203 -0.00020 -0.00100
H42 0.00037 0.00033 0.00058
Sc1 0.00030 0.00017 0.00011
Sc2 -0.00030 -0.00028 -0.00004
Sc3 0.00017 0.00035 -0.00006
Sc4 -0.00015 -0.00004 0.00037
Sc5 -0.00012 0.00017 -0.00036
Sc6 0.00033 -0.00002 -0.00033
Sc7 -0.00014 -0.00026 -0.00006
Sc8 0.00027 0.00002 -0.00015
Sc9 -0.00017 -0.00011 0.00031
Sc10 0.00007 -0.00029 -0.00038
Sb1 -0.00150 -0.00009 0.00087
Sb2 0.00002 0.00003 0.00014
Sb3 0.00072 0.00039 0.00093
Sb4 0.00000 0.00006 0.00012

H40 moved by 0.00109 0.00158 -0.01488; energy -48076.241789
H1 0.00002 -0.00001 -0.00002
H2 -0.00007 0.00014 0.00032
H3 0.00025 -0.00012 0.00017
H4 0.00204 0.00245 0.00291
H5 0.00004 0.00020 0.00009
H6 -0.00127 0.00005 -0.00083
H7 -0.00010 0.00011 -0.00028
H8 0.00028 0.00003 -0.00011
H9 -0.00056 -0.00206 -0.00291
H10 -0.00006 0.00000 0.00006
H11 -0.00028 -0.00009 0.00024
H12 -0.00021 -0.00005 -0.00039
H13 0.24128 -0.03541 -0.35896
H14 0.00095 0.00007 0.00037
H15 0.00015 0.00017 0.00008
H16 0.00025 0.00000 0.00011
H17 0.00000 -0.00018 -0.00021
H18 0.00024 -0.00007 -0.00018
H19 -0.00063 0.00092 -0.00084
H20 -0.00019 -0.00014 -0.00004
H21 0.00013 0.00014 0.00004
H22 -0.00057 -0.00014 -0.00057
H23 0.00023 -0.00004 -0.00024
H24 0.00032 -0.00010 -0.00022
H25 -0.00016 0.00038 -0.00015
H26 -0.00046 -0.00002 -0.00004
H27 0.00180 0.00016 0.00041
H28 0.00005 -0.00031 -0.00017
H29 0.00227 0.00010 0.00174
H30 0.00032 -0.00099 0.00017
H31 -0.00006 -0.00008 -0.00074
H32 0.00000 -0.00006 -0.00004
H33 0.00013 0.00005 0.00013
H34 0.00029 -0.00021 0.00104
H35 -0.00188 -0.00045 -0.00075
H36 -0.00032 0.00016 -0.00005
H37 0.00019 0.00006 0.00027
H38 -0.00017 0.00018 -0.00058
H39 0.00015 -0.00018 -0.00015
H40 -0.24139 0.03603 0.36180
H41 -0.00263 -0.00014 -0.00218
H42 -0.00032 0.00009 -0.00054
Sc1 0.00052 -0.00010 0.00023
Sc2 -0.00044 -0.00023 0.00007
Sc3 0.00023 0.00078 0.00038
Sc4 -0.00016 -0.00003 0.00055
Sc5 -0.00019 0.00018 0.00036
Sc6 0.00067 0.00017 -0.00026
Sc7 -0.00055 -0.00036 0.00023
Sc8 0.00025 -0.00042 0.00037
Sc9 -0.00016 -0.00011 0.00055
Sc10 -0.00005 -0.00034 0.00064
Sb1 -0.00132 -0.00002 -0.00003
Sb2 0.00003 0.00004 -0.00007
Sb3 0.00110 -0.00027 -0.00150
Sb4 0.00003 0.00005 -0.00009

H41 moved by 0.01499 0.00000 -0.00042; energy -48076.241744
H1 -0.00002 0.00000 -0.00007
H2 0.00016 0.00010 0.00007
H3 0.00028 -0.00008 0.00049
H4 0.00128 0.00209 0.00314
H5 0.00003 0.00019 0.00013
H6 -0.00087 0.00013 -0.00082
H7 0.00005 0.00014 -0.00024
H8 0.00025 0.00002 0.00006
H9 -0.00094 -0.00215 -0.00279
H10 0.00045 -0.00007 -0.00012
H11 -0.00027 -0.00008 0.00034
H12 -0.00020 -0.00005 -0.00031
H13 0.00036 0.00003 0.00038
H14 0.00062 -0.00009 0.00058
H15 0.00017 0.00016 0.00017
H16 0.00025 -0.00001 0.00021
H17 -0.00014 -0.00014 -0.00006
H18 0.00019 -0.00006 -0.00006
H19 -0.00049 0.00060 -0.00113
H20 -0.00030 -0.00016 0.00007
H21 0.00015 0.00016 0.00002
H22 -0.00003 -0.00002 0.00004
H23 0.00020 -0.00003 -0.00010
H24 0.00029 -0.00010 -0.00008
H25 -0.00025 0.00034 -0.00002
H26 -0.00045 -0.00003 0.00007
H27 0.00194 0.00001 0.00041
H28 0.00013 -0.00030 -0.00025
H29 0.38752 0.04518 0.24415
H30 0.00018 -0.00026 0.00022
H31 0.00032 0.00000 -0.00096
H32 -0.00002 -0.00006 0.00003
H33 0.00012 0.00007 0.00017
H34 0.00044 -0.00046 0.00124
H35 -0.00197 -0.00031 -0.00071
H36 -0.00031 0.00016 -0.00003
H37 0.00016 0.00006 0.00041
H38 -0.00006 0.00015 -0.00053
H39 0.00014 -0.00019 -0.00051
H40 0.00037 0.00016 -0.00023
H41 -0.39016 -0.04511 -0.24512
H42 0.00006 0.00021 -0.00001
Sc1 0.00019 0.00006 0.00015
Sc2 -0.00006 -0.00040 0.00012
Sc3 0.00018 0.00057 -0.00001
Sc4 -0.00015 -0.00004 0.00035
Sc5 -0.00016 0.00017 -0.00010
Sc6 0.00030 0.00006 -0.00036
Sc7 -0.00002 -0.00018 0.00020
Sc8 0.00025 -0.00020 -0.00002
Sc9 -0.00017 -0.00010 0.00031
Sc10 0.00001 -0.00031 0.00003
Sb1 -0.00120 -0.00059 0.00083
Sb2 0.00001 0.00003 0.00009
Sb3 0.00123 0.00064 0.00028
Sb4 -0.00001 0.00005 0.00006

H41 moved by -0.01499 0.00000 0.00042; energy -48076.241919
H1 -0.00001 0.00000 -0.00010
H2 0.00012 0.00007 -0.00008
H3 0.00025 -0.00006 0.00036
H4 0.00124 0.00209 0.00290
H5 0.00003 0.00020 0.00007
H6 -0.00075 0.00017 -0.00077
H7 -0.00013 0.00009 -0.00027
H8 0.00031 0.00004 -0.00010
H9 -0.00106 -0.00225 -0.00250
H10 -0.00059 0.00014 0.00061
H11 -0.00028 -0.00008 0.00023
H12 -0.00019 -0.00005 -0.00036
H13 -0.00126 0.00034 -0.00010
H14 0.00061 -0.00018 0.00043
H15 0.00015 0.00017 0.00012
H16 0.00025 -0.00001 0.00010
H17 0.00004 -0.00014 -0.00020
H18 0.00024 -0.00007 -0.00021
H19 -0.00049 0.00061 -0.00110
H20 -0.00015 -0.00016 -0.00005
H21 0.00012 0.00016 0.00004
H22 -0.00002 -0.00002 -0.00004
H23 0.00022 -0.00003 -0.00016
H24 0.00031 -0.00011 -0.00014
H25 -0.00021 0.00039 0.00013
H26 -0.00045 -0.00003 -0.00003
H27 0.00170 0.00029 0.00039
H28 0.00001 -0.00030 -0.00011
H29 -0.36115 -0.04046 -0.21616
H30 0.00021 -0.00021 0.00019
H31 -0.00042 -0.00018 -0.00045
H32 -0.00002 -0.00006 -0.00003
H33 0.00011 0.00008 0.00013
H34 0.00045 -0.00047 0.00121
H35 -0.00177 -0.00051 -0.00067
H36 -0.00030 0.00016 -0.00008
H37 0.00019 0.00006 0.00024
H38 -0.00024 0.00020 -0.00056
H39 0.00014 -0.00020 0.00015
H40 0.00037 0.00017 -0.00079
H41 0.36338 0.04023 0.21697
H42 0.00001 0.00021 0.00008
Sc1 0.00063 0.00002 0.00019
Sc2 -0.00068 -0.00012 -0.00010
Sc3 0.00021 0.00056 0.00032
Sc4 -0.00015 -0.00003 0.00058
Sc5 -0.00016 0.00018 0.00010
Sc6 0.00071 0.00009 -0.00024
Sc7 -0.00068 -0.00043 -0.00005
Sc8 0.00027 -0.00019 0.00024
Sc9 -0.00016 -0.00011 0.00054
Sc10 0.00002 -0.00031 0.00022
Sb1 -0.00162 0.00050 0.00000
Sb2 0.00004 0.00003 -0.00002
Sb3 0.00059 -0.00053 -0.00083
Sb4 0.00004 0.00005 -0.00003

H41 moved by 0.00000 0.01500 -0.00002; energy -48076.244569
H1 -0.00001 0.00001 -0.00008
H2 0.00014 0.00011 0.00001
H3 0.00027 -0.00010 0.00041
H4 0.00121 0.00206 0.00301
H5 0.00004 0.00020 0.00011
H6 -0.00095 0.00022 -0.00059
H7 -0.00005 0.00012 -0.00028
H8 0.00029 0.00003 -0.00002
H9 -0.00095 -0.00212 -0.00267
H10 0.00039 0.00018 0.00020
H11 -0.00028 -0.00009 0.00029
H12 -0.00019 -0.00005 -0.00034
H13 -0.00053 0.00019 0.00016
H14 0.00066 -0.00007 0.00058
H15 0.00016 0.00016 0.00015
H16 0.00025 -0.00001 0.00016
H17 -0.00006 -0.00016 -0.00012
H18 0.00021 -0.00007 -0.00012
H19 -0.00048 0.00060 -0.00113
H20 -0.00023 -0.00014 0.00002
H21 0.00013 0.00016 0.00003
H22 -0.00002 -0.00003 -0.00001
H23 0.00021 -0.00003 -0.00013
H24 0.00030 -0.00010 -0.00010
H25 -0.00015 0.00036 0.00004
H26 -0.00045 -0.00003 0.00002
H27 0.00173 0.00012 0.00035
H28 0.00007 -0.00025 -0.00017
H29 0.04100 0.00318 0.02519
H30 0.00011 -0.00023 0.00018
H31 -0.00045 0.00009 -0.00064
H32 -0.00002 -0.00006 0.00000
H33 0.00012 0.00008 0.00015
H34 0.00040 -0.00049 0.00126
H35 -0.00180 -0.00004 -0.00064
H36 -0.00031 0.00016 -0.00005
H37 0.00018 0.00005 0.00033
H38 -0.00013 0.00017 -0.00053
H39 0.00014 -0.00027 -0.00021
H40 0.00044 0.00017 -0.00053
H41 -0.04107 -0.00460 -0.02560
H42 0.00004 0.00021 0.00004
Sc1 0.00040 0.00008 0.00019
Sc2 -0.00033 -0.00025 0.00015
Sc3 0.00019 0.00055 0.00011
Sc4 -0.00016 -0.00004 0.00044
Sc5 -0.00015 0.00017 -0.00001
Sc6 0.00050 0.00004 -0.00031
Sc7 -0.00036 -0.00026 -0.00008
Sc8 0.00026 -0.00019 0.00012
Sc9 -0.00016 -0.00011 0.00043
Sc10 0.00001 -0.00031 0.00011
Sb1 -0.00102 0.00011 -0.00015
Sb2 0.00002 0.00002 0.00004
Sb3 0.00048 0.00040 0.00039
Sb4 0.00001 0.00005 0.00002

H41 moved by 0.00000 -0.01500 0.00002; energy -48076.244558
H1 -0.00002 0.00000 -0.00009
H2 0.00014 0.00006 -0.00003
H3 0.00026 -0.00005 0.00044
H4 0.00131 0.00212 0.00303
H5 0.00003 0.00020 0.00009
H6 -0.00066 0.00007 -0.00102
H7 -0.00003 0.00011 -0.00024
H8 0.00027 0.00004 -0.00001
H9 -0.00105 -0.00229 -0.00263
H10 -0.00051 -0.00011 0.00028
H11 -0.00028 -0.00008 0.00028
H12 -0.00019 -0.00005 -0.00033
H13 -0.00035 0.00017 0.00014
H14 0.00056 -0.00020 0.00042
H15 0.00016 0.00017 0.00015
H16 0.00025 -0.00001 0.00015
H17 -0.00005 -0.00012 -0.00014
H18 0.00023 -0.00006 -0.00014
H19 -0.00050 0.00061 -0.00111
H20 -0.00022 -0.00017 0.00000
H21 0.00013 0.00015 0.00004
H22 -0.00003 -0.00002 0.00001
H23 0.00021 -0.00003 -0.00013
H24 0.00031 -0.00011 -0.00012
H25 -0.00032 0.00038 0.00007
H26 -0.00045 -0.00003 0.00002
H27 0.00192 0.00019 0.00044
H28 0.00007 -0.00035 -0.00019
H29 -0.04520 -0.00600 -0.02737
H30 0.00028 -0.00023 0.00022
H31 0.00036 -0.00027 -0.00078
H32 -0.00002 -0.00006 0.00001
H33 0.00012 0.00007 0.00014
H34 0.00050 -0.00044 0.00120
H35 -0.00196 -0.00077 -0.00075
H36 -0.00031 0.00016 -0.00006
H37 0.00018 0.00007 0.00033
H38 -0.00017 0.00017 -0.00057
H39 0.00014 -0.00012 -0.00015
H40 0.00031 0.00016 -0.00048
H41 0.04481 0.00727 0.02760
H42 0.00004 0.00021 0.00003
Sc1 0.00042 0.00000 0.00014
Sc2 -0.00041 -0.00027 -0.00013
Sc3 0.00020 0.00057 0.00020
Sc4 -0.00015 -0.00004 0.00048
Sc5 -0.00016 0.00017 0.00001
Sc6 0.00051 0.00010 -0.00029
Sc7 -0.00034 -0.00035 0.00024
Sc8 0.00026 -0.00020 0.00009
Sc9 -0.00017 -0.00011 0.00042
Sc10 0.00001 -0.00031 0.00014
Sb1 -0.00180 -0.00019 0.00099
Sb2 0.00002 0.00004 0.00003
Sb3 0.00133 -0.00030 -0.00094
Sb4 0.00002 0.00005 0.00002

H41 moved by -0.00109 -0.00158 0.01488; energy -48076.243798
H1 -0.00001 0.00001 -0.00008
H2 0.00014 0.00008 -0.00009
H3 0.00027 -0.00007 0.00036
H4 0.00134 0.00214 0.00321
H5 0.00003 0.00020 0.00008
H6 -0.00109 0.00037 -0.00039
H7 -0.00007 0.00008 -0.00024
H8 0.00028 0.00004 -0.00005
H9 -0.00104 -0.00223 -0.00278
H10 0.00039 0.00009 0.00007
H11 -0.00028 -0.00008 0.00025
H12 -0.00019 -0.00005 -0.00036
H13 -0.00007 0.00014 -0.00006
H14 0.00072 -0.00006 0.00069
H15 0.00015 0.00016 0.00012
H16 0.00025 -0.00001 0.00011
H17 -0.00002 -0.00014 -0.00016
H18 0.00022 -0.00007 -0.00016
H19 -0.00049 0.00059 -0.00107
H20 -0.00021 -0.00016 0.00003
H21 0.00014 0.00015 0.00002
H22 -0.00002 -0.00003 0.00002
H23 0.00022 -0.00003 -0.00015
H24 0.00031 -0.00010 -0.00014
H25 -0.00019 0.00037 -0.00007
H26 -0.00045 -0.00003 -0.00001
H27 0.00183 0.00007 0.00045
H28 0.00007 -0.00030 -0.00021
H29 0.20523 0.02364 0.12095
H30 0.00011 -0.00029 0.00025
H31 0.00043 -0.00013 -0.00097
H32 -0.00002 -0.00006 -0.00002
H33 0.00011 0.00008 0.00012
H34 0.00048 -0.00040 0.00117
H35 -0.00189 -0.00041 -0.00072
H36 -0.00030 0.00016 -0.00008
H37 0.00019 0.00006 0.00029
H38 -0.00018 0.00021 -0.00054
H39 0.00014 -0.00020 0.00008
H40 0.00049 0.00012 0.00006
H41 -0.20560 -0.02383 -0.12362
H42 0.00004 0.00022 0.00001
Sc1 0.00058 0.00003 0.00028
Sc2 -0.00045 -0.00011 0.00010
Sc3 0.00020 0.00055 0.00028
Sc4 -0.00015 -0.00004 0.00053
Sc5 -0.00015 0.00018 0.00007
Sc6 0.00060 0.00008 -0.00030
Sc7 -0.00041 -0.00045 0.00015
Sc8 0.00025 -0.00018 0.00020
Sc9 -0.00016 -0.00010 0.00049
Sc10 0.00001 -0.00032 0.00022
Sb1 -0.00207 -0.00073 0.00135
Sb2 0.00002 0.00003 -0.00002
Sb3 0.00024 0.00069 0.00054
Sb4 0.00003 0.00005 -0.00004

H41 moved by 0.00109 0.00158 -0.01488; energy -48076.243806
H1 -0.00002 0.00000 -0.00009
H2 0.00013 0.00009 0.00008
H3 0.00026 -0.00007 0.00049
H4 0.00117 0.00204 0.00283
H5 0.00004 0.00019 0.00013
H6 -0.00051 -0.00008 -0.00122
H7 -0.00001 0.00015 -0.00027
H8 0.00027 0.00003 0.00001
H9 -0.00096 -0.00217 -0.00251
H10 -0.00052 -0.00003 0.00041
H11 -0.00027 -0.00008 0.00033
H12 -0.00020 -0.00005 -0.00031
H13 -0.00081 0.00022 0.00038
H14 0.00050 -0.00022 0.00031
H15 0.00017 0.00017 0.00017
H16 0.00025 -0.00001 0.00020
H17 -0.00009 -0.00014 -0.00009
H18 0.00021 -0.00006 -0.00010
H19 -0.00049 0.00062 -0.00117
H20 -0.00024 -0.00016 -0.00001
H21 0.00013 0.00016 0.00004
H22 -0.00002 -0.00002 -0.00002
H23 0.00021 -0.00003 -0.00011
H24 0.00029 -0.00011 -0.00008
H25 -0.00028 0.00036 0.00019
H26 -0.00045 -0.00003 0.00005
H27 0.00180 0.00023 0.00035
H28 0.00007 -0.00030 -0.00015
H29 -0.19548 -0.02190 -0.12444
H30 0.00028 -0.00018 0.00015
H31 -0.00052 -0.00004 -0.00045
H32 -0.00001 -0.00005 0.00003
H33 0.00013 0.00007 0.00018
H34 0.00041 -0.00053 0.00129
H35 -0.00185 -0.00042 -0.00067
H36 -0.00031 0.00015 -0.00003
H37 0.00017 0.00006 0.00037
H38 -0.00012 0.00014 -0.00056
H39 0.00014 -0.00019 -0.00044
H40 0.00025 0.00021 -0.00109
H41 0.19542 0.02194 0.12694
H42 0.00003 0.00021 0.00006
Sc1 0.00023 0.00005 0.00007
Sc2 -0.00029 -0.00041 -0.00007
Sc3 0.00019 0.00057 0.00003
Sc4 -0.00016 -0.00003 0.00039
Sc5 -0.00016 0.00016 -0.00007
Sc6 0.00040 0.00007 -0.00029
Sc7 -0.00028 -0.00016 0.00000
Sc8 0.00027 -0.00021 0.00001
Sc9 -0.00017 -0.00011 0.00036
Sc10 0.00001 -0.00030 0.00003
Sb1 -0.00077 0.00062 -0.00051
Sb2 0.00002 0.00003 0.00010
Sb3 0.00156 -0.00055 -0.00109
Sb4 0.00000 0.00005 0.00007

H42 moved by 0.01499 0.00000 -0.00042; energy -48076.240924
H1 0.00065 -0.00002 -0.00029
H2 0.00033 0.00009 -0.00100
H3 0.00022 -0.00007 0.00029
H4 0.00175 0.00190 0.00286
H5 -0.00025 0.00019 0.00024
H6 -0.00045 0.00057 -0.00149
H7 0.00001 0.00011 0.00001
H8 0.00032 0.00003 0.00006
H9 -0.00104 -0.00219 -0.00274
H10 -0.00037 0.00003 0.00028
H11 -0.00027 -0.00006 0.00029
H12 -0.00002 -0.00006 -0.00004
H13 -0.00039 0.00019 -0.00012
H14 0.00081 -0.00006 0.00030
H15 0.00118 -0.00024 -0.00087
H16 0.00027 0.00000 0.00028
H17 -0.00008 -0.00018 -0.00001
H18 0.00000 -0.00006 0.00017
H19 -0.00050 0.00063 -0.00107
H20 -0.00025 -0.00011 0.00013
H21 -0.00039 0.00017 -0.00006
H22 0.49002 0.01059 -0.01914
H23 -0.00001 0.00147 0.00153
H24 0.00008 -0.00169 0.00170
H25 -0.00022 0.00035 0.00008
H26 -0.00045 -0.00006 0.00002
H27 0.00180 0.00015 0.00040
H28 0.00013 -0.00027 -0.00005
H29 0.00209 0.00009 0.00149
H30 0.00019 -0.00021 0.00018
H31 -0.00023 -0.00009 -0.00063
H32 0.00020 -0.00006 0.00023
H33 0.00124 0.00058 -0.00099
H34 0.00047 -0.00045 0.00123
H35 -0.00185 -0.00041 -0.00069
H36 0.00028 0.00016 0.00013
H37 0.00020 0.00005 0.00046
H38 -0.00015 0.00017 -0.00072
H39 0.00020 -0.00022 -0.00005
H40 0.00043 0.00022 -0.00016
H41 -0.00231 -0.00017 -0.00158
H42 -0.49691 -0.01070 0.03137
Sc1 0.00049 0.00046 -0.00030
Sc2 -0.00030 -0.00026 -0.00060
Sc3 0.00033 0.00324 -0.00110
Sc4 -0.00024 -0.00004 -0.00033
Sc5 0.00033 0.00011 0.00185
Sc6 0.00059 -0.00035 -0.00077
Sc7 -0.00048 -0.00031 -0.00059
Sc8 0.00039 -0.00282 -0.00108
Sc9 -0.00015 -0.00011 0.00037
Sc10 0.00271 -0.00043 -0.01264
Sb1 -0.00131 -0.00005 0.00054
Sb2 -0.00007 -0.00035 0.00151
Sb3 0.00106 0.00007 -0.00012
Sb4 -0.00009 0.00045 0.00148

H42 moved by -0.01499 0.00000 0.00042; energy -48076.241184
H1 -0.00070 0.00003 0.00013
H2 -0.00001 0.00008 0.00097
H3 0.00031 -0.00007 0.00054
H4 0.00076 0.00229 0.00320
H5 0.00032 0.00021 -0.00004
H6 -0.00116 -0.00029 -0.00009
H7 -0.00009 0.00011 -0.00053
H8 0.00023 0.00003 -0.00010
H9 -0.00097 -0.00221 -0.00255
H10 0.00025 0.00003 0.00020
H11 -0.00029 -0.00011 0.00028
H12 -0.00037 -0.00004 -0.00065
H13 -0.00049 0.00017 0.00043
H14 0.00040 -0.00021 0.00071
H15 -0.00090 0.00053 0.00116
H16 0.00023 -0.00002 0.00003
H17 -0.00003 -0.00009 -0.00024
H18 0.00043 -0.00007 -0.00044
H19 -0.00048 0.00058 -0.00116
H20 -0.00020 -0.00020 -0.00010
H21 0.00068 0.00015 0.00013
H22 -0.44299 -0.00924 0.01667
H23 0.00044 -0.00158 -0.00183
H24 0.00054 0.00153 -0.00195
H25 -0.00025 0.00039 0.00002
H26 -0.00046 0.00001 0.00001
H27 0.00183 0.00015 0.00040
H28 0.00001 -0.00033 -0.00032
H29 0.00212 0.00009 0.00150
H30 0.00020 -0.00025 0.00023
H31 0.00015 -0.00009 -0.00079
H32 -0.00025 -0.00006 -0.00025
H33 -0.00105 -0.00039 0.00128
H34 0.00042 -0.00048 0.00122
H35 -0.00189 -0.00041 -0.00069
H36 -0.00090 0.00015 -0.00027
H37 0.00016 0.00007 0.00020
H38 -0.00015 0.00017 -0.00037
H39 0.00008 -0.00016 -0.00032
H40 0.00031 0.00011 -0.00085
H41 -0.00236 -0.00017 -0.00160
H42 0.45003 0.00971 -0.02941
Sc1 0.00031 -0.00040 0.00066
Sc2 -0.00044 -0.00026 0.00063
Sc3 0.00008 -0.00224 0.00153
Sc4 -0.00005 -0.00003 0.00129
Sc5 -0.00063 0.00023 -0.00184
Sc6 0.00040 0.00051 0.00019
Sc7 -0.00021 -0.00031 0.00075
Sc8 0.00015 0.00255 0.00141
Sc9 -0.00017 -0.00010 0.00049
Sc10 -0.00282 -0.00019 0.01341
Sb1 -0.00151 -0.00005 0.00030
Sb2 0.00011 0.00042 -0.00148
Sb3 0.00075 0.00006 -0.00043
Sb4 0.00012 -0.00035 -0.00149

H42 moved by 0.00000 0.01500 -0.00002; energy -48076.244572
H1 -0.00002 -0.00043 -0.00009
H2 0.00012 0.00042 -0.00001
H3 0.00026 -0.00026 0.00042
H4 0.00084 0.00204 0.00309
H5 0.00003 0.00013 0.00010
H6 -0.00044 0.00035 -0.00115
H7 -0.00004 0.00010 -0.00025
H8 0.00028 0.00002 -0.00001
H9 -0.00081 -0.00211 -0.00261
H10 -0.00006 0.00002 0.00024
H11 -0.00026 -0.00007 0.00031
H12 -0.00019 -0.00028 -0.00034
H13 -0.00034 0.00014 0.00015
H14 0.00062 -0.00006 0.00034
H15 -0.00003 0.00176 0.00234
H16 0.00025 -0.00002 0.00015
H17 -0.00005 -0.00014 -0.00012
H18 0.00021 -0.00008 -0.00013
H19 -0.00050 0.00066 -0.00115
H20 -0.00023 -0.00016 0.00001
H21 0.00015 0.00033 0.00001
H22 0.00541 -0.00195 0.00039
H23 -0.00023 -0.00031 0.00004
H24 0.00074 -0.00037 -0.00033
H25 -0.00026 0.00034 0.00005
H26 -0.00047 -0.00001 0.00000
H27 0.00182 0.00015 0.00039
H28 0.00007 -0.00029 -0.00019
H29 0.00210 0.00010 0.00149
H30 0.00020 -0.00022 0.00021
H31 -0.00005 -0.00009 -0.00071
H32 -0.00002 0.00019 -0.00001
H33 0.00035 0.00168 -0.00215
H34 0.00045 -0.00054 0.00123
H35 -0.00188 -0.00041 -0.00068
H36 -0.00029 0.00031 -0.00005
H37 0.00017 0.00005 0.00034
H38 -0.00015 0.00017 -0.00055
H39 0.00015 -0.00019 -0.00016
H40 0.00037 0.00019 -0.00039
H41 -0.00233 -0.00017 -0.00159
H42 -0.00550 -0.00479 0.00034
Sc1 0.00038 0.00004 0.00020
Sc2 -0.00036 -0.00030 -0.00001
Sc3 -0.00082 0.00068 -0.00035
Sc4 -0.00015 0.00007 0.00046
Sc5 -0.00016 0.00162 -0.00003
Sc6 0.00052 0.00008 -0.00034
Sc7 -0.00035 -0.00030 0.00007
Sc8 0.00123 -0.00011 0.00057
Sc9 -0.00016 -0.00016 0.00043
Sc10 -0.00008 0.00252 -0.00001
Sb1 -0.00141 -0.00003 0.00042
Sb2 0.00009 -0.00020 0.00025
Sb3 0.00091 0.00005 -0.00027
Sb4 -0.00006 -0.00018 -0.00017

H42 moved by 0.00000 -0.01500 0.00002; energy -48076.244563
H1 0.00000 0.00043 -0.00008
H2 0.00015 -0.00026 -0.00002
H3 0.00027 0.00012 0.00043
H4 0.00167 0.00213 0.00295
H5 0.00005 0.00027 0.00009
H6 -0.00119 -0.00006 -0.00045
H7 -0.00004 0.00013 -0.00026
H8 0.00028 0.00004 -0.00002
H9 -0.00119 -0.00229 -0.00268
H10 -0.00006 0.00005 0.00024
H11 -0.00029 -0.00009 0.00026
H12 -0.00019 0.00018 -0.00033
H13 -0.00054 0.00022 0.00016
H14 0.00060 -0.00021 0.00068
H15 0.00035 -0.00145 -0.00209
H16 0.00025 0.00000 0.00016
H17 -0.00005 -0.00013 -0.00014
H18 0.00022 -0.00005 -0.00014
H19 -0.00048 0.00055 -0.00108
H20 -0.00022 -0.00015 0.00001
H21 0.00010 -0.00001 0.00005
H22 -0.01470 0.00130 0.00010
H23 0.00067 0.00025 -0.00029
H24 -0.00012 0.00017 0.00012
H25 -0.00021 0.00039 0.00006
H26 -0.00043 -0.00004 0.00004
H27 0.00182 0.00015 0.00041
H28 0.00008 -0.00031 -0.00017
H29 0.00211 0.00008 0.00149
H30 0.00019 -0.00024 0.00020
H31 -0.00004 -0.00008 -0.00071
H32 -0.00003 -0.00031 0.00001
H33 -0.00011 -0.00151 0.00241
H34 0.00045 -0.00038 0.00123
H35 -0.00187 -0.00041 -0.00070
H36 -0.00033 0.00001 -0.00006
H37 0.00018 0.00007 0.00032
H38 -0.00015 0.00017 -0.00055
H39 0.00013 -0.00020 -0.00020
H40 0.00038 0.00014 -0.00063
H41 -0.00234 -0.00016 -0.00160
H42 0.01486 0.00582 -0.00094
Sc1 0.00043 0.00004 0.00014
Sc2 -0.00038 -0.00022 0.00003
Sc3 0.00118 0.00041 0.00068
Sc4 -0.00016 -0.00014 0.00047
Sc5 -0.00013 -0.00128 -0.00003
Sc6 0.00048 0.00007 -0.00026
Sc7 -0.00035 -0.00032 0.00009
Sc8 -0.00074 -0.00025 -0.00034
Sc9 -0.00017 -0.00005 0.00042
Sc10 0.00007 -0.00314 0.00054
Sb1 -0.00141 -0.00007 0.00042
Sb2 -0.00004 0.00027 -0.00019
Sb3 0.00091 0.00007 -0.00028
Sb4 0.00009 0.00028 0.00020

H42 moved by -0.00109 -0.00158 0.01488; energy -48076.244329
H1 0.00017 0.00006 -0.00007
H2 0.00014 0.00003 0.00004
H3 0.00025 -0.00006 0.00037
H4 0.00081 0.00223 0.00303
H5 -0.00020 0.00020 0.00015
H6 -0.00140 -0.00025 -0.00025
H7 -0.00001 0.00012 -0.00019
H8 0.00030 0.00003 0.00001
H9 -0.00084 -0.00228 -0.00249
H10 -0.00021 0.00004 0.00027
H11 -0.00024 -0.00010 0.00024
H12 -0.00028 -0.00003 -0.00038
H13 0.00011 0.00016 0.00039
H14 0.00053 -0.00027 0.00096
H15 0.00022 0.00104 0.00086
H16 0.00025 -0.00002 0.00019
H17 -0.00008 -0.00013 -0.00009
H18 0.00015 -0.00006 -0.00004
H19 -0.00049 0.00059 -0.00120
H20 -0.00024 -0.00017 0.00005
H21 0.00007 0.00014 -0.00013
H22 -0.05993 -0.00066 0.01681
H23 0.00002 -0.00058 -0.00036
H24 0.00004 0.00045 -0.00025
H25 -0.00020 0.00043 0.00005
H26 -0.00041 -0.00001 -0.00002
H27 0.00184 0.00015 0.00040
H28 0.00010 -0.00029 -0.00013
H29 0.00215 0.00009 0.00150
H30 0.00018 -0.00026 0.00020
H31 -0.00011 -0.00009 -0.00070
H32 -0.00002 -0.00009 0.00016
H33 0.00012 -0.00120 0.00143
H34 0.00043 -0.00049 0.00126
H35 -0.00189 -0.00041 -0.00071
H36 -0.00007 0.00014 -0.00001
H37 0.00017 0.00007 0.00036
H38 -0.00015 0.00017 -0.00063
H39 0.00017 -0.00021 -0.00014
H40 0.00006 0.00016 -0.00001
H41 -0.00238 -0.00017 -0.00162
H42 0.06859 0.00233 -0.03192
Sc1 0.00043 0.00022 0.00005
Sc2 -0.00032 -0.00025 -0.00030
Sc3 0.00035 0.00153 0.00017
Sc4 -0.00009 -0.00005 0.00023
Sc5 -0.00105 0.00000 0.00118
Sc6 0.00052 -0.00011 -0.00041
Sc7 -0.00036 -0.00031 -0.00019
Sc8 0.00019 -0.00119 0.00002
Sc9 0.00004 -0.00010 0.00051
Sc10 -0.00690 -0.00076 0.01031
Sb1 -0.00141 -0.00005 0.00044
Sb2 -0.00003 -0.00006 0.00053
Sb3 0.00096 0.00006 -0.00023
Sb4 -0.00003 0.00022 0.00058

H42 moved by 0.00109 0.00158 -0.01488; energy -48076.244347
H1 -0.00021 -0.00006 -0.00010
H2 0.00012 0.00014 -0.00006
H3 0.00028 -0.00008 0.00048
H4 0.00170 0.00195 0.00300
H5 0.00028 0.00019 0.00004
H6 -0.00024 0.00054 -0.00136
H7 -0.00007 0.00011 -0.00033
H8 0.00026 0.00003 -0.00005
H9 -0.00116 -0.00213 -0.00279
H10 0.00009 0.00003 0.00020
H11 -0.00032 -0.00006 0.00033
H12 -0.00010 -0.00008 -0.00030
H13 -0.00098 0.00021 -0.00007
H14 0.00069 -0.00001 0.00008
H15 0.00009 -0.00072 -0.00057
H16 0.00026 0.00000 0.00012
H17 -0.00003 -0.00015 -0.00017
H18 0.00028 -0.00007 -0.00023
H19 -0.00049 0.00062 -0.00104
H20 -0.00020 -0.00015 -0.00003
H21 0.00020 0.00018 0.00019
H22 0.05149 0.00019 -0.01440
H23 0.00041 0.00052 0.00010
H24 0.00058 -0.00068 0.00003
H25 -0.00026 0.00030 0.00006
H26 -0.00050 -0.00005 0.00006
H27 0.00180 0.00015 0.00039
H28 0.00004 -0.00031 -0.00023
H29 0.00206 0.00009 0.00148
H30 0.00021 -0.00020 0.00020
H31 0.00002 -0.00009 -0.00072
H32 -0.00002 -0.00003 -0.00016
H33 0.00010 0.00137 -0.00114
H34 0.00047 -0.00044 0.00120
H35 -0.00186 -0.00041 -0.00068
H36 -0.00056 0.00017 -0.00011
H37 0.00018 0.00005 0.00029
H38 -0.00015 0.00017 -0.00046
H39 0.00011 -0.00018 -0.00023
H40 0.00069 0.00016 -0.00100
H41 -0.00229 -0.00017 -0.00156
H42 -0.06035 -0.00143 0.03064
Sc1 0.00039 -0.00015 0.00030
Sc2 -0.00042 -0.00026 0.00034
Sc3 0.00004 -0.00048 0.00018
Sc4 -0.00022 -0.00002 0.00072
Sc5 0.00075 0.00035 -0.00121
Sc6 0.00049 0.00027 -0.00018
Sc7 -0.00034 -0.00031 0.00036
Sc8 0.00034 0.00088 0.00023
Sc9 -0.00037 -0.00011 0.00035
Sc10 0.00717 0.00010 -0.01116
Sb1 -0.00141 -0.00006 0.00040
Sb2 0.00007 0.00014 -0.00048
Sb3 0.00085 0.00006 -0.00032
Sb4 0.00005 -0.00013 -0.00057

Sc1 moved by 0.01499 0.00000 -0.00042; energy -48076.243320
H1 -0.00012 -0.00001 -0.00001
H2 0.00005 0.00008 -0.00014
H3 0.00017 -0.00008 0.00030
H4 0.00123 0.00208 0.00302
H5 -0.00036 0.00073 -0.00016
H6 -0.00085 0.00016 -0.00083
H7 0.01610 -0.01469 0.00195
H8 0.00960 -0.00344 -0.00178
H9 -0.00096 -0.00218 -0.00265
H10 0.00110 -0.00104 0.00452
H11 -0.00069 -0.00008 0.00069
H12 0.00009 -0.00011 0.00027
H13 -0.00046 0.00020 0.00027
H14 0.00065 -0.00014 0.00054
H15 0.00026 0.00016 0.00006
H16 0.00154 -0.00002 -0.00392
H17 -0.00063 -0.00014 -0.00007
H18 0.00966 0.00358 -0.00196
H19 -0.00059 0.00063 -0.00137
H20 0.03821 -0.00014 0.00513
H21 0.00025 0.00018 0.00006
H22 -0.00012 0.00000 0.00008
H23 0.00048 -0.00003 -0.00008
H24 0.00038 -0.00010 -0.00007
H25 -0.00027 0.00037 0.00008
H26 -0.00037 -0.00002 0.00072
H27 0.00207 0.00017 0.00043
H28 -0.00053 -0.00032 -0.00038
H29 0.00237 0.00011 0.00138
H30 0.00021 -0.00023 0.00019
H31 0.00110 0.00098 0.00354
H32 -0.00042 -0.00059 -0.00027
H33 0.00005 0.00007 -0.00014
H34 0.00052 -0.00051 0.00139
H35 -0.00210 -0.00042 -0.00059
H36 -0.00003 0.00022 0.00055
H37 0.00138 0.00006 0.00166
H38 0.01580 0.01471 0.00162
H39 0.02097 -0.00020 -0.00840
H40 0.00040 0.00015 -0.00061
H41 -0.00255 -0.00018 -0.00143
H42 0.00014 0.00019 0.00007
Sc1 -0.17260 0.00045 0.00575
Sc2 0.03050 -0.00141 0.00013
Sc3 0.00098 0.00055 0.00053
Sc4 -0.00337 -0.00153 -0.00487
Sc5 -0.00157 0.00055 0.00028
Sc6 -0.00738 0.00007 -0.00032
Sc7 0.03040 0.00086 0.00024
Sc8 0.00060 -0.00019 -0.00006
Sc9 -0.00339 0.00138 -0.00486
Sc10 -0.00140 -0.00068 0.00041
Sb1 0.00646 0.00066 0.00067
Sb2 -0.00116 0.00002 -0.00260
Sb3 0.00889 -0.00091 0.00033
Sb4 -0.00069 0.00005 0.00089

Sc1 moved by -0.01499 0.00000 0.00042; energy -48076.243286
H1 0.00008 0.00002 -0.00016
H2 0.00023 0.00008 0.00012
H3 0.00035 -0.00006 0.00054
H4 0.00128 0.00210 0.00302
H5 0.00042 -0.00032 0.00037
H6 -0.00077 0.00014 -0.00077
H7 -0.01591 0.01431 -0.00235
H8 -0.00935 0.00385 0.00191
H9 -0.00104 -0.00222 -0.00264
H10 -0.00124 0.00109 -0.00408
H11 0.00013 -0.00008 -0.00006
H12 -0.00047 0.00001 -0.00094
H13 -0.00043 0.00016 0.00004
H14 0.00057 -0.00013 0.00047
H15 0.00005 0.00017 0.00024
H16 -0.00084 0.00000 0.00380
H17 0.00051 -0.00014 -0.00020
H18 -0.00953 -0.00406 0.00187
H19 -0.00039 0.00058 -0.00087
H20 -0.04268 -0.00018 -0.00535
H21 0.00002 0.00014 0.00001
H22 0.00006 -0.00005 -0.00008
H23 -0.00005 -0.00003 -0.00018
H24 0.00023 -0.00011 -0.00016
H25 -0.00020 0.00037 0.00003
H26 -0.00053 -0.00003 -0.00065
H27 0.00157 0.00013 0.00037
H28 0.00067 -0.00028 -0.00001
H29 0.00185 0.00008 0.00161
H30 0.00018 -0.00023 0.00021
H31 -0.00121 -0.00114 -0.00499
H32 0.00037 0.00046 0.00028
H33 0.00019 0.00008 0.00044
H34 0.00037 -0.00042 0.00106
H35 -0.00165 -0.00040 -0.00080
H36 -0.00058 0.00010 -0.00066
H37 -0.00103 0.00006 -0.00097
H38 -0.01584 -0.01375 -0.00260
H39 -0.01829 -0.00018 0.00734
H40 0.00035 0.00018 -0.00040
H41 -0.00212 -0.00016 -0.00175
H42 -0.00006 0.00024 0.00001
Sc1 0.17498 -0.00035 -0.00363
Sc2 -0.03121 0.00066 -0.00028
Sc3 -0.00058 0.00058 -0.00025
Sc4 0.00310 0.00147 0.00565
Sc5 0.00128 -0.00019 -0.00028
Sc6 0.00840 0.00008 -0.00038
Sc7 -0.03106 -0.00125 -0.00026
Sc8 -0.00009 -0.00020 0.00027
Sc9 0.00311 -0.00161 0.00557
Sc10 0.00144 0.00005 -0.00015
Sb1 -0.00932 -0.00078 0.00012
Sb2 0.00116 0.00005 0.00244
Sb3 -0.00711 0.00105 -0.00092
Sb4 0.00069 0.00006 -0.00076

Sc1 moved by 0.00000 0.01500 -0.00002; energy -48076.243145
H1 0.00047 0.00000 -0.00025
H2 0.00017 0.00010 0.00018
H3 0.00022 -0.00008 0.00024
H4 0.00126 0.00211 0.00306
H5 -0.00041 0.00015 -0.00028
H6 -0.00084 0.00013 -0.00086
H7 -0.01284 0.02746 -0.00465
H8 -0.00127 0.00980 0.00211
H9 -0.00102 -0.00222 -0.00268
H10 -0.00142 0.00081 -0.00002
H11 -0.00027 0.00027 0.00031
H12 -0.00086 -0.00008 -0.00006
H13 -0.00041 0.00000 0.00000
H14 0.00066 -0.00015 0.00060
H15 0.00016 0.00060 0.00015
H16 0.00023 0.01233 -0.00005
H17 -0.00009 -0.00028 -0.00012
H18 0.00130 0.00882 -0.00182
H19 -0.00043 0.00038 -0.00088
H20 -0.00003 0.01003 0.00006
H21 -0.00028 0.00017 -0.00018
H22 -0.00053 -0.00003 0.00018
H23 0.00021 0.00027 -0.00012
H24 0.00030 -0.00044 -0.00010
H25 -0.00025 0.00039 0.00015
H26 -0.00045 0.00027 0.00004
H27 0.00187 0.00025 0.00041
H28 0.00008 -0.00177 -0.00018
H29 0.00207 -0.00003 0.00148
H30 0.00020 -0.00024 0.00013
H31 0.00126 0.00066 -0.00048
H32 0.00043 -0.00010 0.00041
H33 0.00012 -0.00038 0.00016
H34 0.00037 -0.00024 0.00097
H35 -0.00190 -0.00042 -0.00070
H36 0.00036 0.00012 -0.00033
H37 0.00018 -0.00075 0.00038
H38 0.01370 0.02925 0.00430
H39 0.00009 0.01206 -0.00012
H40 0.00036 0.00032 -0.00035
H41 -0.00231 -0.00013 -0.00159
H42 0.00048 0.00021 0.00026
Sc1 0.00036 -0.19455 0.00052
Sc2 0.00027 0.00491 0.00193
Sc3 0.00018 0.00305 0.00009
Sc4 -0.00026 0.00237 -0.01480
Sc5 -0.00005 0.00012 0.00040
Sc6 0.00051 0.05341 -0.00041
Sc7 -0.00103 0.00498 -0.00187
Sc8 0.00024 -0.00278 0.00011
Sc9 -0.00008 0.00239 0.01572
Sc10 -0.00009 -0.00033 -0.00036
Sb1 0.00252 0.00757 0.00719
Sb2 0.00000 0.00307 0.00007
Sb3 -0.00352 0.00872 -0.00822
Sb4 0.00003 -0.00258 0.00007

Sc1 moved by 0.00000 -0.01500 0.00002; energy -48076.243153
H1 -0.00052 0.00001 0.00009
H2 0.00011 0.00007 -0.00018
H3 0.00031 -0.00007 0.00061
H4 0.00125 0.00207 0.00299
H5 0.00048 0.00023 0.00052
H6 -0.00077 0.00016 -0.00074
H7 0.01407 -0.02928 0.00472
H8 0.00125 -0.00860 -0.00156
H9 -0.00098 -0.00219 -0.00261
H10 0.00126 -0.00077 0.00047
H11 -0.00028 -0.00043 0.00031
H12 0.00047 -0.00001 -0.00059
H13 -0.00047 0.00037 0.00030
H14 0.00056 -0.00013 0.00041
H15 0.00016 -0.00027 0.00016
H16 0.00024 -0.01235 -0.00005
H17 -0.00008 0.00000 -0.00013
H18 -0.00146 -0.01009 0.00215
H19 -0.00055 0.00083 -0.00136
H20 0.00003 -0.01034 0.00009
H21 0.00057 0.00015 0.00025
H22 0.00045 -0.00002 -0.00017
H23 0.00021 -0.00033 -0.00013
H24 0.00030 0.00023 -0.00011
H25 -0.00021 0.00034 -0.00004
H26 -0.00045 -0.00032 0.00005
H27 0.00177 0.00005 0.00039
H28 0.00008 0.00118 -0.00021
H29 0.00214 0.00022 0.00150
H30 0.00019 -0.00022 0.00027
H31 -0.00138 -0.00081 -0.00096
H32 -0.00047 -0.00001 -0.00037
H33 0.00012 0.00053 0.00015
H34 0.00052 -0.00069 0.00149
H35 -0.00185 -0.00041 -0.00069
H36 -0.00097 0.00018 0.00024
H37 0.00017 0.00087 0.00035
H38 -0.01271 -0.02686 -0.00481
H39 -0.00002 -0.01245 -0.00005
H40 0.00039 0.00000 -0.00065
H41 -0.00235 -0.00021 -0.00159
H42 -0.00039 0.00021 -0.00018
Sc1 -0.00063 0.19469 -0.00229
Sc2 -0.00106 -0.00557 -0.00187
Sc3 0.00018 -0.00192 0.00011
Sc4 -0.00008 -0.00250 0.01574
Sc5 -0.00025 0.00018 -0.00048
Sc6 0.00052 -0.05326 0.00000
Sc7 0.00029 -0.00546 0.00207
Sc8 0.00028 0.00239 0.00005
Sc9 -0.00028 -0.00254 -0.01485
Sc10 0.00012 -0.00024 0.00054
Sb1 -0.00549 -0.00814 -0.00663
Sb2 -0.00002 -0.00300 0.00008
Sb3 0.00518 -0.00812 0.00737
Sb4 0.00002 0.00268 0.00007

Sc1 moved by -0.00109 -0.00158 0.01488; energy -48076.243133
H1 0.00033 0.00004 -0.00029
H2 0.00007 0.00024 -0.00057
H3 0.00020 -0.00025 -0.00008
H4 0.00127 0.00209 0.00299
H5 -0.00006 0.00047 -0.00068
H6 -0.00079 0.00013 -0.00080
H7 0.00480 -0.01119 0.00865
H8 -0.00194 0.00344 0.01118
H9 -0.00102 -0.00220 -0.00266
H10 -0.00023 -0.00024 0.00054
H11 -0.00054 -0.00012 -0.00056
H12 -0.00020 -0.00007 -0.00136
H13 -0.00045 0.00015 0.00023
H14 0.00060 -0.00011 0.00049
H15 0.00023 0.00011 -0.00011
H16 -0.00223 -0.00120 0.07187
H17 0.00054 -0.00012 0.00139
H18 -0.00243 -0.00572 0.01165
H19 -0.00054 0.00065 -0.00124
H20 0.00225 -0.00127 0.00479
H21 -0.00026 0.00012 -0.00010
H22 0.00045 -0.00006 -0.00026
H23 0.00000 -0.00007 -0.00040
H24 0.00009 -0.00006 -0.00039
H25 -0.00020 0.00040 0.00000
H26 -0.00130 -0.00008 -0.00204
H27 0.00177 0.00018 0.00045
H28 -0.00088 -0.00014 0.00115
H29 0.00208 0.00008 0.00150
H30 0.00016 -0.00025 0.00023
H31 -0.00049 0.00005 -0.00051
H32 -0.00021 -0.00032 -0.00088
H33 0.00028 0.00013 -0.00028
H34 0.00050 -0.00054 0.00141
H35 -0.00189 -0.00044 -0.00072
H36 -0.00046 0.00018 -0.00101
H37 -0.00062 0.00014 0.00258
H38 0.00179 0.00533 0.00743
H39 -0.01251 -0.00150 0.01327
H40 0.00036 0.00019 -0.00057
H41 -0.00233 -0.00015 -0.00150
H42 -0.00049 0.00024 -0.00015
Sc1 0.01241 0.02178 -0.19526
Sc2 -0.00457 0.00374 -0.00506
Sc3 0.00043 0.00023 0.00240
Sc4 -0.00236 -0.01305 0.01706
Sc5 0.00021 0.00005 0.00172
Sc6 0.00095 -0.00555 -0.00732
Sc7 -0.00435 -0.00539 -0.00451
Sc8 0.00020 0.00015 0.00289
Sc9 -0.00237 0.01243 0.01370
Sc10 0.00042 -0.00017 0.00198
Sb1 0.00497 0.01507 0.02307
Sb2 -0.00210 -0.00029 -0.00040
Sb3 0.00865 -0.01758 0.02465
Sb4 0.00182 0.00031 0.00064

Sc1 moved by 0.00109 0.00158 -0.01488; energy -48076.243164
H1 -0.00037 -0.00003 0.00013
H2 0.00021 -0.00008 0.00057
H3 0.00033 0.00011 0.00094
H4 0.00125 0.00209 0.00305
H5 0.00012 -0.00007 0.00093
H6 -0.00082 0.00017 -0.00081
H7 -0.00475 0.01123 -0.00925
H8 0.00239 -0.00317 -0.01105
H9 -0.00098 -0.00221 -0.00263
H10 0.00010 0.00032 -0.00011
H11 -0.00002 -0.00005 0.00128
H12 -0.00018 -0.00003 0.00071
H13 -0.00044 0.00022 0.00007
H14 0.00061 -0.00016 0.00051
H15 0.00008 0.00022 0.00041
H16 0.00255 0.00123 -0.06631
H17 -0.00060 -0.00016 -0.00169
H18 0.00259 0.00511 -0.01157
H19 -0.00044 0.00056 -0.00101
H20 -0.00244 0.00093 -0.00471
H21 0.00054 0.00020 0.00017
H22 -0.00051 0.00001 0.00027
H23 0.00042 0.00002 0.00015
H24 0.00052 -0.00015 0.00018
H25 -0.00026 0.00033 0.00011
H26 0.00040 0.00002 0.00213
H27 0.00187 0.00012 0.00035
H28 0.00102 -0.00045 -0.00155
H29 0.00213 0.00010 0.00148
H30 0.00023 -0.00021 0.00018
H31 0.00042 -0.00023 -0.00095
H32 0.00017 0.00020 0.00093
H33 -0.00005 0.00002 0.00059
H34 0.00039 -0.00038 0.00105
H35 -0.00187 -0.00038 -0.00067
H36 -0.00015 0.00014 0.00091
H37 0.00097 -0.00003 -0.00190
H38 -0.00209 -0.00505 -0.00860
H39 0.01334 0.00109 -0.01357
H40 0.00040 0.00014 -0.00044
H41 -0.00233 -0.00019 -0.00169
H42 0.00057 0.00018 0.00022
Sc1 -0.01108 -0.02133 0.19053
Sc2 0.00376 -0.00412 0.00512
Sc3 -0.00005 0.00089 -0.00218
Sc4 0.00207 0.01282 -0.01577
Sc5 -0.00050 0.00030 -0.00175
Sc6 0.00015 0.00572 0.00692
Sc7 0.00361 0.00463 0.00471
Sc8 0.00031 -0.00054 -0.00274
Sc9 0.00207 -0.01254 -0.01260
Sc10 -0.00038 -0.00045 -0.00176
Sb1 -0.00818 -0.01580 -0.02291
Sb2 0.00206 0.00035 0.00045
Sb3 -0.00732 0.01852 -0.02613
Sb4 -0.00179 -0.00022 -0.00051

Sc2 moved by 0.01499 0.00000 -0.00042; energy -48076.243289
H1 0.00008 0.00000 -0.00017
H2 0.00021 0.00008 0.00010
H3 0.00055 -0.00005 0.00055
H4 0.00127 0.00210 0.00302
H5 0.00032 0.00019 -0.00022
H6 -0.00076 0.00014 -0.00074
H7 0.03021 0.00009 -0.00387
H8 0.00059 0.00004 0.00028
H9 -0.00102 -0.00223 -0.00263
H10 0.00016 0.00002 0.00043
H11 0.00012 -0.00020 -0.00020
H12 -0.00010 -0.00005 -0.00073
H13 -0.00044 0.00028 0.00014
H14 0.00054 -0.00012 0.00041
H15 0.00009 0.00026 0.00055
H16 0.00115 -0.00084 -0.00075
H17 0.01900 -0.01807 -0.00326
H18 0.01895 -0.00006 0.00527
H19 -0.00047 0.00072 -0.00111
H20 0.01888 0.01778 -0.00314
H21 0.00001 0.00016 0.00002
H22 -0.00015 -0.00002 0.00006
H23 0.00010 0.00007 -0.00025
H24 0.00019 -0.00020 -0.00023
H25 -0.00018 0.00035 -0.00002
H26 -0.00005 0.00009 -0.00047
H27 0.00158 0.00002 0.00033
H28 0.01185 0.00320 0.00214
H29 0.00191 0.00019 0.00149
H30 0.00018 -0.00023 0.00023
H31 0.00272 -0.00009 -0.00604
H32 0.00067 -0.00006 0.00080
H33 0.00005 -0.00002 0.00055
H34 0.00046 -0.00054 0.00130
H35 -0.00156 -0.00042 -0.00073
H36 -0.00060 0.00016 -0.00021
H37 0.00107 0.00089 -0.00057
H38 -0.00059 0.00016 -0.00075
H39 0.01199 -0.00374 0.00216
H40 0.00036 0.00008 -0.00044
H41 -0.00203 -0.00014 -0.00164
H42 0.00013 0.00022 0.00010
Sc1 0.03120 0.00083 -0.00146
Sc2 -0.17731 -0.00024 0.00663
Sc3 -0.00066 0.00125 -0.00006
Sc4 0.00398 -0.00002 0.00559
Sc5 0.00271 0.00016 -0.00044
Sc6 0.03132 -0.00075 -0.00189
Sc7 -0.01249 -0.00030 0.00062
Sc8 -0.00060 -0.00087 -0.00012
Sc9 0.00040 -0.00010 0.00210
Sc10 0.00096 -0.00030 -0.00052
Sb1 -0.00154 -0.00008 0.00142
Sb2 0.00174 0.00012 -0.00080
Sb3 0.00115 0.00012 -0.00181
Sb4 0.00172 -0.00005 -0.00081

Sc2 moved by -0.01499 0.00000 0.00042; energy -48076.243261
H1 -0.00012 0.00001 0.00001
H2 0.00007 0.00009 -0.00010
H3 -0.00002 -0.00009 0.00030
H4 0.00125 0.00208 0.00302
H5 -0.00025 0.00020 0.00046
H6 -0.00086 0.00015 -0.00086
H7 -0.03386 0.00014 0.00399
H8 -0.00003 0.00003 -0.00029
H9 -0.00098 -0.00218 -0.00266
H10 -0.00028 0.00004 0.00004
H11 -0.00068 0.00003 0.00077
H12 -0.00029 -0.00005 0.00006
H13 -0.00044 0.00009 0.00017
H14 0.00067 -0.00015 0.00060
H15 0.00023 0.00007 -0.00025
H16 -0.00064 0.00084 0.00109
H17 -0.01871 0.01701 0.00291
H18 -0.01611 -0.00007 -0.00478
H19 -0.00051 0.00049 -0.00113
H20 -0.01893 -0.01732 0.00307
H21 0.00026 0.00016 0.00005
H22 0.00009 -0.00002 -0.00006
H23 0.00032 -0.00012 0.00000
H24 0.00041 -0.00001 0.00002
H25 -0.00028 0.00038 0.00013
H26 -0.00085 -0.00014 0.00050
H27 0.00205 0.00027 0.00046
H28 -0.01201 -0.00416 -0.00256
H29 0.00230 0.00000 0.00149
H30 0.00021 -0.00023 0.00017
H31 -0.00275 -0.00008 0.00457
H32 -0.00071 -0.00006 -0.00078
H33 0.00020 0.00017 -0.00025
H34 0.00044 -0.00039 0.00116
H35 -0.00218 -0.00040 -0.00065
H36 -0.00003 0.00016 0.00010
H37 -0.00071 -0.00080 0.00126
H38 0.00030 0.00019 -0.00032
H39 -0.01201 0.00371 -0.00259
H40 0.00039 0.00024 -0.00057
H41 -0.00264 -0.00020 -0.00154
H42 -0.00004 0.00020 -0.00003
Sc1 -0.03041 -0.00040 0.00202
Sc2 0.17742 -0.00029 -0.00777
Sc3 0.00104 -0.00013 0.00033
Sc4 -0.00417 -0.00005 -0.00477
Sc5 -0.00300 0.00018 0.00043
Sc6 -0.03034 0.00054 0.00151
Sc7 0.01184 -0.00031 -0.00041
Sc8 0.00111 0.00048 0.00029
Sc9 -0.00075 -0.00012 -0.00131
Sc10 -0.00090 -0.00032 0.00074
Sb1 -0.00121 -0.00002 -0.00075
Sb2 -0.00176 -0.00012 0.00085
Sb3 0.00064 0.00000 0.00122
Sb4 -0.00176 0.00021 0.00082

Sc2 moved by 0.00000 0.01500 -0.00002; energy -48076.243078
H1 -0.00002 0.00009 -0.00007
H2 0.00015 0.00034 -0.00001
H3 0.00027 -0.00031 0.00043
H4 0.00126 0.00209 0.00302
H5 0.00003 0.00051 0.00010
H6 -0.00081 0.00014 -0.00080
H7 0.00013 0.01029 -0.00036
H8 0.00028 -0.00066 0.00000
H9 -0.00100 -0.00220 -0.00264
H10 -0.00005 0.00020 0.00023
H11 -0.00019 -0.00009 0.00038
H12 -0.00019 0.00011 -0.00034
H13 -0.00044 0.00016 0.00020
H14 0.00061 -0.00013 0.00051
H15 0.00012 0.00019 0.00043
H16 0.00150 0.00102 -0.00064
H17 -0.01655 0.03302 0.00619
H18 0.00009 0.00864 -0.00022
H19 -0.00048 0.00063 -0.00108
H20 0.01783 0.03564 -0.00687
H21 0.00014 0.00017 0.00003
H22 -0.00002 -0.00007 0.00000
H23 0.00028 -0.00006 0.00023
H24 0.00023 -0.00015 -0.00046
H25 -0.00023 0.00038 0.00004
H26 -0.00054 -0.00003 -0.00007
H27 0.00169 0.00017 0.00047
H28 0.00336 0.01247 0.00327
H29 0.00226 0.00017 0.00135
H30 0.00019 -0.00024 0.00020
H31 -0.00001 0.00392 -0.00073
H32 -0.00001 -0.00005 0.00000
H33 0.00016 0.00009 -0.00012
H34 0.00044 -0.00048 0.00121
H35 -0.00178 -0.00038 -0.00078
H36 -0.00031 -0.00005 -0.00005
H37 -0.00105 0.00109 0.00115
H38 -0.00016 -0.00173 -0.00051
H39 -0.00391 0.01409 -0.00418
H40 0.00038 0.00018 -0.00053
H41 -0.00247 -0.00016 -0.00145
H42 0.00004 0.00017 0.00003
Sc1 -0.00054 0.00534 0.00461
Sc2 -0.00117 -0.20389 0.00132
Sc3 0.00014 0.00045 -0.00038
Sc4 -0.00015 -0.00165 0.00041
Sc5 -0.00015 -0.00081 -0.00003
Sc6 0.00139 0.00524 -0.00485
Sc7 -0.00031 0.06014 -0.00011
Sc8 0.00031 -0.00028 0.00063
Sc9 -0.00018 0.00285 0.00039
Sc10 0.00001 0.00000 0.00009
Sb1 -0.00147 0.00368 0.00050
Sb2 0.00085 0.00426 0.00898
Sb3 0.00090 0.00149 -0.00032
Sb4 -0.00082 0.00390 -0.00861

Sc2 moved by 0.00000 -0.01500 0.00002; energy -48076.243085
H1 -0.00003 -0.00008 -0.00009
H2 0.00013 -0.00018 -0.00001
H3 0.00026 0.00017 0.00042
H4 0.00126 0.00209 0.00302
H5 0.00003 -0.00012 0.00011
H6 -0.00080 0.00015 -0.00080
H7 0.00010 -0.01007 -0.00033
H8 0.00031 0.00072 0.00000
H9 -0.00100 -0.00220 -0.00265
H10 -0.00005 -0.00013 0.00022
H11 -0.00036 -0.00008 0.00019
H12 -0.00020 -0.00021 -0.00034
H13 -0.00044 0.00020 0.00011
H14 0.00061 -0.00014 0.00050
H15 0.00020 0.00014 -0.00013
H16 -0.00098 -0.00104 0.00097
H17 0.01797 -0.03586 -0.00695
H18 0.00015 -0.00877 -0.00019
H19 -0.00050 0.00058 -0.00116
H20 -0.01675 -0.03338 0.00638
H21 0.00014 0.00014 0.00004
H22 -0.00003 0.00002 -0.00001
H23 0.00014 0.00001 -0.00048
H24 0.00037 -0.00007 0.00025
H25 -0.00023 0.00035 0.00007
H26 -0.00036 -0.00002 0.00011
H27 0.00195 0.00013 0.00032
H28 -0.00391 -0.01447 -0.00411
H29 0.00196 0.00001 0.00164
H30 0.00020 -0.00022 0.00020
H31 -0.00001 -0.00410 -0.00070
H32 -0.00001 -0.00007 0.00001
H33 0.00008 0.00005 0.00043
H34 0.00045 -0.00045 0.00125
H35 -0.00197 -0.00045 -0.00060
H36 -0.00031 0.00036 -0.00006
H37 0.00143 -0.00097 -0.00048
H38 -0.00015 0.00208 -0.00053
H39 0.00350 -0.01308 0.00333
H40 0.00037 0.00014 -0.00048
H41 -0.00220 -0.00018 -0.00174
H42 0.00004 0.00025 0.00003
Sc1 0.00129 -0.00514 -0.00431
Sc2 -0.00135 0.20335 0.00061
Sc3 0.00024 0.00065 0.00068
Sc4 -0.00014 0.00158 0.00043
Sc5 -0.00012 0.00115 0.00001
Sc6 -0.00045 -0.00521 0.00422
Sc7 -0.00028 -0.06076 0.00011
Sc8 0.00020 -0.00010 -0.00043
Sc9 -0.00017 -0.00306 0.00041
Sc10 0.00001 -0.00063 0.00015
Sb1 -0.00145 -0.00379 0.00039
Sb2 -0.00082 -0.00381 -0.00858
Sb3 0.00088 -0.00137 -0.00023
Sb4 0.00083 -0.00418 0.00898

Sc2 moved by -0.00109 -0.00158 0.01488; energy -48076.243812
H1 0.00052 0.00002 -0.00049
H2 0.00003 0.00003 -0.00080
H3 0.00020 -0.00007 -0.00030
H4 0.00126 0.00208 0.00297
H5 -0.00070 0.00016 -0.00086
H6 -0.00083 0.00015 -0.00086
H7 -0.01438 -0.00096 0.00794
H8 0.00049 0.00010 0.00243
H9 -0.00100 -0.00216 -0.00264
H10 -0.00106 0.00004 0.00090
H11 -0.00051 0.00015 0.00016
H12 0.00039 -0.00007 -0.00083
H13 -0.00046 0.00012 0.00018
H14 0.00065 -0.00014 0.00055
H15 -0.00003 0.00004 -0.00022
H16 -0.00016 0.00073 0.00252
H17 -0.00561 0.00649 0.00639
H18 0.00933 -0.00097 0.01097
H19 -0.00052 0.00057 -0.00113
H20 -0.00932 -0.01390 0.00792
H21 -0.00045 0.00015 -0.00031
H22 0.00061 -0.00002 -0.00038
H23 0.00037 -0.00023 -0.00055
H24 0.00048 0.00010 -0.00046
H25 -0.00023 0.00037 0.00009
H26 -0.00067 -0.00026 -0.00009
H27 0.00185 0.00017 0.00049
H28 0.00475 0.00652 0.01117
H29 0.00212 -0.00004 0.00151
H30 0.00017 -0.00021 0.00019
H31 0.00635 -0.00052 0.01327
H32 -0.00034 -0.00006 -0.00013
H33 -0.00007 0.00019 -0.00015
H34 0.00049 -0.00043 0.00127
H35 -0.00174 -0.00049 -0.00072
H36 0.00013 0.00018 -0.00054
H37 0.00004 -0.00090 0.00254
H38 -0.00039 0.00037 0.00128
H39 0.00552 -0.00976 0.01196
H40 0.00037 0.00021 -0.00056
H41 -0.00223 -0.00004 -0.00149
H42 -0.00058 0.00019 -0.00034
Sc1 -0.00168 0.00121 -0.00507
Sc2 0.01648 0.02115 -0.10785
Sc3 0.00036 0.00069 0.00266
Sc4 0.00531 0.00013 -0.00094
Sc5 0.00025 0.00026 0.00074
Sc6 -0.00183 -0.00221 -0.00466
Sc7 0.00075 -0.00678 -0.01011
Sc8 0.00038 -0.00031 0.00247
Sc9 0.00044 -0.00042 -0.00277
Sc10 -0.00065 -0.00031 0.00544
Sb1 -0.01314 -0.00037 0.01121
Sb2 -0.00124 0.00867 0.01585
Sb3 0.00084 -0.00019 0.00250
Sb4 -0.00109 -0.00948 0.01786

Sc2 moved by 0.00109 0.00158 -0.01488; energy -48076.243746
H1 -0.00057 -0.00001 0.00033
H2 0.00025 0.00013 0.00078
H3 0.00033 -0.00007 0.00115
H4 0.00125 0.00210 0.00307
H5 0.00076 0.00023 0.00109
H6 -0.00079 0.00014 -0.00075
H7 0.01412 0.00120 -0.00862
H8 0.00004 -0.00004 -0.00238
H9 -0.00101 -0.00225 -0.00265
H10 0.00094 0.00003 -0.00045
H11 -0.00005 -0.00031 0.00043
H12 -0.00078 -0.00003 0.00015
H13 -0.00041 0.00024 0.00012
H14 0.00057 -0.00013 0.00046
H15 0.00035 0.00029 0.00052
H16 0.00064 -0.00073 -0.00214
H17 0.00543 -0.00666 -0.00645
H18 -0.00876 0.00086 -0.01128
H19 -0.00046 0.00064 -0.00111
H20 0.00898 0.01378 -0.00767
H21 0.00073 0.00016 0.00039
H22 -0.00066 -0.00003 0.00038
H23 0.00005 0.00018 0.00030
H24 0.00012 -0.00032 0.00026
H25 -0.00023 0.00036 0.00002
H26 -0.00024 0.00020 0.00014
H27 0.00179 0.00012 0.00030
H28 -0.00473 -0.00731 -0.01143
H29 0.00209 0.00023 0.00147
H30 0.00023 -0.00025 0.00021
H31 -0.00606 0.00035 -0.01640
H32 0.00031 -0.00006 0.00015
H33 0.00032 -0.00005 0.00045
H34 0.00040 -0.00049 0.00119
H35 -0.00200 -0.00033 -0.00066
H36 -0.00075 0.00014 0.00044
H37 0.00030 0.00099 -0.00182
H38 0.00011 -0.00003 -0.00229
H39 -0.00551 0.00982 -0.01230
H40 0.00038 0.00012 -0.00046
H41 -0.00244 -0.00030 -0.00169
H42 0.00066 0.00023 0.00041
Sc1 0.00246 -0.00135 0.00537
Sc2 -0.01740 -0.02209 0.10765
Sc3 0.00003 0.00040 -0.00238
Sc4 -0.00542 -0.00019 0.00172
Sc5 -0.00053 0.00009 -0.00071
Sc6 0.00277 0.00257 0.00401
Sc7 -0.00145 0.00614 0.01012
Sc8 0.00014 -0.00005 -0.00228
Sc9 -0.00076 0.00019 0.00352
Sc10 0.00067 -0.00032 -0.00515
Sb1 0.01062 0.00027 -0.01082
Sb2 0.00121 -0.00795 -0.01486
Sb3 0.00094 0.00031 -0.00299
Sb4 0.00103 0.00879 -0.01664

Sc3 moved by 0.01499 0.00000 -0.00042; energy -48076.243207
H1 0.00033 -0.00096 -0.00022
H2 0.01006 -0.00076 0.00003
H3 0.01023 0.00092 0.00058
H4 0.00085 0.00172 0.00308
H5 0.01047 0.00425 0.00051
H6 -0.00084 0.00015 -0.00085
H7 -0.00012 0.00001 -0.00055
H8 0.00012 -0.00009 0.00026
H9 -0.00064 -0.00192 -0.00275
H10 0.00000 0.00007 0.00026
H11 -0.00055 -0.00008 -0.00241
H12 0.01163 0.00446 -0.00212
H13 -0.00038 0.00015 0.00018
H14 0.00064 -0.00012 0.00052
H15 -0.00029 0.00018 0.00064
H16 -0.00025 -0.00001 0.00000
H17 0.00006 -0.00014 0.00000
H18 0.00006 0.00005 0.00014
H19 -0.00047 0.00062 -0.00112
H20 -0.00026 -0.00016 0.00014
H21 0.00026 0.00123 0.00013
H22 0.00032 0.00102 -0.00018
H23 -0.00018 -0.00004 -0.00052
H24 0.04165 -0.00006 0.00714
H25 -0.00023 0.00037 0.00002
H26 0.00142 -0.00003 0.00003
H27 0.00182 0.00015 0.00040
H28 0.00013 -0.00030 -0.00030
H29 0.00212 0.00010 0.00149
H30 0.00021 -0.00030 0.00016
H31 0.00001 -0.00012 -0.00069
H32 0.01028 -0.00394 0.00039
H33 0.03484 0.00001 -0.00862
H34 0.00041 -0.00048 0.00122
H35 -0.00188 -0.00041 -0.00069
H36 0.01178 -0.00473 -0.00195
H37 0.00008 0.00006 0.00039
H38 -0.00023 0.00028 -0.00084
H39 0.00008 -0.00019 -0.00039
H40 0.00032 0.00021 -0.00052
H41 -0.00234 -0.00017 -0.00159
H42 0.00019 -0.00077 0.00010
Sc1 0.00116 0.00004 0.00042
Sc2 -0.00121 -0.00031 0.00005
Sc3 -0.18744 0.00053 0.00741
Sc4 -0.00404 0.00026 0.00129
Sc5 0.02946 0.00049 -0.00089
Sc6 0.00085 0.00008 -0.00034
Sc7 -0.00120 -0.00026 0.00012
Sc8 -0.00450 -0.00015 0.00118
Sc9 -0.00405 -0.00038 0.00123
Sc10 0.02966 -0.00061 -0.00079
Sb1 -0.00142 -0.00009 0.00043
Sb2 0.00135 0.00003 -0.00114
Sb3 0.00090 0.00010 -0.00025
Sb4 -0.00119 0.00004 -0.00001

Sc3 moved by -0.01499 0.00000 0.00042; energy -48076.243189
H1 -0.00033 0.00096 0.00005
H2 -0.00980 0.00094 -0.00001
H3 -0.00973 -0.00108 0.00029
H4 0.00166 0.00246 0.00296
H5 -0.01067 -0.00425 -0.00049
H6 -0.00078 0.00014 -0.00075
H7 0.00005 0.00023 0.00004
H8 0.00043 0.00015 -0.00033
H9 -0.00136 -0.00249 -0.00253
H10 -0.00010 0.00000 0.00022
H11 -0.00007 -0.00008 0.00355
H12 -0.01176 -0.00417 0.00126
H13 -0.00050 0.00022 0.00013
H14 0.00058 -0.00015 0.00049
H15 0.00059 0.00015 -0.00034
H16 0.00076 -0.00001 0.00024
H17 -0.00017 -0.00014 -0.00026
H18 0.00037 -0.00018 -0.00043
H19 -0.00051 0.00059 -0.00111
H20 -0.00019 -0.00016 -0.00011
H21 -0.00002 -0.00092 -0.00007
H22 -0.00034 -0.00106 0.00017
H23 0.00063 -0.00002 0.00028
H24 -0.03737 -0.00015 -0.00718
H25 -0.00024 0.00037 0.00010
H26 -0.00234 -0.00003 -0.00004
H27 0.00181 0.00015 0.00040
H28 0.00002 -0.00030 -0.00008
H29 0.00209 0.00009 0.00149
H30 0.00019 -0.00016 0.00024
H31 -0.00008 -0.00005 -0.00073
H32 -0.01059 0.00421 -0.00057
H33 -0.03812 0.00014 0.00928
H34 0.00048 -0.00045 0.00122
H35 -0.00186 -0.00041 -0.00069
H36 -0.01213 0.00464 0.00164
H37 0.00028 0.00006 0.00021
H38 -0.00006 0.00006 -0.00025
H39 0.00021 -0.00020 0.00003
H40 0.00044 0.00011 -0.00048
H41 -0.00232 -0.00016 -0.00159
H42 -0.00014 0.00120 -0.00003
Sc1 -0.00039 0.00004 -0.00005
Sc2 0.00049 -0.00024 -0.00001
Sc3 0.18772 0.00061 -0.00824
Sc4 0.00378 -0.00031 -0.00012
Sc5 -0.02974 0.00005 0.00101
Sc6 0.00015 0.00007 -0.00020
Sc7 0.00052 -0.00033 0.00005
Sc8 0.00503 -0.00024 -0.00083
Sc9 0.00377 0.00015 -0.00013
Sc10 -0.02961 -0.00021 0.00117
Sb1 -0.00141 -0.00001 0.00040
Sb2 -0.00136 0.00004 0.00137
Sb3 0.00091 0.00002 -0.00030
Sb4 0.00121 0.00006 -0.00010

Sc3 moved by 0.00000 0.01500 -0.00002; energy -48076.243219
H1 0.00276 0.00017 -0.00134
H2 -0.00012 0.02827 -0.01096
H3 0.00065 0.03193 0.01342
H4 0.00092 0.00165 0.00229
H5 0.00081 0.00542 -0.00241
H6 -0.00082 0.00036 -0.00088
H7 0.00035 0.00007 0.00084
H8 0.00101 -0.00003 0.00025
H9 -0.00077 -0.00142 -0.00225
H10 -0.00069 0.00003 0.00023
H11 -0.00026 0.01338 0.00050
H12 0.00229 0.00760 0.00102
H13 -0.00049 0.00016 0.00024
H14 0.00065 -0.00022 0.00055
H15 0.00018 -0.00018 0.00014
H16 0.00026 0.00079 0.00015
H17 -0.00006 -0.00017 -0.00012
H18 -0.00052 -0.00015 -0.00038
H19 -0.00049 0.00062 -0.00112
H20 -0.00023 -0.00010 0.00001
H21 -0.00251 0.00014 -0.00125
H22 -0.00278 0.00001 0.00139
H23 0.00023 -0.00029 -0.00010
H24 0.00016 0.00999 -0.00018
H25 0.00004 0.00000 -0.00064
H26 -0.00045 -0.00093 -0.00001
H27 0.00181 0.00015 0.00038
H28 0.00007 0.00014 -0.00018
H29 0.00210 0.00010 0.00151
H30 -0.00006 0.00007 0.00092
H31 0.00058 -0.00008 -0.00070
H32 -0.00120 0.00616 0.00211
H33 0.00022 0.01074 0.00012
H34 0.00050 -0.00045 0.00123
H35 -0.00187 -0.00042 -0.00067
H36 -0.00252 0.00712 -0.00172
H37 0.00018 0.00006 0.00032
H38 -0.00054 0.00015 -0.00164
H39 0.00015 -0.00064 -0.00017
H40 0.00050 0.00014 -0.00071
H41 -0.00233 -0.00018 -0.00160
H42 0.00278 0.00035 0.00126
Sc1 0.00039 0.00253 0.00017
Sc2 0.00032 -0.00032 0.00022
Sc3 0.00014 -0.18574 -0.00084
Sc4 0.00130 0.00314 0.01954
Sc5 0.00025 0.00429 0.00258
Sc6 0.00050 -0.00254 -0.00031
Sc7 -0.00103 -0.00044 -0.00018
Sc8 0.00012 0.05275 0.00030
Sc9 -0.00163 0.00292 -0.01878
Sc10 -0.00033 0.00383 -0.00258
Sb1 -0.00169 -0.00003 0.00009
Sb2 0.00001 0.00239 0.00003
Sb3 0.00121 0.00006 0.00008
Sb4 0.00002 -0.00339 0.00004

Sc3 moved by 0.00000 -0.01500 0.00002; energy -48076.243218
H1 -0.00273 -0.00017 0.00114
H2 0.00043 -0.03026 0.01205
H3 -0.00008 -0.02982 -0.01143
H4 0.00159 0.00253 0.00374
H5 -0.00127 -0.00605 0.00207
H6 -0.00079 -0.00007 -0.00072
H7 -0.00043 0.00013 -0.00138
H8 -0.00044 0.00011 -0.00033
H9 -0.00123 -0.00298 -0.00304
H10 0.00061 0.00003 0.00023
H11 -0.00026 -0.01354 0.00049
H12 -0.00216 -0.00655 -0.00228
H13 -0.00039 0.00020 0.00007
H14 0.00057 -0.00005 0.00045
H15 0.00011 0.00051 0.00013
H16 0.00024 -0.00081 0.00012
H17 -0.00005 -0.00011 -0.00013
H18 0.00097 0.00000 0.00008
H19 -0.00049 0.00059 -0.00111
H20 -0.00023 -0.00022 0.00000
H21 0.00271 0.00016 0.00129
H22 0.00278 -0.00006 -0.00141
H23 0.00024 0.00024 -0.00017
H24 0.00005 -0.01020 -0.00020
H25 -0.00051 0.00073 0.00076
H26 -0.00048 0.00088 -0.00005
H27 0.00183 0.00015 0.00042
H28 0.00007 -0.00074 -0.00020
H29 0.00211 0.00008 0.00148
H30 0.00045 -0.00053 -0.00053
H31 -0.00062 -0.00009 -0.00073
H32 0.00065 -0.00526 -0.00264
H33 0.00037 -0.01060 0.00000
H34 0.00040 -0.00047 0.00122
H35 -0.00188 -0.00041 -0.00071
H36 0.00245 -0.00798 0.00101
H37 0.00017 0.00006 0.00027
H38 0.00025 0.00022 0.00053
H39 0.00014 0.00025 -0.00020
H40 0.00025 0.00019 -0.00029
H41 -0.00234 -0.00016 -0.00158
H42 -0.00277 0.00008 -0.00120
Sc1 0.00042 -0.00244 0.00031
Sc2 -0.00107 -0.00012 -0.00014
Sc3 0.00019 0.18680 0.00134
Sc4 -0.00163 -0.00320 -0.01868
Sc5 -0.00057 -0.00403 -0.00252
Sc6 0.00051 0.00268 -0.00020
Sc7 0.00032 -0.00025 0.00040
Sc8 0.00044 -0.05314 0.00015
Sc9 0.00129 -0.00314 0.01956
Sc10 0.00035 -0.00437 0.00288
Sb1 -0.00115 -0.00006 0.00073
Sb2 0.00001 -0.00232 -0.00012
Sb3 0.00059 0.00006 -0.00064
Sb4 0.00004 0.00349 -0.00008

Sc3 moved by -0.00109 -0.00158 0.01488; energy -48076.243122
H1 0.00084 0.00048 -0.00009
H2 -0.00049 -0.02200 0.02519
H3 -0.00030 0.01661 0.02293
H4 0.00116 0.00013 0.00287
H5 -0.00005 0.00144 0.00926
H6 -0.00077 0.00012 -0.00085
H7 -0.00025 0.00029 -0.00074
H8 0.00025 0.00010 -0.00149
H9 -0.00109 -0.00069 -0.00305
H10 0.00080 0.00011 -0.00026
H11 -0.00121 -0.00136 0.07680
H12 -0.00272 -0.00256 0.00991
H13 -0.00034 0.00040 0.00042
H14 0.00057 -0.00010 0.00065
H15 0.00039 0.00016 0.00248
H16 0.00016 -0.00009 -0.00119
H17 -0.00022 -0.00014 -0.00058
H18 0.00034 -0.00012 -0.00153
H19 -0.00061 0.00081 -0.00174
H20 -0.00034 -0.00016 -0.00044
H21 -0.00074 0.00055 0.00002
H22 0.00147 -0.00048 -0.00033
H23 0.00041 -0.00002 0.00232
H24 0.00392 -0.00112 0.00679
H25 -0.00015 0.00016 0.00022
H26 -0.00060 0.00012 0.00281
H27 0.00204 0.00014 0.00033
H28 0.00003 -0.00035 -0.00081
H29 0.00230 0.00013 0.00141
H30 0.00005 0.00021 0.00037
H31 0.00068 -0.00016 -0.00120
H32 0.00000 -0.00233 0.00856
H33 -0.01075 -0.00097 0.00949
H34 0.00045 -0.00077 0.00169
H35 -0.00206 -0.00042 -0.00064
H36 -0.00259 0.00165 0.01073
H37 0.00152 0.00007 -0.00265
H38 -0.00026 0.00000 -0.00081
H39 -0.00007 -0.00015 -0.00102
H40 0.00025 -0.00011 -0.00074
H41 -0.00250 -0.00021 -0.00148
H42 -0.00160 -0.00024 -0.00026
Sc1 0.00079 -0.00023 0.00251
Sc2 -0.00051 -0.00076 0.00245
Sc3 0.01596 0.01877 -0.19815
Sc4 0.00193 0.01219 0.01853
Sc5 -0.00338 0.00543 -0.00522
Sc6 0.00039 0.00037 0.00264
Sc7 -0.00038 0.00022 0.00259
Sc8 0.00117 -0.00604 -0.01367
Sc9 0.00224 -0.01295 0.02264
Sc10 -0.00322 -0.00642 -0.00437
Sb1 -0.00194 -0.00013 -0.00005
Sb2 -0.00050 -0.00021 -0.00044
Sb3 0.00031 0.00014 -0.00085
Sb4 -0.00078 0.00043 -0.00178

Sc3 moved by 0.00109 0.00158 -0.01488; energy -48076.243035
H1 -0.00086 -0.00047 -0.00007
H2 0.00080 0.02086 -0.02470
H3 0.00086 -0.01610 -0.02203
H4 0.00134 0.00398 0.00312
H5 0.00010 -0.00114 -0.00918
H6 -0.00084 0.00017 -0.00076
H7 0.00017 -0.00006 0.00022
H8 0.00030 -0.00003 0.00141
H9 -0.00092 -0.00366 -0.00225
H10 -0.00092 -0.00004 0.00072
H11 0.00052 0.00116 -0.08224
H12 0.00257 0.00299 -0.01100
H13 -0.00054 -0.00003 -0.00011
H14 0.00064 -0.00018 0.00036
H15 -0.00007 0.00016 -0.00218
H16 0.00035 0.00007 0.00134
H17 0.00011 -0.00014 0.00033
H18 0.00009 -0.00001 0.00123
H19 -0.00037 0.00040 -0.00051
H20 -0.00012 -0.00015 0.00047
H21 0.00098 -0.00023 0.00004
H22 -0.00146 0.00043 0.00031
H23 0.00000 -0.00005 -0.00257
H24 -0.00362 0.00094 -0.00716
H25 -0.00032 0.00057 -0.00010
H26 -0.00031 -0.00015 -0.00279
H27 0.00161 0.00016 0.00046
H28 0.00011 -0.00024 0.00044
H29 0.00191 0.00005 0.00157
H30 0.00034 -0.00066 0.00003
H31 -0.00076 -0.00002 -0.00023
H32 -0.00018 0.00255 -0.00883
H33 0.01102 0.00115 -0.00942
H34 0.00044 -0.00017 0.00078
H35 -0.00169 -0.00040 -0.00075
H36 0.00204 -0.00153 -0.01104
H37 -0.00117 0.00005 0.00327
H38 -0.00003 0.00035 -0.00029
H39 0.00036 -0.00024 0.00066
H40 0.00050 0.00043 -0.00028
H41 -0.00218 -0.00013 -0.00170
H42 0.00162 0.00066 0.00032
Sc1 -0.00001 0.00031 -0.00211
Sc2 -0.00023 0.00025 -0.00241
Sc3 -0.01533 -0.01769 0.20636
Sc4 -0.00220 -0.01236 -0.01790
Sc5 0.00310 -0.00521 0.00525
Sc6 0.00061 -0.00022 -0.00320
Sc7 -0.00032 -0.00085 -0.00242
Sc8 -0.00067 0.00567 0.01377
Sc9 -0.00255 0.01290 -0.02221
Sc10 0.00326 0.00595 0.00467
Sb1 -0.00089 0.00002 0.00088
Sb2 0.00052 0.00028 0.00056
Sb3 0.00150 -0.00001 0.00030
Sb4 0.00082 -0.00033 0.00176

Sc4 moved by 0.01499 0.00000 -0.00042; energy -48076.244125
H1 -0.00024 0.00000 -0.00007
H2 0.00192 0.00008 -0.00045
H3 -0.00014 -0.00007 0.00028
H4 0.00126 0.00208 0.00302
H5 0.01056 0.00020 -0.00879
H6 -0.00080 0.00015 -0.00079
H7 -0.00105 0.00012 0.00344
H8 0.00044 0.00003 0.00108
H9 -0.00101 -0.00220 -0.00267
H10 -0.00019 0.00003 0.00022
H11 0.00386 0.01138 0.00494
H12 -0.00014 -0.00006 -0.00022
H13 -0.00043 0.00018 0.00015
H14 0.00061 -0.00014 0.00050
H15 0.00042 0.00008 0.00014
H16 0.00504 0.01398 -0.00739
H17 0.00035 -0.00002 -0.00014
H18 0.00820 -0.00006 0.00291
H19 -0.00049 0.00060 -0.00111
H20 0.00018 -0.00028 0.00001
H21 0.00014 0.00017 0.00024
H22 0.00005 -0.00002 -0.00008
H23 -0.00031 0.00067 0.00007
H24 -0.00023 -0.00082 0.00010
H25 -0.00023 0.00036 0.00004
H26 0.00370 -0.01157 0.00478
H27 0.00182 0.00016 0.00039
H28 -0.00015 0.00028 0.00002
H29 0.00211 0.00009 0.00149
H30 0.00019 -0.00023 0.00021
H31 0.00009 -0.00008 -0.00043
H32 0.00027 -0.00006 -0.00108
H33 0.00038 0.00015 0.00013
H34 0.00045 -0.00046 0.00122
H35 -0.00187 -0.00041 -0.00068
H36 0.00129 0.00015 -0.00289
H37 0.00497 -0.01384 -0.00712
H38 0.00009 0.00018 -0.00004
H39 -0.00009 -0.00077 0.00002
H40 0.00037 0.00017 -0.00050
H41 -0.00233 -0.00017 -0.00159
H42 -0.00003 0.00021 0.00010
Sc1 -0.00278 0.00036 -0.00269
Sc2 0.00375 -0.00026 0.00565
Sc3 -0.00370 0.00146 0.00150
Sc4 -0.06339 -0.00009 0.01026
Sc5 0.00141 0.00018 -0.00102
Sc6 -0.00267 -0.00022 -0.00318
Sc7 0.00019 -0.00031 0.00076
Sc8 -0.00366 -0.00110 0.00141
Sc9 -0.00118 -0.00009 0.00122
Sc10 0.00729 -0.00031 -0.00486
Sb1 -0.00085 -0.00005 0.00023
Sb2 0.01272 -0.01192 0.00073
Sb3 0.00116 0.00004 0.00010
Sb4 0.01272 0.01204 0.00066

Sc4 moved by -0.01499 0.00000 0.00042; energy -48076.244107
H1 0.00021 0.00000 -0.00010
H2 -0.00162 0.00009 0.00044
H3 0.00066 -0.00007 0.00058
H4 0.00125 0.00210 0.00302
H5 -0.01057 0.00020 0.00944
H6 -0.00081 0.00015 -0.00081
H7 0.00099 0.00011 -0.00381
H8 0.00007 0.00003 -0.00112
H9 -0.00099 -0.00221 -0.00262
H10 0.00006 0.00003 0.00026
H11 -0.00473 -0.01178 -0.00447
H12 -0.00025 -0.00004 -0.00040
H13 -0.00045 0.00019 0.00015
H14 0.00061 -0.00014 0.00051
H15 -0.00013 0.00022 0.00015
H16 -0.00487 -0.01403 0.00768
H17 -0.00049 -0.00027 -0.00010
H18 -0.00782 -0.00007 -0.00335
H19 -0.00049 0.00061 -0.00112
H20 -0.00066 -0.00002 0.00003
H21 0.00013 0.00015 -0.00018
H22 -0.00009 -0.00003 0.00007
H23 0.00075 -0.00074 -0.00032
H24 0.00086 0.00062 -0.00031
H25 -0.00024 0.00037 0.00007
H26 -0.00492 0.01175 -0.00484
H27 0.00181 0.00014 0.00041
H28 0.00030 -0.00087 -0.00038
H29 0.00210 0.00009 0.00149
H30 0.00021 -0.00023 0.00019
H31 -0.00019 -0.00009 -0.00098
H32 -0.00033 -0.00006 0.00108
H33 -0.00017 0.00002 0.00016
H34 0.00045 -0.00046 0.00123
H35 -0.00187 -0.00042 -0.00070
H36 -0.00168 0.00017 0.00293
H37 -0.00494 0.01399 0.00775
H38 -0.00037 0.00017 -0.00107
H39 0.00038 0.00038 -0.00038
H40 0.00038 0.00016 -0.00051
H41 -0.00234 -0.00016 -0.00159
H42 0.00011 0.00021 -0.00004
Sc1 0.00355 -0.00031 0.00310
Sc2 -0.00443 -0.00026 -0.00583
Sc3 0.00408 -0.00039 -0.00128
Sc4 0.06697 0.00002 -0.00975
Sc5 -0.00179 0.00017 0.00106
Sc6 0.00363 0.00039 0.00265
Sc7 -0.00091 -0.00030 -0.00069
Sc8 0.00416 0.00075 -0.00128
Sc9 0.00103 -0.00012 -0.00034
Sc10 -0.00727 -0.00031 0.00546
Sb1 -0.00196 -0.00005 0.00058
Sb2 -0.01401 0.01282 -0.00067
Sb3 0.00065 0.00008 -0.00064
Sb4 -0.01403 -0.01277 -0.00063

Sc4 moved by 0.00000 0.01500 -0.00002; energy -48076.242826
H1 -0.00001 0.00006 -0.00008
H2 0.00016 0.00159 -0.00003
H3 0.00028 -0.00201 0.00043
H4 0.00127 0.00208 0.00305
H5 0.00006 0.01020 0.00005
H6 -0.00082 0.00015 -0.00081
H7 -0.00001 0.00240 -0.00025
H8 0.00027 -0.00129 -0.00004
H9 -0.00102 -0.00220 -0.00265
H10 -0.00007 -0.00023 0.00025
H11 0.00823 0.03837 0.02071
H12 -0.00019 -0.00295 -0.00031
H13 -0.00044 0.00018 0.00016
H14 0.00061 -0.00013 0.00050
H15 -0.00050 0.00075 -0.00033
H16 0.00760 0.02824 -0.01378
H17 -0.00068 0.00046 0.00043
H18 0.00027 0.00852 -0.00002
H19 -0.00049 0.00061 -0.00111
H20 0.00041 0.00044 -0.00056
H21 0.00013 0.00011 0.00003
H22 -0.00002 -0.00010 0.00000
H23 0.00066 0.00001 -0.00030
H24 -0.00014 -0.00006 0.00006
H25 -0.00024 0.00036 0.00006
H26 -0.00852 0.03577 -0.01897
H27 0.00182 0.00015 0.00040
H28 0.00069 -0.00045 -0.00052
H29 0.00210 0.00009 0.00148
H30 0.00019 -0.00022 0.00018
H31 -0.00005 0.00006 -0.00071
H32 -0.00003 -0.00051 0.00003
H33 0.00075 0.00069 0.00064
H34 0.00045 -0.00047 0.00123
H35 -0.00187 -0.00041 -0.00068
H36 -0.00033 0.00577 -0.00014
H37 -0.00657 0.02588 0.01275
H38 -0.00014 -0.00137 -0.00055
H39 -0.00046 -0.00034 0.00017
H40 0.00037 0.00016 -0.00051
H41 -0.00234 -0.00017 -0.00160
H42 0.00004 0.00031 0.00003
Sc1 -0.00144 0.00254 -0.01280
Sc2 -0.00036 -0.00188 0.00000
Sc3 0.00084 0.00379 0.01291
Sc4 -0.00108 -0.23772 0.00069
Sc5 -0.00017 0.00296 0.00000
Sc6 0.00234 0.00244 0.01258
Sc7 -0.00033 0.00267 0.00006
Sc8 -0.00035 0.00291 -0.01261
Sc9 -0.00006 0.06928 0.00031
Sc10 0.00003 -0.00006 0.00015
Sb1 -0.00141 0.00061 0.00042
Sb2 -0.00895 0.00155 -0.00047
Sb3 0.00092 -0.00080 -0.00028
Sb4 0.00863 0.00117 0.00052

Sc4 moved by 0.00000 -0.01500 0.00002; energy -48076.242827
H1 -0.00003 -0.00006 -0.00009
H2 0.00012 -0.00143 -0.00001
H3 0.00025 0.00187 0.00044
H4 0.00125 0.00210 0.00300
H5 0.00004 -0.00980 0.00009
H6 -0.00080 0.00015 -0.00079
H7 -0.00002 -0.00217 -0.00025
H8 0.00027 0.00135 -0.00006
H9 -0.00098 -0.00221 -0.00264
H10 -0.00006 0.00029 0.00023
H11 -0.00823 -0.03572 -0.01845
H12 -0.00019 0.00285 -0.00032
H13 -0.00044 0.00018 0.00015
H14 0.00061 -0.00014 0.00051
H15 0.00080 -0.00044 0.00063
H16 -0.00656 -0.02599 0.01281
H17 0.00058 -0.00074 -0.00069
H18 0.00027 -0.00865 0.00000
H19 -0.00049 0.00060 -0.00113
H20 -0.00085 -0.00075 0.00058
H21 0.00014 0.00021 0.00004
H22 -0.00003 0.00006 -0.00001
H23 -0.00023 -0.00007 0.00004
H24 0.00075 -0.00015 -0.00027
H25 -0.00023 0.00037 0.00005
H26 0.00817 -0.03864 0.02071
H27 0.00182 0.00015 0.00039
H28 -0.00054 -0.00015 0.00017
H29 0.00211 0.00009 0.00150
H30 0.00020 -0.00024 0.00022
H31 -0.00004 -0.00024 -0.00072
H32 -0.00003 0.00039 0.00003
H33 -0.00053 -0.00052 -0.00034
H34 0.00045 -0.00046 0.00122
H35 -0.00188 -0.00041 -0.00070
H36 -0.00034 -0.00545 -0.00014
H37 0.00746 -0.02803 -0.01337
H38 -0.00015 0.00172 -0.00056
H39 0.00075 -0.00005 -0.00053
H40 0.00038 0.00017 -0.00050
H41 -0.00233 -0.00017 -0.00158
H42 0.00004 0.00011 0.00004
Sc1 0.00228 -0.00234 0.01309
Sc2 -0.00038 0.00136 0.00001
Sc3 -0.00045 -0.00253 -0.01254
Sc4 -0.00111 0.23765 -0.00075
Sc5 -0.00013 -0.00262 0.00000
Sc6 -0.00131 -0.00242 -0.01324
Sc7 -0.00032 -0.00328 0.00009
Sc8 0.00086 -0.00344 0.01288
Sc9 -0.00005 -0.06950 0.00062
Sc10 0.00008 -0.00057 0.00015
Sb1 -0.00142 -0.00072 0.00043
Sb2 0.00860 -0.00105 0.00053
Sb3 0.00090 0.00092 -0.00027
Sb4 -0.00900 -0.00151 -0.00050

Sc4 moved by -0.00109 -0.00158 0.01488; energy -48076.243359
H1 0.00001 0.00000 -0.00005
H2 -0.00037 -0.00008 -0.00165
H3 0.00047 0.00012 -0.00101
H4 0.00126 0.00208 0.00299
H5 -0.00696 -0.00088 0.02063
H6 -0.00081 0.00014 -0.00081
H7 0.00485 -0.00013 -0.00598
H8 -0.00143 0.00018 0.00163
H9 -0.00103 -0.00218 -0.00276
H10 0.00037 0.00007 0.00006
H11 0.00225 0.01376 0.01742
H12 -0.00178 0.00025 0.00154
H13 -0.00045 0.00018 0.00025
H14 0.00062 -0.00014 0.00053
H15 0.00164 0.00176 0.00101
H16 -0.00418 -0.01721 0.02016
H17 -0.00125 -0.00128 0.00075
H18 0.00312 -0.00097 0.01185
H19 -0.00054 0.00062 -0.00129
H20 -0.00156 0.00086 0.00101
H21 0.00011 0.00016 0.00009
H22 0.00053 -0.00001 -0.00032
H23 -0.00135 0.00158 0.00020
H24 -0.00117 -0.00172 0.00018
H25 -0.00023 0.00039 0.00001
H26 0.00398 -0.02229 0.02168
H27 0.00193 0.00016 0.00039
H28 0.00081 -0.00145 -0.00060
H29 0.00221 0.00010 0.00147
H30 0.00019 -0.00024 0.00019
H31 0.00102 -0.00010 -0.00061
H32 0.00139 -0.00001 0.00248
H33 0.00147 -0.00163 0.00093
H34 0.00048 -0.00050 0.00136
H35 -0.00199 -0.00041 -0.00066
H36 -0.00655 -0.00049 -0.00503
H37 -0.00280 0.01178 0.01768
H38 0.00111 0.00034 0.00119
H39 0.00100 0.00099 -0.00068
H40 0.00036 0.00017 -0.00059
H41 -0.00244 -0.00019 -0.00153
H42 -0.00076 0.00019 -0.00027
Sc1 -0.00398 -0.01516 0.01591
Sc2 0.00449 -0.00010 -0.00141
Sc3 0.00165 0.01924 0.01918
Sc4 0.01052 0.02555 -0.16425
Sc5 -0.00067 -0.00014 -0.00402
Sc6 -0.00428 0.01474 0.01267
Sc7 0.00123 -0.00062 -0.00298
Sc8 0.00176 -0.01958 0.02196
Sc9 0.00030 -0.00749 -0.01303
Sc10 -0.00120 -0.00034 -0.00216
Sb1 -0.00172 -0.00011 -0.00143
Sb2 0.00017 -0.00022 0.00830
Sb3 -0.00007 0.00017 -0.00052
Sb4 -0.00172 0.00005 0.00817

Sc4 moved by 0.00109 0.00158 -0.01488; energy -48076.243362
H1 -0.00005 0.00001 -0.00011
H2 0.00067 0.00025 0.00174
H3 0.00006 -0.00027 0.00186
H4 0.00125 0.00211 0.00305
H5 0.00614 0.00126 -0.01786
H6 -0.00081 0.00015 -0.00080
H7 -0.00514 0.00037 0.00573
H8 0.00198 -0.00010 -0.00167
H9 -0.00097 -0.00223 -0.00253
H10 -0.00051 0.00000 0.00042
H11 -0.00274 -0.01375 -0.01686
H12 0.00139 -0.00036 -0.00220
H13 -0.00043 0.00019 0.00006
H14 0.00060 -0.00014 0.00048
H15 -0.00134 -0.00145 -0.00069
H16 0.00483 0.01817 -0.02026
H17 0.00114 0.00099 -0.00102
H18 -0.00323 0.00087 -0.01423
H19 -0.00044 0.00059 -0.00094
H20 0.00110 -0.00116 -0.00101
H21 0.00016 0.00015 -0.00002
H22 -0.00061 -0.00004 0.00033
H23 0.00177 -0.00163 -0.00045
H24 0.00177 0.00151 -0.00039
H25 -0.00023 0.00034 0.00010
H26 -0.00468 0.02123 -0.02118
H27 0.00170 0.00014 0.00040
H28 -0.00067 0.00087 0.00027
H29 0.00200 0.00009 0.00152
H30 0.00020 -0.00022 0.00021
H31 -0.00113 -0.00007 -0.00080
H32 -0.00144 -0.00012 -0.00243
H33 -0.00124 0.00179 -0.00061
H34 0.00042 -0.00042 0.00110
H35 -0.00176 -0.00041 -0.00073
H36 0.00595 0.00077 0.00536
H37 0.00313 -0.01195 -0.01700
H38 -0.00139 0.00001 -0.00229
H39 -0.00073 -0.00139 0.00034
H40 0.00039 0.00016 -0.00042
H41 -0.00222 -0.00015 -0.00165
H42 0.00086 0.00023 0.00035
Sc1 0.00476 0.01558 -0.01608
Sc2 -0.00512 -0.00041 0.00134
Sc3 -0.00130 -0.01785 -0.01850
Sc4 -0.00953 -0.02545 0.16373
Sc5 0.00041 0.00050 0.00398
Sc6 0.00525 -0.01488 -0.01370
Sc7 -0.00190 0.00000 0.00313
Sc8 -0.00128 0.01884 -0.02128
Sc9 -0.00059 0.00730 0.01388
Sc10 0.00133 -0.00030 0.00246
Sb1 -0.00109 0.00001 0.00224
Sb2 -0.00022 0.00020 -0.00812
Sb3 0.00189 -0.00005 -0.00002
Sb4 0.00166 0.00013 -0.00805

Sc5 moved by 0.01499 0.00000 -0.00042; energy -48076.243285
H1 0.00298 -0.00001 0.00686
H2 -0.00081 0.00008 0.00024
H3 -0.00810 -0.00008 0.00052
H4 0.00136 0.00213 0.00298
H5 0.00053 0.00021 0.00094
H6 -0.00079 0.00015 -0.00089
H7 0.00031 0.00012 0.00031
H8 0.00036 0.00003 -0.00056
H9 -0.00105 -0.00221 -0.00256
H10 -0.00013 0.00003 0.00023
H11 0.00057 -0.00024 0.00004
H12 0.02638 -0.00005 0.00281
H13 -0.00044 0.00018 0.00013
H14 0.00064 -0.00014 0.00054
H15 0.01508 0.00774 0.00351
H16 0.00040 0.00004 -0.00037
H17 -0.00035 -0.00013 -0.00057
H18 0.00065 -0.00006 -0.00097
H19 -0.00047 0.00060 -0.00108
H20 -0.00052 -0.00016 -0.00042
H21 0.00331 0.00023 -0.00709
H22 0.00082 -0.00006 0.00075
H23 0.01497 -0.00807 -0.00437
H24 0.01508 0.00803 -0.00448
H25 -0.00021 0.00038 0.00003
H26 0.00040 0.00012 -0.00023
H27 0.00181 0.00015 0.00040
H28 0.00025 -0.00023 0.00012
H29 0.00210 0.00009 0.00150
H30 0.00025 -0.00018 0.00033
H31 -0.00019 -0.00009 -0.00054
H32 0.02710 -0.00005 -0.00567
H33 0.01496 -0.00741 0.00351
H34 0.00044 -0.00045 0.00121
H35 -0.00187 -0.00041 -0.00069
H36 0.00026 0.00015 -0.00120
H37 0.00033 0.00001 -0.00020
H38 -0.00002 0.00017 -0.00062
H39 0.00031 -0.00026 0.00012
H40 0.00039 0.00017 -0.00046
H41 -0.00233 -0.00017 -0.00159
H42 0.00046 0.00020 -0.00087
Sc1 -0.00103 0.00013 0.00039
Sc2 0.00253 -0.00028 0.00059
Sc3 0.02977 0.00067 -0.00085
Sc4 0.00147 -0.00005 0.00019
Sc5 -0.17342 -0.00019 0.00797
Sc6 -0.00093 -0.00002 -0.00007
Sc7 0.00062 -0.00029 -0.00070
Sc8 0.02988 -0.00028 -0.00085
Sc9 0.00729 -0.00007 -0.00019
Sc10 -0.01494 -0.00032 0.00066
Sb1 -0.00128 -0.00005 0.00017
Sb2 0.00194 -0.00084 0.00083
Sb3 0.00098 0.00006 -0.00030
Sb4 0.00192 0.00094 0.00074

Sc5 moved by -0.01499 0.00000 0.00042; energy -48076.243324
H1 -0.00319 0.00001 -0.00699
H2 0.00110 0.00009 -0.00022
H3 0.00865 -0.00007 0.00028
H4 0.00115 0.00205 0.00306
H5 -0.00046 0.00019 -0.00076
H6 -0.00082 0.00015 -0.00071
H7 -0.00039 0.00011 -0.00081
H8 0.00020 0.00004 0.00049
H9 -0.00095 -0.00220 -0.00274
H10 0.00002 0.00003 0.00024
H11 -0.00109 0.00007 0.00050
H12 -0.03003 -0.00005 -0.00404
H13 -0.00044 0.00018 0.00017
H14 0.00058 -0.00013 0.00047
H15 -0.01446 -0.00685 -0.00309
H16 0.00011 -0.00007 0.00069
H17 0.00025 -0.00015 0.00030
H18 -0.00021 -0.00007 0.00069
H19 -0.00051 0.00061 -0.00116
H20 0.00008 -0.00015 0.00044
H21 -0.00286 0.00008 0.00719
H22 -0.00090 0.00001 -0.00074
H23 -0.01485 0.00857 0.00427
H24 -0.01478 -0.00880 0.00442
H25 -0.00026 0.00035 0.00007
H26 -0.00127 -0.00017 0.00025
H27 0.00182 0.00015 0.00039
H28 -0.00011 -0.00037 -0.00048
H29 0.00211 0.00010 0.00149
H30 0.00013 -0.00027 0.00008
H31 0.00012 -0.00008 -0.00089
H32 -0.02421 -0.00007 0.00488
H33 -0.01442 0.00700 -0.00308
H34 0.00045 -0.00047 0.00125
H35 -0.00187 -0.00041 -0.00069
H36 -0.00090 0.00016 0.00107
H37 0.00003 0.00012 0.00086
H38 -0.00029 0.00018 -0.00046
H39 -0.00004 -0.00013 -0.00048
H40 0.00036 0.00016 -0.00055
H41 -0.00234 -0.00017 -0.00159
H42 -0.00035 0.00023 0.00095
Sc1 0.00182 -0.00005 -0.00004
Sc2 -0.00324 -0.00024 -0.00057
Sc3 -0.02943 -0.00002 0.00098
Sc4 -0.00177 -0.00002 0.00081
Sc5 0.17343 0.00053 -0.00705
Sc6 0.00191 0.00016 -0.00051
Sc7 -0.00128 -0.00032 0.00087
Sc8 -0.02941 0.00036 0.00088
Sc9 -0.00746 -0.00014 0.00114
Sc10 0.01492 -0.00031 -0.00041
Sb1 -0.00154 -0.00005 0.00066
Sb2 -0.00196 0.00098 -0.00070
Sb3 0.00083 0.00006 -0.00025
Sb4 -0.00196 -0.00092 -0.00065

Sc5 moved by 0.00000 0.01500 -0.00002; energy -48076.243214
H1 -0.00010 0.00236 0.00022
H2 0.00014 -0.00302 0.00003
H3 0.00028 0.00422 0.00043
H4 0.00132 0.00218 0.00292
H5 0.00005 0.00011 0.00008
H6 -0.00085 0.00015 -0.00074
H7 -0.00004 0.00037 -0.00026
H8 0.00028 0.00013 -0.00001
H9 -0.00107 -0.00223 -0.00264
H10 -0.00007 0.00014 0.00024
H11 -0.00033 0.00092 -0.00108
H12 -0.00009 0.01000 -0.00028
H13 -0.00044 0.00014 0.00015
H14 0.00063 -0.00013 0.00048
H15 0.00871 0.01929 0.00666
H16 -0.00011 -0.00007 0.00007
H17 -0.00008 -0.00010 0.00005
H18 0.00022 -0.00005 -0.00012
H19 -0.00049 0.00058 -0.00114
H20 -0.00020 -0.00010 -0.00015
H21 0.00024 0.00281 -0.00029
H22 0.00002 0.00169 -0.00009
H23 -0.00953 0.02114 0.00722
H24 0.00928 0.01951 -0.00688
H25 -0.00025 0.00042 0.00008
H26 -0.00038 0.00098 0.00139
H27 0.00181 0.00015 0.00040
H28 0.00017 -0.00032 0.00017
H29 0.00211 0.00009 0.00150
H30 0.00024 -0.00029 0.00027
H31 -0.00003 -0.00023 -0.00071
H32 -0.00016 0.00778 0.00013
H33 -0.00750 0.01738 -0.00564
H34 0.00046 -0.00043 0.00123
H35 -0.00187 -0.00041 -0.00070
H36 -0.00032 -0.00081 -0.00009
H37 0.00053 0.00000 0.00043
H38 -0.00014 0.00004 -0.00055
H39 0.00005 -0.00021 -0.00053
H40 0.00037 0.00021 -0.00050
H41 -0.00234 -0.00016 -0.00158
H42 0.00003 0.00166 0.00003
Sc1 0.00077 0.00003 0.00006
Sc2 -0.00037 -0.00124 -0.00001
Sc3 0.00057 0.00481 0.00600
Sc4 -0.00016 0.00275 0.00047
Sc5 -0.00038 -0.18659 -0.00093
Sc6 0.00015 0.00002 -0.00021
Sc7 -0.00035 0.00000 0.00002
Sc8 -0.00017 0.00385 -0.00582
Sc9 -0.00014 0.00017 0.00046
Sc10 0.00003 0.05935 0.00018
Sb1 -0.00141 -0.00001 0.00042
Sb2 -0.00118 0.00521 0.01312
Sb3 0.00092 0.00004 -0.00026
Sb4 0.00121 0.00570 -0.01349

Sc5 moved by 0.00000 -0.01500 0.00002; energy -48076.243208
H1 0.00006 -0.00236 -0.00041
H2 0.00015 0.00319 -0.00004
H3 0.00025 -0.00436 0.00045
H4 0.00120 0.00200 0.00313
H5 0.00004 0.00029 0.00007
H6 -0.00076 0.00014 -0.00086
H7 -0.00004 -0.00014 -0.00025
H8 0.00028 -0.00007 -0.00003
H9 -0.00093 -0.00218 -0.00265
H10 -0.00007 -0.00008 0.00024
H11 -0.00021 -0.00109 0.00165
H12 -0.00008 -0.01010 -0.00022
H13 -0.00044 0.00022 0.00015
H14 0.00059 -0.00014 0.00053
H15 -0.00750 -0.01723 -0.00572
H16 0.00061 0.00005 0.00025
H17 -0.00002 -0.00019 -0.00030
H18 0.00022 -0.00008 -0.00014
H19 -0.00049 0.00063 -0.00110
H20 -0.00025 -0.00020 0.00018
H21 0.00003 -0.00249 0.00034
H22 -0.00017 -0.00173 0.00014
H23 0.00902 -0.01936 -0.00674
H24 -0.00961 -0.02156 0.00740
H25 -0.00022 0.00031 0.00003
H26 -0.00051 -0.00103 -0.00135
H27 0.00182 0.00015 0.00040
H28 -0.00002 -0.00028 -0.00053
H29 0.00210 0.00010 0.00149
H30 0.00015 -0.00017 0.00013
H31 -0.00004 0.00006 -0.00071
H32 -0.00012 -0.00790 0.00009
H33 0.00864 -0.01896 0.00658
H34 0.00043 -0.00049 0.00123
H35 -0.00188 -0.00041 -0.00068
H36 -0.00031 0.00112 -0.00007
H37 -0.00018 0.00012 0.00023
H38 -0.00015 0.00031 -0.00055
H39 0.00024 -0.00017 0.00016
H40 0.00038 0.00012 -0.00050
H41 -0.00233 -0.00017 -0.00160
H42 0.00015 -0.00124 0.00009
Sc1 0.00004 0.00009 0.00027
Sc2 -0.00036 0.00072 0.00003
Sc3 -0.00019 -0.00352 -0.00569
Sc4 -0.00017 -0.00282 0.00051
Sc5 0.00023 0.18695 -0.00172
Sc6 0.00085 0.00010 -0.00039
Sc7 -0.00034 -0.00062 0.00009
Sc8 0.00066 -0.00440 0.00603
Sc9 -0.00018 -0.00039 0.00049
Sc10 -0.00007 -0.05997 0.00029
Sb1 -0.00141 -0.00010 0.00041
Sb2 0.00121 -0.00561 -0.01346
Sb3 0.00091 0.00009 -0.00027
Sb4 -0.00120 -0.00514 0.01312

Sc5 moved by -0.00109 -0.00158 0.01488; energy -48076.243696
H1 0.01260 0.00024 0.00714
H2 0.00015 0.00041 0.00186
H3 0.00144 -0.00056 0.00348
H4 0.00125 0.00205 0.00279
H5 -0.00079 0.00020 0.00270
H6 -0.00101 0.00009 -0.00111
H7 -0.00031 0.00009 -0.00039
H8 0.00127 0.00003 -0.00091
H9 -0.00094 -0.00217 -0.00227
H10 0.00097 0.00002 -0.00046
H11 0.00024 0.00068 0.00298
H12 0.01071 -0.00114 0.00839
H13 -0.00051 0.00020 0.00045
H14 0.00088 -0.00017 0.00068
H15 0.00384 0.00457 0.01176
H16 -0.00023 0.00024 0.00004
H17 -0.00001 -0.00025 -0.00015
H18 0.00049 -0.00007 -0.00035
H19 -0.00078 0.00074 -0.00114
H20 -0.00019 -0.00006 0.00002
H21 -0.01253 -0.00061 0.00964
H22 -0.00189 -0.00028 0.00146
H23 -0.00607 0.00629 0.01252
H24 -0.00804 -0.01088 0.01422
H25 -0.00044 0.00038 0.00039
H26 0.00008 -0.00100 0.00243
H27 0.00197 0.00018 0.00040
H28 -0.00017 -0.00034 -0.00067
H29 0.00225 0.00009 0.00144
H30 0.00025 -0.00025 -0.00004
H31 0.00085 -0.00007 -0.00115
H32 -0.01399 -0.00089 0.01156
H33 0.00561 -0.00830 0.01299
H34 0.00070 -0.00064 0.00130
H35 -0.00196 -0.00044 -0.00067
H36 0.00033 0.00028 0.00281
H37 -0.00037 -0.00017 0.00019
H38 -0.00056 0.00019 -0.00132
H39 -0.00009 -0.00015 -0.00060
H40 0.00044 0.00015 -0.00086
H41 -0.00243 -0.00017 -0.00153
H42 0.00191 0.00006 0.00145
Sc1 0.00079 0.00048 0.00195
Sc2 -0.00097 -0.00017 0.00065
Sc3 -0.00307 0.00276 -0.00541
Sc4 -0.00141 -0.00033 -0.00356
Sc5 0.01638 0.02036 -0.11726
Sc6 0.00096 -0.00034 0.00150
Sc7 -0.00092 -0.00031 0.00537
Sc8 -0.00298 -0.00327 -0.00412
Sc9 -0.00574 -0.00016 -0.00231
Sc10 0.00126 -0.00671 -0.01519
Sb1 -0.00196 -0.00006 0.00033
Sb2 0.00138 0.01106 0.01726
Sb3 0.00030 0.00009 -0.00059
Sb4 0.00109 -0.01197 0.01995

Sc5 moved by 0.00109 0.00158 -0.01488; energy -48076.243732
H1 -0.01252 -0.00025 -0.00638
H2 0.00014 -0.00025 -0.00189
H3 -0.00086 0.00042 -0.00262
H4 0.00127 0.00214 0.00326
H5 0.00084 0.00020 -0.00257
H6 -0.00060 0.00020 -0.00049
H7 0.00023 0.00014 -0.00009
H8 -0.00073 0.00004 0.00088
H9 -0.00106 -0.00224 -0.00302
H10 -0.00111 0.00005 0.00095
H11 -0.00080 -0.00085 -0.00248
H12 -0.01101 0.00100 -0.00892
H13 -0.00037 0.00016 -0.00014
H14 0.00034 -0.00010 0.00033
H15 -0.00346 -0.00407 -0.01150
H16 0.00073 -0.00027 0.00028
H17 -0.00008 -0.00003 -0.00011
H18 -0.00006 -0.00006 0.00010
H19 -0.00020 0.00047 -0.00110
H20 -0.00025 -0.00025 -0.00001
H21 0.01271 0.00092 -0.00848
H22 0.00177 0.00022 -0.00144
H23 0.00637 -0.00604 -0.01277
H24 0.00829 0.00997 -0.01431
H25 -0.00002 0.00035 -0.00027
H26 -0.00097 0.00096 -0.00246
H27 0.00167 0.00012 0.00040
H28 0.00031 -0.00026 0.00031
H29 0.00196 0.00009 0.00154
H30 0.00014 -0.00021 0.00044
H31 -0.00094 -0.00011 -0.00026
H32 0.01421 0.00075 -0.01143
H33 -0.00516 0.00800 -0.01266
H34 0.00020 -0.00028 0.00116
H35 -0.00179 -0.00038 -0.00071
H36 -0.00094 0.00004 -0.00301
H37 0.00074 0.00031 0.00047
H38 0.00026 0.00016 0.00025
H39 0.00036 -0.00023 0.00023
H40 0.00031 0.00018 -0.00014
H41 -0.00223 -0.00016 -0.00165
H42 -0.00177 0.00036 -0.00135
Sc1 0.00001 -0.00039 -0.00164
Sc2 0.00027 -0.00035 -0.00065
Sc3 0.00346 -0.00135 0.00576
Sc4 0.00111 0.00027 0.00455
Sc5 -0.01712 -0.01945 0.11626
Sc6 0.00002 0.00047 -0.00214
Sc7 0.00023 -0.00030 -0.00532
Sc8 0.00349 0.00257 0.00441
Sc9 0.00563 -0.00007 0.00323
Sc10 -0.00124 0.00613 0.01575
Sb1 -0.00086 -0.00005 0.00052
Sb2 -0.00136 -0.01167 -0.01815
Sb3 0.00154 0.00003 0.00005
Sb4 -0.00110 0.01290 -0.02114

Sc6 moved by 0.01499 0.00000 -0.00042; energy -48076.243318
H1 -0.00011 0.00002 -0.00001
H2 0.00005 0.00007 -0.00014
H3 0.00017 -0.00008 0.00030
H4 0.00124 0.00209 0.00303
H5 -0.00036 -0.00033 -0.00016
H6 -0.00085 0.00015 -0.00084
H7 0.01606 0.01485 0.00193
H8 0.00962 0.00344 -0.00179
H9 -0.00097 -0.00219 -0.00266
H10 0.00112 0.00113 0.00446
H11 -0.00020 -0.00009 0.00099
H12 0.00009 0.00001 0.00027
H13 -0.00047 0.00019 0.00030
H14 0.00066 -0.00013 0.00054
H15 0.00008 0.00017 -0.00015
H16 0.00144 0.00000 0.00148
H17 0.03854 -0.00013 0.00498
H18 0.00968 -0.00367 -0.00196
H19 -0.00055 0.00066 -0.00127
H20 -0.00083 -0.00016 0.00007
H21 0.00025 0.00014 0.00006
H22 -0.00012 -0.00004 0.00008
H23 0.00029 -0.00003 -0.00009
H24 0.00057 -0.00011 -0.00006
H25 -0.00026 0.00037 0.00008
H26 -0.00086 -0.00002 0.00043
H27 0.00207 0.00019 0.00033
H28 0.02107 -0.00032 -0.00841
H29 0.00235 0.00010 0.00156
H30 0.00021 -0.00023 0.00020
H31 0.00113 -0.00114 0.00351
H32 -0.00042 0.00046 -0.00027
H33 0.00022 0.00007 0.00007
H34 0.00051 -0.00053 0.00138
H35 -0.00210 -0.00044 -0.00055
H36 -0.00003 0.00010 0.00055
H37 0.00151 0.00005 -0.00364
H38 0.01587 -0.01437 0.00171
H39 -0.00047 -0.00019 -0.00037
H40 0.00042 0.00016 -0.00068
H41 -0.00254 -0.00017 -0.00151
H42 0.00015 0.00023 0.00007
Sc1 -0.00747 0.00005 0.00014
Sc2 0.03053 0.00091 0.00010
Sc3 0.00054 0.00056 -0.00001
Sc4 -0.00335 0.00141 -0.00487
Sc5 -0.00156 -0.00019 0.00028
Sc6 -0.17300 -0.00011 0.00536
Sc7 0.03050 -0.00149 0.00017
Sc8 0.00103 -0.00019 0.00048
Sc9 -0.00338 -0.00158 -0.00486
Sc10 -0.00139 0.00005 0.00041
Sb1 0.00637 -0.00068 0.00065
Sb2 -0.00068 0.00004 0.00091
Sb3 0.00878 0.00086 0.00023
Sb4 -0.00111 0.00004 -0.00262

Sc6 moved by -0.01499 0.00000 0.00042; energy -48076.243280
H1 0.00008 -0.00002 -0.00015
H2 0.00023 0.00009 0.00012
H3 0.00035 -0.00006 0.00054
H4 0.00128 0.00209 0.00301
H5 0.00042 0.00071 0.00037
H6 -0.00076 0.00014 -0.00077
H7 -0.01587 -0.01402 -0.00233
H8 -0.00936 -0.00372 0.00193
H9 -0.00103 -0.00222 -0.00263
H10 -0.00126 -0.00105 -0.00402
H11 -0.00035 -0.00008 -0.00038
H12 -0.00047 -0.00011 -0.00095
H13 -0.00042 0.00017 0.00001
H14 0.00056 -0.00014 0.00047
H15 0.00023 0.00016 0.00043
H16 -0.00095 -0.00002 -0.00113
H17 -0.04268 -0.00015 -0.00548
H18 -0.00955 0.00389 0.00187
H19 -0.00043 0.00056 -0.00097
H20 0.00037 -0.00015 -0.00005
H21 0.00002 0.00018 0.00001
H22 0.00007 -0.00001 -0.00008
H23 0.00014 -0.00003 -0.00018
H24 0.00003 -0.00010 -0.00015
H25 -0.00020 0.00036 0.00003
H26 -0.00004 -0.00003 -0.00034
H27 0.00157 0.00012 0.00047
H28 -0.01851 -0.00028 0.00736
H29 0.00186 0.00009 0.00143
H30 0.00018 -0.00023 0.00021
H31 -0.00124 0.00095 -0.00496
H32 0.00037 -0.00057 0.00028
H33 0.00001 0.00008 0.00024
H34 0.00038 -0.00040 0.00108
H35 -0.00165 -0.00039 -0.00084
H36 -0.00058 0.00021 -0.00067
H37 -0.00097 0.00007 0.00388
H38 -0.01590 0.01412 -0.00269
H39 0.00075 -0.00020 -0.00002
H40 0.00033 0.00017 -0.00034
H41 -0.00213 -0.00016 -0.00168
H42 -0.00007 0.00019 0.00001
Sc1 0.00830 0.00002 0.00009
Sc2 -0.03124 -0.00119 -0.00025
Sc3 -0.00016 0.00057 0.00032
Sc4 0.00309 -0.00150 0.00564
Sc5 0.00127 0.00052 -0.00028
Sc6 0.17556 0.00025 -0.00419
Sc7 -0.03116 0.00064 -0.00019
Sc8 -0.00052 -0.00020 -0.00029
Sc9 0.00309 0.00138 0.00556
Sc10 0.00143 -0.00066 -0.00015
Sb1 -0.00924 0.00059 0.00015
Sb2 0.00070 0.00003 -0.00075
Sb3 -0.00700 -0.00076 -0.00082
Sb4 0.00110 0.00006 0.00242

Sc6 moved by 0.00000 0.01500 -0.00002; energy -48076.243163
H1 -0.00052 0.00000 0.00009
H2 0.00011 0.00008 -0.00019
H3 0.00031 -0.00005 0.00061
H4 0.00125 0.00207 0.00298
H5 0.00048 0.00017 0.00052
H6 -0.00077 0.00017 -0.00075
H7 0.01394 0.02931 0.00466
H8 0.00119 0.00854 -0.00151
H9 -0.00098 -0.00219 -0.00261
H10 0.00128 0.00075 0.00041
H11 -0.00027 0.00021 0.00031
H12 0.00047 -0.00008 -0.00060
H13 -0.00047 0.00033 0.00027
H14 0.00055 -0.00012 0.00041
H15 0.00016 -0.00028 0.00015
H16 0.00025 -0.00085 0.00018
H17 0.00021 0.01003 -0.00008
H18 -0.00142 0.00987 0.00205
H19 -0.00058 0.00091 -0.00147
H20 -0.00025 -0.00030 0.00001
H21 0.00057 0.00016 0.00026
H22 0.00045 -0.00003 -0.00018
H23 0.00021 -0.00036 -0.00013
H24 0.00030 0.00020 -0.00011
H25 -0.00021 0.00035 -0.00005
H26 -0.00045 0.00033 0.00004
H27 0.00175 0.00004 0.00038
H28 -0.00007 0.01199 -0.00010
H29 0.00213 0.00019 0.00150
H30 0.00020 -0.00022 0.00028
H31 -0.00139 0.00060 -0.00094
H32 -0.00047 -0.00009 -0.00038
H33 0.00011 0.00052 0.00015
H34 0.00053 -0.00067 0.00156
H35 -0.00186 -0.00043 -0.00068
H36 -0.00097 0.00014 0.00025
H37 0.00015 0.01242 0.00008
H38 -0.01275 0.02719 -0.00496
H39 0.00015 -0.00166 -0.00020
H40 0.00039 0.00006 -0.00061
H41 -0.00235 -0.00020 -0.00159
H42 -0.00039 0.00022 -0.00018
Sc1 0.00040 0.05337 0.00026
Sc2 -0.00110 0.00504 -0.00187
Sc3 0.00020 -0.00205 0.00014
Sc4 -0.00004 0.00243 0.01565
Sc5 -0.00025 0.00015 -0.00046
Sc6 -0.00019 -0.19334 -0.00188
Sc7 0.00030 0.00483 0.00203
Sc8 0.00027 0.00229 0.00002
Sc9 -0.00032 0.00222 -0.01477
Sc10 0.00012 -0.00036 0.00054
Sb1 -0.00543 0.00779 -0.00655
Sb2 0.00002 -0.00261 0.00009
Sb3 0.00509 0.00786 0.00713
Sb4 -0.00002 0.00306 0.00005

Sc6 moved by 0.00000 -0.01500 0.00002; energy -48076.243152
H1 0.00047 0.00001 -0.00025
H2 0.00017 0.00008 0.00018
H3 0.00022 -0.00009 0.00024
H4 0.00127 0.00211 0.00306
H5 -0.00041 0.00024 -0.00028
H6 -0.00084 0.00012 -0.00085
H7 -0.01272 -0.02704 -0.00458
H8 -0.00121 -0.00960 0.00206
H9 -0.00102 -0.00222 -0.00268
H10 -0.00144 -0.00067 0.00004
H11 -0.00027 -0.00037 0.00032
H12 -0.00086 -0.00003 -0.00005
H13 -0.00041 0.00003 0.00003
H14 0.00066 -0.00015 0.00060
H15 0.00016 0.00061 0.00015
H16 0.00025 0.00083 0.00020
H17 0.00014 -0.01031 -0.00005
H18 0.00127 -0.00886 -0.00172
H19 -0.00040 0.00030 -0.00076
H20 -0.00025 -0.00002 0.00002
H21 -0.00029 0.00016 -0.00018
H22 -0.00053 -0.00002 0.00019
H23 0.00021 0.00030 -0.00012
H24 0.00030 -0.00041 -0.00009
H25 -0.00025 0.00039 0.00016
H26 -0.00044 -0.00038 0.00004
H27 0.00188 0.00026 0.00042
H28 0.00000 -0.01259 -0.00006
H29 0.00208 0.00000 0.00149
H30 0.00019 -0.00024 0.00013
H31 0.00127 -0.00080 -0.00050
H32 0.00043 -0.00004 0.00042
H33 0.00012 -0.00037 0.00016
H34 0.00036 -0.00026 0.00090
H35 -0.00188 -0.00040 -0.00071
H36 0.00036 0.00019 -0.00033
H37 0.00017 -0.01230 0.00017
H38 0.01374 -0.02887 0.00447
H39 0.00015 0.00127 -0.00020
H40 0.00036 0.00027 -0.00040
H41 -0.00232 -0.00014 -0.00159
H42 0.00049 0.00020 0.00026
Sc1 0.00044 -0.05329 0.00027
Sc2 0.00031 -0.00542 0.00193
Sc3 0.00019 0.00318 0.00011
Sc4 -0.00029 -0.00244 -0.01472
Sc5 -0.00005 0.00023 0.00039
Sc6 0.00010 0.19351 -0.00084
Sc7 -0.00104 -0.00558 -0.00183
Sc8 0.00022 -0.00268 0.00007
Sc9 -0.00004 -0.00249 0.01563
Sc10 -0.00008 -0.00031 -0.00036
Sb1 0.00247 -0.00741 0.00710
Sb2 0.00004 0.00268 0.00008
Sb3 -0.00343 -0.00823 -0.00799
Sb4 -0.00001 -0.00296 0.00007

Sc6 moved by -0.00109 -0.00158 0.01488; energy -48076.243141
H1 0.00043 -0.00002 -0.00033
H2 0.00006 -0.00010 -0.00054
H3 0.00018 0.00010 -0.00015
H4 0.00126 0.00207 0.00299
H5 -0.00015 -0.00007 -0.00079
H6 -0.00080 0.00015 -0.00080
H7 0.00185 0.00532 0.00761
H8 -0.00227 -0.00539 0.01163
H9 -0.00102 -0.00217 -0.00265
H10 -0.00051 0.00020 0.00055
H11 -0.00113 -0.00011 -0.00180
H12 -0.00035 -0.00003 -0.00132
H13 -0.00049 0.00017 0.00017
H14 0.00061 -0.00014 0.00050
H15 0.00032 0.00021 -0.00029
H16 -0.00054 0.00008 0.00237
H17 0.00249 -0.00123 0.00463
H18 -0.00205 0.00346 0.01113
H19 -0.00050 0.00046 -0.00117
H20 0.00040 -0.00014 0.00153
H21 -0.00035 0.00018 -0.00015
H22 0.00035 0.00001 -0.00024
H23 -0.00001 0.00000 -0.00041
H24 0.00010 -0.00013 -0.00039
H25 -0.00021 0.00034 0.00003
H26 -0.00071 -0.00007 -0.00087
H27 0.00182 0.00011 0.00039
H28 -0.01264 -0.00160 0.01330
H29 0.00213 0.00009 0.00154
H30 0.00017 -0.00020 0.00021
H31 -0.00022 -0.00038 -0.00040
H32 -0.00012 0.00021 -0.00083
H33 0.00019 0.00004 -0.00012
H34 0.00044 -0.00032 0.00126
H35 -0.00187 -0.00035 -0.00059
H36 -0.00032 0.00014 -0.00108
H37 -0.00223 -0.00112 0.07151
H38 0.00469 -0.01115 0.00844
H39 -0.00081 -0.00002 0.00116
H40 0.00041 0.00018 -0.00052
H41 -0.00238 -0.00018 -0.00161
H42 -0.00040 0.00017 -0.00010
Sc1 0.00086 -0.00578 -0.00688
Sc2 -0.00438 -0.00545 -0.00471
Sc3 0.00018 0.00079 0.00304
Sc4 -0.00241 0.01245 0.01370
Sc5 0.00024 0.00029 0.00186
Sc6 0.01273 0.01987 -0.19377
Sc7 -0.00450 0.00371 -0.00503
Sc8 0.00046 -0.00040 0.00237
Sc9 -0.00238 -0.01310 0.01705
Sc10 0.00040 -0.00041 0.00191
Sb1 0.00569 -0.01640 0.02420
Sb2 0.00183 0.00033 0.00065
Sb3 0.00754 0.01562 0.02247
Sb4 -0.00209 -0.00029 -0.00044

Sc6 moved by 0.00109 0.00158 -0.01488; energy -48076.243188
H1 -0.00047 0.00002 0.00017
H2 0.00022 0.00027 0.00054
H3 0.00035 -0.00024 0.00101
H4 0.00125 0.00211 0.00306
H5 0.00021 0.00047 0.00104
H6 -0.00082 0.00014 -0.00081
H7 -0.00194 -0.00517 -0.00821
H8 0.00255 0.00497 -0.01131
H9 -0.00099 -0.00224 -0.00264
H10 0.00040 -0.00015 -0.00012
H11 0.00058 -0.00006 0.00243
H12 -0.00003 -0.00006 0.00066
H13 -0.00039 0.00020 0.00014
H14 0.00061 -0.00013 0.00051
H15 -0.00001 0.00012 0.00059
H16 0.00104 -0.00012 -0.00203
H17 -0.00234 0.00093 -0.00482
H18 0.00238 -0.00338 -0.01122
H19 -0.00048 0.00076 -0.00106
H20 -0.00080 -0.00017 -0.00154
H21 0.00062 0.00013 0.00022
H22 -0.00041 -0.00006 0.00024
H23 0.00043 -0.00006 0.00015
H24 0.00051 -0.00008 0.00018
H25 -0.00026 0.00039 0.00008
H26 -0.00020 0.00002 0.00106
H27 0.00181 0.00020 0.00040
H28 0.01332 0.00099 -0.01359
H29 0.00209 0.00009 0.00144
H30 0.00022 -0.00026 0.00019
H31 0.00013 0.00022 -0.00106
H32 0.00007 -0.00033 0.00087
H33 0.00004 0.00011 0.00042
H34 0.00046 -0.00061 0.00120
H35 -0.00187 -0.00047 -0.00079
H36 -0.00029 0.00018 0.00099
H37 0.00240 0.00129 -0.06564
H38 -0.00485 0.01131 -0.00961
H39 0.00110 -0.00037 -0.00157
H40 0.00034 0.00015 -0.00050
H41 -0.00229 -0.00016 -0.00157
H42 0.00049 0.00025 0.00017
Sc1 0.00006 0.00588 0.00741
Sc2 0.00359 0.00479 0.00478
Sc3 0.00020 0.00034 -0.00280
Sc4 0.00213 -0.01242 -0.01253
Sc5 -0.00053 0.00005 -0.00188
Sc6 -0.01124 -0.01927 0.18807
Sc7 0.00373 -0.00418 0.00521
Sc8 0.00004 0.00001 -0.00225
Sc9 0.00206 0.01273 -0.01584
Sc10 -0.00036 -0.00021 -0.00169
Sb1 -0.00898 0.01708 -0.02426
Sb2 -0.00179 -0.00026 -0.00048
Sb3 -0.00612 -0.01615 -0.02367
Sb4 0.00204 0.00038 0.00046

Sc7 moved by 0.01499 0.00000 -0.00042; energy -48076.243290
H1 -0.00014 0.00000 -0.00002
H2 0.00043 0.00009 0.00014
H3 0.00033 -0.00007 0.00053
H4 0.00129 0.00209 0.00302
H5 0.00072 0.00020 0.00091
H6 -0.00079 0.00014 -0.00080
H7 -0.00049 0.00012 -0.00047
H8 0.01915 0.00005 0.00547
H9 -0.00104 -0.00221 -0.00264
H10 0.00274 0.00004 -0.00507
H11 0.00013 0.00004 -0.00020
H12 -0.00050 -0.00005 -0.00048
H13 -0.00040 0.00005 -0.00003
H14 0.00059 -0.00015 0.00051
H15 0.00009 0.00006 0.00055
H16 0.00116 0.00080 -0.00075
H17 0.01896 0.01768 -0.00335
H18 0.00055 -0.00007 0.00017
H19 -0.00037 0.00043 -0.00075
H20 0.01884 -0.01805 -0.00312
H21 0.00021 0.00016 0.00011
H22 0.00006 -0.00003 -0.00010
H23 0.00010 -0.00012 -0.00025
H24 0.00019 -0.00002 -0.00022
H25 -0.00022 0.00037 0.00008
H26 -0.00005 -0.00015 -0.00046
H27 0.00163 0.00020 0.00036
H28 0.01196 -0.00388 0.00222
H29 0.00188 -0.00004 0.00146
H30 0.00018 -0.00023 0.00018
H31 0.00017 -0.00008 -0.00053
H32 0.00028 -0.00005 -0.00030
H33 0.00005 0.00018 0.00056
H34 0.00036 -0.00028 0.00094
H35 -0.00155 -0.00034 -0.00075
H36 -0.00022 0.00016 -0.00045
H37 0.00108 -0.00076 -0.00056
H38 0.02977 0.00018 -0.00410
H39 0.01203 0.00339 0.00218
H40 0.00033 0.00026 -0.00029
H41 -0.00201 -0.00017 -0.00164
H42 -0.00007 0.00021 0.00003
Sc1 0.03107 -0.00074 -0.00143
Sc2 -0.01251 -0.00025 0.00054
Sc3 -0.00067 -0.00011 -0.00010
Sc4 0.00041 -0.00004 0.00214
Sc5 0.00081 0.00017 -0.00068
Sc6 0.03126 0.00087 -0.00188
Sc7 -0.17725 -0.00023 0.00680
Sc8 -0.00061 0.00047 -0.00013
Sc9 0.00403 -0.00010 0.00546
Sc10 0.00287 -0.00030 -0.00034
Sb1 -0.00123 -0.00009 -0.00107
Sb2 0.00173 -0.00005 -0.00080
Sb3 0.00098 0.00010 0.00041
Sb4 0.00172 0.00013 -0.00080

Sc7 moved by -0.01499 0.00000 0.00042; energy -48076.243262
H1 0.00010 0.00000 -0.00014
H2 -0.00015 0.00007 -0.00015
H3 0.00020 -0.00007 0.00033
H4 0.00123 0.00209 0.00303
H5 -0.00065 0.00020 -0.00069
H6 -0.00082 0.00015 -0.00080
H7 0.00041 0.00011 -0.00002
H8 -0.01618 0.00002 -0.00475
H9 -0.00096 -0.00220 -0.00265
H10 -0.00280 0.00003 0.00550
H11 -0.00068 -0.00020 0.00077
H12 0.00009 -0.00005 -0.00019
H13 -0.00048 0.00031 0.00033
H14 0.00062 -0.00012 0.00049
H15 0.00023 0.00027 -0.00026
H16 -0.00065 -0.00085 0.00109
H17 -0.01867 -0.01718 0.00299
H18 -0.00012 -0.00006 -0.00041
H19 -0.00061 0.00078 -0.00147
H20 -0.01889 0.01696 0.00305
H21 0.00007 0.00015 -0.00004
H22 -0.00013 -0.00002 0.00010
H23 0.00032 0.00006 0.00000
H24 0.00041 -0.00019 0.00001
H25 -0.00025 0.00036 0.00003
H26 -0.00085 0.00009 0.00050
H27 0.00200 0.00010 0.00044
H28 -0.01213 0.00365 -0.00264
H29 0.00233 0.00022 0.00152
H30 0.00021 -0.00023 0.00022
H31 -0.00026 -0.00010 -0.00089
H32 -0.00031 -0.00006 0.00034
H33 0.00020 -0.00003 -0.00025
H34 0.00054 -0.00064 0.00151
H35 -0.00220 -0.00048 -0.00064
H36 -0.00041 0.00016 0.00034
H37 -0.00072 0.00090 0.00125
H38 -0.03361 0.00016 0.00364
H39 -0.01205 -0.00414 -0.00261
H40 0.00042 0.00007 -0.00072
H41 -0.00265 -0.00016 -0.00154
H42 0.00016 0.00021 0.00005
Sc1 -0.03027 0.00046 0.00198
Sc2 0.01181 -0.00026 -0.00047
Sc3 0.00106 0.00123 0.00037
Sc4 -0.00074 -0.00003 -0.00127
Sc5 -0.00109 0.00018 0.00065
Sc6 -0.03028 -0.00036 0.00150
Sc7 0.17739 -0.00039 -0.00778
Sc8 0.00111 -0.00086 0.00030
Sc9 -0.00424 -0.00011 -0.00471
Sc10 -0.00283 -0.00032 0.00058
Sb1 -0.00162 -0.00002 0.00186
Sb2 -0.00175 0.00018 0.00084
Sb3 0.00091 0.00003 -0.00114
Sb4 -0.00175 -0.00009 0.00082

Sc7 moved by 0.00000 0.01500 -0.00002; energy -48076.243077
H1 -0.00002 -0.00004 -0.00009
H2 0.00013 -0.00015 0.00000
H3 0.00025 0.00019 0.00042
H4 0.00126 0.00209 0.00302
H5 0.00004 0.00020 0.00011
H6 -0.00080 0.00015 -0.00081
H7 -0.00006 -0.00176 -0.00023
H8 0.00022 0.00877 -0.00010
H9 -0.00100 -0.00221 -0.00266
H10 -0.00005 0.00405 0.00022
H11 -0.00036 -0.00008 0.00019
H12 -0.00019 -0.00026 -0.00034
H13 -0.00044 0.00019 0.00009
H14 0.00060 -0.00014 0.00050
H15 0.00020 0.00019 -0.00013
H16 -0.00098 0.00103 0.00096
H17 0.01782 0.03535 -0.00712
H18 0.00024 -0.00073 -0.00011
H19 -0.00052 0.00061 -0.00119
H20 -0.01670 0.03298 0.00634
H21 0.00013 0.00012 0.00003
H22 -0.00004 0.00007 0.00000
H23 0.00014 -0.00006 -0.00048
H24 0.00037 -0.00013 0.00025
H25 -0.00023 0.00036 0.00007
H26 -0.00036 -0.00002 0.00011
H27 0.00196 0.00025 0.00032
H28 -0.00402 0.01404 -0.00425
H29 0.00197 0.00013 0.00165
H30 0.00020 -0.00022 0.00021
H31 -0.00004 0.00008 -0.00072
H32 -0.00003 0.00025 0.00001
H33 0.00008 0.00011 0.00042
H34 0.00047 -0.00045 0.00129
H35 -0.00200 -0.00043 -0.00057
H36 -0.00031 0.00031 -0.00006
H37 0.00143 0.00110 -0.00048
H38 0.00002 0.01038 -0.00065
H39 0.00351 0.01273 0.00333
H40 0.00036 0.00017 -0.00046
H41 -0.00221 -0.00012 -0.00172
H42 0.00004 0.00022 0.00004
Sc1 0.00131 0.00519 -0.00427
Sc2 -0.00033 0.06019 -0.00015
Sc3 0.00024 0.00048 0.00068
Sc4 -0.00017 0.00294 0.00044
Sc5 -0.00014 0.00048 0.00001
Sc6 -0.00047 0.00534 0.00415
Sc7 -0.00110 -0.20394 0.00133
Sc8 0.00020 -0.00030 -0.00043
Sc9 -0.00014 -0.00174 0.00040
Sc10 0.00004 -0.00130 0.00014
Sb1 -0.00143 0.00120 0.00042
Sb2 -0.00082 0.00393 -0.00872
Sb3 0.00091 0.00379 -0.00030
Sb4 0.00083 0.00440 0.00912

Sc7 moved by 0.00000 -0.01500 0.00002; energy -48076.243086
H1 0.00000 0.00004 -0.00008
H2 0.00015 0.00032 -0.00001
H3 0.00027 -0.00033 0.00042
H4 0.00126 0.00209 0.00302
H5 0.00004 0.00019 0.00010
H6 -0.00081 0.00014 -0.00080
H7 -0.00004 0.00199 -0.00023
H8 0.00015 -0.00871 -0.00008
H9 -0.00100 -0.00220 -0.00263
H10 -0.00001 -0.00398 0.00024
H11 -0.00020 -0.00009 0.00038
H12 -0.00019 0.00016 -0.00033
H13 -0.00044 0.00018 0.00022
H14 0.00061 -0.00013 0.00051
H15 0.00012 0.00014 0.00042
H16 0.00150 -0.00105 -0.00063
H17 -0.01641 -0.03307 0.00634
H18 0.00023 0.00060 -0.00011
H19 -0.00046 0.00060 -0.00104
H20 0.01778 -0.03586 -0.00683
H21 0.00013 0.00020 0.00003
H22 -0.00003 -0.00012 0.00001
H23 0.00028 0.00000 0.00023
H24 0.00023 -0.00007 -0.00046
H25 -0.00023 0.00038 0.00004
H26 -0.00054 -0.00003 -0.00007
H27 0.00167 0.00005 0.00047
H28 0.00347 -0.01323 0.00340
H29 0.00225 0.00006 0.00133
H30 0.00019 -0.00024 0.00020
H31 -0.00003 -0.00025 -0.00073
H32 -0.00002 -0.00037 0.00001
H33 0.00016 0.00004 -0.00012
H34 0.00042 -0.00048 0.00117
H35 -0.00175 -0.00040 -0.00081
H36 -0.00031 0.00001 -0.00005
H37 -0.00105 -0.00098 0.00116
H38 -0.00001 -0.01003 -0.00061
H39 -0.00392 -0.01452 -0.00418
H40 0.00039 0.00016 -0.00055
H41 -0.00245 -0.00021 -0.00146
H42 0.00005 0.00020 0.00004
Sc1 -0.00055 -0.00524 0.00458
Sc2 -0.00031 -0.06071 0.00001
Sc3 0.00015 0.00066 -0.00038
Sc4 -0.00016 -0.00301 0.00043
Sc5 -0.00017 -0.00014 -0.00003
Sc6 0.00142 -0.00507 -0.00478
Sc7 -0.00137 0.20332 0.00074
Sc8 0.00031 -0.00011 0.00063
Sc9 -0.00016 0.00152 0.00036
Sc10 0.00003 0.00068 0.00009
Sb1 -0.00143 -0.00130 0.00042
Sb2 0.00085 -0.00425 0.00913
Sb3 0.00081 -0.00367 -0.00019
Sb4 -0.00082 -0.00391 -0.00874

Sc7 moved by -0.00109 -0.00158 0.01488; energy -48076.243807
H1 0.00060 0.00003 -0.00045
H2 0.00006 0.00008 -0.00075
H3 0.00017 -0.00011 -0.00034
H4 0.00125 0.00209 0.00296
H5 -0.00028 0.00019 -0.00003
H6 -0.00081 0.00015 -0.00082
H7 -0.00029 0.00032 0.00156
H8 0.00941 -0.00087 0.01108
H9 -0.00098 -0.00217 -0.00262
H10 0.00642 -0.00046 0.01420
H11 -0.00050 -0.00031 0.00017
H12 0.00026 -0.00003 -0.00084
H13 -0.00049 0.00028 0.00033
H14 0.00062 -0.00012 0.00048
H15 -0.00003 0.00027 -0.00016
H16 0.00011 -0.00097 0.00236
H17 -0.00915 -0.01390 0.00795
H18 0.00044 0.00001 0.00231
H19 -0.00057 0.00072 -0.00132
H20 -0.00573 0.00644 0.00654
H21 -0.00043 0.00015 -0.00037
H22 0.00054 -0.00003 -0.00044
H23 0.00038 0.00016 -0.00047
H24 0.00046 -0.00029 -0.00054
H25 -0.00021 0.00036 -0.00001
H26 -0.00069 0.00020 -0.00011
H27 0.00178 0.00013 0.00037
H28 0.00551 -0.00992 0.01204
H29 0.00220 0.00024 0.00155
H30 0.00016 -0.00020 0.00025
H31 -0.00104 -0.00011 -0.00007
H32 -0.00076 -0.00009 -0.00098
H33 -0.00006 -0.00003 -0.00021
H34 0.00059 -0.00064 0.00155
H35 -0.00179 -0.00036 -0.00062
H36 0.00027 0.00014 -0.00054
H37 -0.00023 0.00080 0.00271
H38 -0.01438 -0.00090 0.00770
H39 0.00481 0.00666 0.01123
H40 0.00039 0.00009 -0.00068
H41 -0.00224 -0.00033 -0.00151
H42 -0.00062 0.00019 -0.00029
Sc1 -0.00183 -0.00232 -0.00407
Sc2 0.00074 -0.00676 -0.01018
Sc3 0.00036 0.00034 0.00258
Sc4 0.00044 -0.00037 -0.00272
Sc5 -0.00085 0.00011 0.00535
Sc6 -0.00161 0.00128 -0.00557
Sc7 0.01654 0.02104 -0.10885
Sc8 0.00039 0.00004 0.00259
Sc9 0.00533 0.00008 -0.00100
Sc10 0.00045 -0.00017 0.00091
Sb1 -0.00146 -0.00007 0.00320
Sb2 -0.00109 -0.00965 0.01809
Sb3 -0.01125 -0.00026 0.01069
Sb4 -0.00128 0.00886 0.01601

Sc7 moved by 0.00109 0.00158 -0.01488; energy -48076.243734
H1 -0.00063 -0.00002 0.00028
H2 0.00022 0.00009 0.00074
H3 0.00036 -0.00003 0.00118
H4 0.00127 0.00209 0.00308
H5 0.00036 0.00020 0.00025
H6 -0.00080 0.00014 -0.00078
H7 0.00022 -0.00010 -0.00200
H8 -0.00872 0.00096 -0.01116
H9 -0.00102 -0.00224 -0.00267
H10 -0.00617 0.00052 -0.01544
H11 -0.00006 0.00014 0.00042
H12 -0.00065 -0.00007 0.00017
H13 -0.00039 0.00009 -0.00003
H14 0.00059 -0.00015 0.00053
H15 0.00036 0.00006 0.00046
H16 0.00038 0.00092 -0.00198
H17 0.00916 0.01383 -0.00799
H18 -0.00003 -0.00015 -0.00249
H19 -0.00041 0.00049 -0.00092
H20 0.00520 -0.00665 -0.00632
H21 0.00070 0.00016 0.00043
H22 -0.00061 -0.00001 0.00044
H23 0.00003 -0.00022 0.00022
H24 0.00013 0.00009 0.00034
H25 -0.00026 0.00037 0.00012
H26 -0.00022 -0.00025 0.00017
H27 0.00186 0.00018 0.00042
H28 -0.00564 0.00979 -0.01237
H29 0.00202 -0.00006 0.00143
H30 0.00023 -0.00026 0.00016
H31 0.00096 -0.00006 -0.00138
H32 0.00071 -0.00003 0.00101
H33 0.00031 0.00018 0.00051
H34 0.00031 -0.00029 0.00091
H35 -0.00196 -0.00047 -0.00076
H36 -0.00088 0.00018 0.00042
H37 0.00058 -0.00066 -0.00199
H38 0.01390 0.00127 -0.00895
H39 -0.00465 -0.00724 -0.01149
H40 0.00036 0.00024 -0.00033
H41 -0.00243 -0.00001 -0.00168
H42 0.00071 0.00023 0.00037
Sc1 0.00258 0.00261 0.00435
Sc2 -0.00148 0.00622 0.01006
Sc3 0.00003 0.00080 -0.00230
Sc4 -0.00074 0.00029 0.00354
Sc5 0.00054 0.00023 -0.00531
Sc6 0.00257 -0.00134 0.00493
Sc7 -0.01743 -0.02208 0.10880
Sc8 0.00013 -0.00045 -0.00240
Sc9 -0.00547 -0.00028 0.00170
Sc10 -0.00040 -0.00045 -0.00063
Sb1 -0.00140 -0.00003 -0.00231
Sb2 0.00105 0.00892 -0.01682
Sb3 0.01339 0.00038 -0.01169
Sb4 0.00124 -0.00810 -0.01505

Sc8 moved by 0.01499 0.00000 -0.00042; energy -48076.243207
H1 0.00038 0.00099 -0.00024
H2 0.01009 0.00081 0.00014
H3 0.01032 -0.00084 0.00075
H4 0.00130 0.00211 0.00304
H5 0.01059 -0.00401 0.00061
H6 -0.00105 0.00014 -0.00068
H7 -0.00012 0.00022 -0.00055
H8 0.00011 0.00016 0.00029
H9 -0.00100 -0.00225 -0.00260
H10 0.00000 0.00000 0.00027
H11 0.00161 -0.00008 0.00033
H12 0.01172 -0.00467 -0.00212
H13 -0.00042 0.00022 0.00015
H14 0.00077 -0.00015 0.00034
H15 0.03481 0.00017 -0.00863
H16 0.00014 -0.00001 0.00026
H17 -0.00009 -0.00014 0.00001
H18 0.00006 -0.00019 0.00016
H19 -0.00047 0.00059 -0.00109
H20 -0.00011 -0.00016 0.00014
H21 0.00021 -0.00080 0.00009
H22 0.00031 -0.00096 -0.00014
H23 0.04139 -0.00007 0.00726
H24 -0.00011 -0.00008 -0.00047
H25 -0.00001 0.00013 0.00004
H26 -0.00074 -0.00005 -0.00271
H27 0.00182 0.00014 0.00041
H28 0.00001 -0.00030 -0.00038
H29 0.00211 0.00009 0.00150
H30 -0.00004 -0.00003 0.00024
H31 0.00000 -0.00005 -0.00067
H32 0.01035 0.00393 0.00040
H33 -0.00029 0.00009 0.00066
H34 0.00043 -0.00044 0.00121
H35 -0.00187 -0.00040 -0.00070
H36 0.01176 0.00506 -0.00191
H37 -0.00033 0.00006 0.00021
H38 -0.00023 0.00007 -0.00082
H39 0.00020 -0.00019 -0.00029
H40 0.00034 0.00012 -0.00050
H41 -0.00234 -0.00017 -0.00160
H42 0.00018 0.00118 0.00008
Sc1 0.00075 0.00001 0.00008
Sc2 -0.00121 -0.00021 0.00001
Sc3 -0.00457 0.00042 0.00117
Sc4 -0.00406 -0.00029 0.00118
Sc5 0.02950 -0.00018 -0.00094
Sc6 0.00125 0.00010 -0.00008
Sc7 -0.00119 -0.00036 0.00008
Sc8 -0.18742 0.00014 0.00672
Sc9 -0.00409 0.00012 0.00113
Sc10 0.02964 -0.00010 -0.00072
Sb1 -0.00141 -0.00001 0.00043
Sb2 -0.00118 0.00003 0.00005
Sb3 0.00090 0.00002 -0.00025
Sb4 0.00135 0.00005 -0.00117

Sc8 moved by -0.01499 0.00000 0.00042; energy -48076.243189
H1 -0.00038 -0.00098 0.00007
H2 -0.00984 -0.00066 -0.00012
H3 -0.00982 0.00072 0.00012
H4 0.00121 0.00207 0.00300
H5 -0.01079 0.00481 -0.00059
H6 -0.00056 0.00015 -0.00093
H7 0.00005 0.00000 0.00004
H8 0.00044 -0.00009 -0.00036
H9 -0.00100 -0.00216 -0.00268
H10 -0.00010 0.00007 0.00020
H11 -0.00218 -0.00008 0.00019
H12 -0.01185 0.00417 0.00125
H13 -0.00046 0.00015 0.00015
H14 0.00045 -0.00013 0.00066
H15 -0.03799 0.00016 0.00929
H16 0.00037 -0.00001 0.00000
H17 -0.00002 -0.00014 -0.00026
H18 0.00037 0.00005 -0.00045
H19 -0.00051 0.00062 -0.00114
H20 -0.00034 -0.00016 -0.00012
H21 0.00003 0.00111 -0.00003
H22 -0.00034 0.00091 0.00013
H23 -0.03729 0.00002 -0.00733
H24 0.00074 -0.00012 0.00027
H25 -0.00046 0.00060 0.00008
H26 -0.00023 0.00000 0.00332
H27 0.00181 0.00016 0.00038
H28 0.00014 -0.00030 0.00002
H29 0.00210 0.00009 0.00149
H30 0.00043 -0.00043 0.00016
H31 -0.00007 -0.00012 -0.00075
H32 -0.01066 -0.00444 -0.00058
H33 0.00051 0.00006 -0.00035
H34 0.00047 -0.00048 0.00124
H35 -0.00188 -0.00042 -0.00068
H36 -0.01211 -0.00434 0.00160
H37 0.00070 0.00006 0.00037
H38 -0.00006 0.00029 -0.00026
H39 0.00008 -0.00020 -0.00009
H40 0.00041 0.00021 -0.00051
H41 -0.00233 -0.00016 -0.00158
H42 -0.00013 -0.00076 -0.00001
Sc1 0.00006 0.00006 0.00031
Sc2 0.00049 -0.00028 0.00002
Sc3 0.00496 0.00071 -0.00073
Sc4 0.00380 0.00020 -0.00001
Sc5 -0.02978 0.00032 0.00107
Sc6 -0.00029 0.00005 -0.00049
Sc7 0.00052 -0.00028 0.00009
Sc8 0.18782 -0.00054 -0.00767
Sc9 0.00381 -0.00031 -0.00003
Sc10 -0.02961 -0.00033 0.00110
Sb1 -0.00141 -0.00009 0.00040
Sb2 0.00121 0.00004 -0.00011
Sb3 0.00091 0.00010 -0.00030
Sb4 -0.00137 0.00005 0.00136

Sc8 moved by 0.00000 0.01500 -0.00002; energy -48076.243207
H1 -0.00266 -0.00001 0.00115
H2 0.00049 0.03113 0.01231
H3 -0.00017 0.03029 -0.01183
H4 0.00159 0.00258 0.00365
H5 -0.00143 0.00673 0.00193
H6 -0.00081 -0.00011 -0.00072
H7 -0.00043 0.00009 -0.00137
H8 -0.00044 -0.00005 -0.00032
H9 -0.00124 -0.00287 -0.00304
H10 0.00060 0.00004 0.00024
H11 -0.00030 -0.00096 0.00023
H12 -0.00229 0.00673 -0.00218
H13 -0.00039 0.00020 0.00006
H14 0.00058 -0.00002 0.00044
H15 0.00044 0.01089 -0.00002
H16 0.00024 0.00001 0.00010
H17 -0.00006 -0.00008 -0.00014
H18 0.00096 -0.00014 0.00008
H19 -0.00049 0.00058 -0.00110
H20 -0.00022 -0.00019 0.00001
H21 0.00267 0.00036 0.00127
H22 0.00270 0.00005 -0.00138
H23 -0.00002 0.01021 -0.00021
H24 0.00032 -0.00037 -0.00014
H25 -0.00048 0.00065 0.00075
H26 -0.00046 0.01349 0.00015
H27 0.00182 0.00014 0.00042
H28 0.00008 -0.00074 -0.00019
H29 0.00211 0.00008 0.00148
H30 0.00038 -0.00036 -0.00044
H31 -0.00062 -0.00009 -0.00073
H32 0.00073 0.00533 -0.00257
H33 0.00008 -0.00024 0.00012
H34 0.00039 -0.00047 0.00121
H35 -0.00187 -0.00040 -0.00071
H36 0.00247 0.00839 0.00095
H37 0.00017 0.00085 0.00029
H38 0.00025 0.00013 0.00052
H39 0.00014 0.00024 -0.00021
H40 0.00025 0.00021 -0.00029
H41 -0.00234 -0.00016 -0.00158
H42 -0.00271 0.00028 -0.00121
Sc1 0.00042 -0.00254 0.00028
Sc2 -0.00106 -0.00039 -0.00015
Sc3 0.00024 0.05351 0.00001
Sc4 -0.00163 0.00313 -0.01874
Sc5 -0.00055 0.00434 -0.00250
Sc6 0.00050 0.00255 -0.00018
Sc7 0.00032 -0.00036 0.00039
Sc8 0.00065 -0.18859 0.00178
Sc9 0.00129 0.00303 0.01959
Sc10 0.00032 0.00383 0.00282
Sb1 -0.00115 -0.00006 0.00073
Sb2 0.00004 -0.00337 -0.00005
Sb3 0.00059 0.00007 -0.00064
Sb4 0.00001 0.00241 -0.00012

Sc8 moved by 0.00000 -0.01500 0.00002; energy -48076.243197
H1 0.00269 0.00002 -0.00134
H2 -0.00019 -0.02879 -0.01121
H3 0.00074 -0.03269 0.01384
H4 0.00092 0.00161 0.00238
H5 0.00097 -0.00529 -0.00227
H6 -0.00080 0.00040 -0.00088
H7 0.00035 0.00017 0.00083
H8 0.00101 0.00011 0.00025
H9 -0.00076 -0.00154 -0.00224
H10 -0.00069 0.00003 0.00023
H11 -0.00028 0.00079 0.00025
H12 0.00243 -0.00798 0.00092
H13 -0.00049 0.00016 0.00024
H14 0.00063 -0.00025 0.00056
H15 0.00023 -0.01056 0.00013
H16 0.00025 -0.00003 0.00015
H17 -0.00006 -0.00020 -0.00013
H18 -0.00052 0.00002 -0.00039
H19 -0.00049 0.00063 -0.00113
H20 -0.00022 -0.00013 0.00002
H21 -0.00247 -0.00004 -0.00123
H22 -0.00270 -0.00010 0.00136
H23 0.00005 -0.01026 -0.00020
H24 0.00033 0.00015 -0.00010
H25 0.00001 0.00009 -0.00064
H26 -0.00042 -0.01355 0.00030
H27 0.00181 0.00016 0.00037
H28 0.00008 0.00014 -0.00018
H29 0.00210 0.00010 0.00151
H30 0.00002 -0.00011 0.00084
H31 0.00057 -0.00009 -0.00070
H32 -0.00129 -0.00649 0.00204
H33 0.00013 0.00039 0.00016
H34 0.00050 -0.00045 0.00124
H35 -0.00187 -0.00042 -0.00067
H36 -0.00254 -0.00691 -0.00165
H37 0.00018 -0.00073 0.00032
H38 -0.00054 0.00019 -0.00164
H39 0.00014 -0.00063 -0.00018
H40 0.00050 0.00012 -0.00072
H41 -0.00233 -0.00017 -0.00160
H42 0.00273 0.00014 0.00126
Sc1 0.00040 0.00262 0.00014
Sc2 0.00031 -0.00020 0.00023
Sc3 0.00020 -0.05238 0.00053
Sc4 0.00131 -0.00320 0.01960
Sc5 0.00023 -0.00392 0.00256
Sc6 0.00050 -0.00241 -0.00028
Sc7 -0.00103 -0.00018 -0.00017
Sc8 -0.00021 0.18826 -0.00140
Sc9 -0.00164 -0.00324 -0.01880
Sc10 -0.00030 -0.00453 -0.00251
Sb1 -0.00169 -0.00005 0.00009
Sb2 0.00003 0.00344 0.00005
Sb3 0.00121 0.00005 0.00008
Sb4 0.00000 -0.00230 0.00000

Sc8 moved by -0.00109 -0.00158 0.01488; energy -48076.243099
H1 0.00138 -0.00045 -0.00047
H2 -0.00037 0.01603 0.02290
H3 0.00004 -0.02400 0.02640
H4 0.00134 0.00240 0.00314
H5 0.00016 -0.00224 0.00878
H6 -0.00072 0.00023 -0.00046
H7 -0.00016 -0.00005 -0.00050
H8 0.00040 -0.00002 -0.00139
H9 -0.00108 -0.00234 -0.00255
H10 0.00066 -0.00004 -0.00023
H11 -0.00042 0.00000 0.00309
H12 -0.00241 0.00126 0.01050
H13 -0.00044 0.00007 0.00047
H14 0.00054 -0.00017 0.00038
H15 -0.01088 -0.00102 0.00952
H16 0.00159 -0.00003 -0.00277
H17 -0.00017 -0.00014 -0.00057
H18 0.00017 -0.00001 -0.00156
H19 -0.00058 0.00062 -0.00164
H20 -0.00039 -0.00016 -0.00044
H21 -0.00132 -0.00030 -0.00019
H22 0.00085 0.00048 -0.00005
H23 0.00382 -0.00111 0.00699
H24 0.00055 -0.00006 0.00226
H25 -0.00034 0.00151 -0.00001
H26 -0.00147 -0.00143 0.07692
H27 0.00200 0.00020 0.00035
H28 -0.00013 -0.00025 -0.00099
H29 0.00228 0.00008 0.00141
H30 0.00041 -0.00145 0.00004
H31 0.00080 -0.00001 -0.00120
H32 -0.00013 0.00117 0.00919
H33 0.00035 0.00012 0.00248
H34 0.00062 -0.00049 0.00164
H35 -0.00202 -0.00047 -0.00062
H36 -0.00306 -0.00281 0.01040
H37 0.00009 -0.00003 -0.00099
H38 -0.00035 0.00034 -0.00104
H39 0.00011 -0.00024 -0.00080
H40 0.00033 0.00031 -0.00078
H41 -0.00246 -0.00015 -0.00150
H42 -0.00093 0.00058 0.00002
Sc1 0.00030 0.00035 0.00300
Sc2 -0.00037 0.00027 0.00246
Sc3 0.00114 -0.00494 -0.01359
Sc4 0.00220 -0.01285 0.02260
Sc5 -0.00324 -0.00604 -0.00459
Sc6 0.00088 -0.00021 0.00204
Sc7 -0.00050 -0.00081 0.00248
Sc8 0.01524 0.02087 -0.20090
Sc9 0.00189 0.01219 0.01854
Sc10 -0.00325 0.00503 -0.00497
Sb1 -0.00199 0.00001 -0.00010
Sb2 -0.00078 0.00039 -0.00172
Sb3 0.00038 0.00000 -0.00078
Sb4 -0.00053 -0.00020 -0.00041

Sc8 moved by 0.00109 0.00158 -0.01488; energy -48076.243015
H1 -0.00136 0.00046 0.00028
H2 0.00066 -0.01519 -0.02281
H3 0.00054 0.02250 -0.02507
H4 0.00117 0.00179 0.00289
H5 -0.00023 0.00297 -0.00885
H6 -0.00089 0.00007 -0.00114
H7 0.00008 0.00028 -0.00003
H8 0.00015 0.00008 0.00132
H9 -0.00092 -0.00207 -0.00273
H10 -0.00077 0.00011 0.00070
H11 -0.00014 -0.00014 -0.00253
H12 0.00209 -0.00156 -0.01139
H13 -0.00044 0.00029 -0.00016
H14 0.00068 -0.00010 0.00062
H15 0.01123 0.00137 -0.00945
H16 -0.00110 0.00001 0.00305
H17 0.00005 -0.00014 0.00032
H18 0.00026 -0.00012 0.00125
H19 -0.00040 0.00059 -0.00061
H20 -0.00007 -0.00016 0.00046
H21 0.00153 0.00062 0.00025
H22 -0.00089 -0.00052 0.00005
H23 -0.00370 0.00108 -0.00740
H24 0.00004 -0.00016 -0.00247
H25 -0.00013 -0.00073 0.00013
H26 0.00044 0.00134 -0.08291
H27 0.00164 0.00011 0.00044
H28 0.00029 -0.00035 0.00064
H29 0.00194 0.00011 0.00157
H30 0.00001 0.00094 0.00031
H31 -0.00088 -0.00016 -0.00023
H32 0.00007 -0.00139 -0.00930
H33 -0.00011 0.00002 -0.00218
H34 0.00028 -0.00044 0.00082
H35 -0.00172 -0.00035 -0.00076
H36 0.00269 0.00365 -0.01092
H37 0.00028 0.00015 0.00149
H38 0.00006 0.00000 -0.00006
H39 0.00018 -0.00015 0.00043
H40 0.00042 0.00002 -0.00023
H41 -0.00221 -0.00018 -0.00168
H42 0.00099 -0.00016 0.00006
Sc1 0.00052 -0.00027 -0.00262
Sc2 -0.00037 -0.00080 -0.00242
Sc3 -0.00077 0.00608 0.01377
Sc4 -0.00249 0.01294 -0.02210
Sc5 0.00295 0.00653 0.00463
Sc6 0.00009 0.00036 -0.00258
Sc7 -0.00019 0.00021 -0.00231
Sc8 -0.01456 -0.02128 0.20898
Sc9 -0.00218 -0.01251 -0.01799
Sc10 0.00330 -0.00577 0.00525
Sb1 -0.00084 -0.00011 0.00094
Sb2 0.00083 -0.00031 0.00173
Sb3 0.00143 0.00011 0.00022
Sb4 0.00053 0.00031 0.00050

Sc9 moved by 0.01499 0.00000 -0.00042; energy -48076.244127
H1 0.00005 0.00000 -0.00015
H2 -0.00025 0.00008 -0.00016
H3 0.00208 -0.00007 -0.00004
H4 0.00126 0.00208 0.00301
H5 0.00032 0.00020 -0.00098
H6 -0.00080 0.00014 -0.00079
H7 0.00019 0.00011 0.00024
H8 0.00827 0.00004 0.00305
H9 -0.00100 -0.00218 -0.00266
H10 0.00008 0.00003 0.00052
H11 0.00382 -0.01138 0.00490
H12 0.00156 -0.00006 -0.00288
H13 -0.00043 0.00019 0.00015
H14 0.00060 -0.00014 0.00050
H15 0.00042 0.00024 0.00013
H16 0.00498 -0.01391 -0.00728
H17 0.00035 -0.00026 -0.00014
H18 0.00037 -0.00006 0.00096
H19 -0.00049 0.00061 -0.00113
H20 0.00018 -0.00004 0.00000
H21 0.00007 0.00015 0.00010
H22 -0.00027 -0.00002 0.00002
H23 -0.00031 -0.00072 0.00006
H24 -0.00023 0.00060 0.00009
H25 -0.00022 0.00036 0.00004
H26 0.00367 0.01142 0.00468
H27 0.00182 0.00015 0.00039
H28 -0.00016 -0.00088 0.00003
H29 0.00211 0.00010 0.00149
H30 0.00019 -0.00023 0.00021
H31 -0.00017 -0.00009 -0.00073
H32 0.01062 -0.00008 -0.00902
H33 0.00039 0.00000 0.00013
H34 0.00045 -0.00047 0.00124
H35 -0.00187 -0.00042 -0.00069
H36 -0.00026 0.00016 0.00006
H37 0.00491 0.01385 -0.00711
H38 -0.00115 0.00018 0.00320
H39 -0.00009 0.00038 0.00002
H40 0.00037 0.00016 -0.00051
H41 -0.00233 -0.00016 -0.00159
H42 0.00006 0.00021 0.00024
Sc1 -0.00279 -0.00029 -0.00267
Sc2 0.00017 -0.00026 0.00070
Sc3 -0.00370 -0.00033 0.00151
Sc4 -0.00117 -0.00002 0.00122
Sc5 0.00710 0.00019 -0.00495
Sc6 -0.00269 0.00035 -0.00317
Sc7 0.00384 -0.00029 0.00576
Sc8 -0.00368 0.00071 0.00141
Sc9 -0.06306 -0.00012 0.00994
Sc10 0.00159 -0.00033 -0.00087
Sb1 -0.00116 -0.00004 0.00079
Sb2 0.01245 0.01181 0.00068
Sb3 0.00149 0.00006 -0.00047
Sb4 0.01250 -0.01177 0.00070

Sc9 moved by -0.01499 0.00000 0.00042; energy -48076.244110
H1 -0.00007 0.00000 -0.00002
H2 0.00051 0.00009 0.00016
H3 -0.00153 -0.00007 0.00088
H4 0.00126 0.00210 0.00303
H5 -0.00028 0.00020 0.00118
H6 -0.00081 0.00015 -0.00081
H7 -0.00025 0.00012 -0.00078
H8 -0.00778 0.00002 -0.00327
H9 -0.00100 -0.00222 -0.00263
H10 -0.00021 0.00003 -0.00004
H11 -0.00469 0.01144 -0.00443
H12 -0.00172 -0.00004 0.00236
H13 -0.00045 0.00018 0.00015
H14 0.00062 -0.00013 0.00051
H15 -0.00013 0.00012 0.00015
H16 -0.00481 0.01392 0.00758
H17 -0.00048 -0.00001 -0.00010
H18 0.00002 -0.00007 -0.00123
H19 -0.00049 0.00060 -0.00110
H20 -0.00065 -0.00029 0.00004
H21 0.00019 0.00016 -0.00005
H22 0.00021 -0.00002 -0.00002
H23 0.00075 0.00068 -0.00032
H24 0.00085 -0.00082 -0.00031
H25 -0.00025 0.00037 0.00008
H26 -0.00489 -0.01170 -0.00474
H27 0.00182 0.00016 0.00040
H28 0.00031 0.00028 -0.00038
H29 0.00210 0.00009 0.00150
H30 0.00020 -0.00023 0.00019
H31 0.00007 -0.00009 -0.00069
H32 -0.01073 -0.00004 0.00948
H33 -0.00017 0.00012 0.00016
H34 0.00044 -0.00046 0.00122
H35 -0.00187 -0.00041 -0.00069
H36 -0.00035 0.00016 -0.00012
H37 -0.00488 -0.01377 0.00775
H38 0.00088 0.00017 -0.00416
H39 0.00038 -0.00077 -0.00038
H40 0.00038 0.00017 -0.00050
H41 -0.00234 -0.00017 -0.00160
H42 0.00002 0.00021 -0.00017
Sc1 0.00357 0.00038 0.00308
Sc2 -0.00093 -0.00026 -0.00076
Sc3 0.00408 0.00150 -0.00129
Sc4 0.00104 -0.00006 -0.00027
Sc5 -0.00740 0.00016 0.00530
Sc6 0.00365 -0.00022 0.00264
Sc7 -0.00447 -0.00033 -0.00581
Sc8 0.00418 -0.00114 -0.00129
Sc9 0.06661 -0.00010 -0.00951
Sc10 -0.00164 -0.00030 0.00116
Sb1 -0.00167 -0.00007 0.00005
Sb2 -0.01373 -0.01257 -0.00061
Sb3 0.00034 0.00006 -0.00009
Sb4 -0.01380 0.01270 -0.00067

Sc9 moved by 0.00000 0.01500 -0.00002; energy -48076.242833
H1 -0.00002 -0.00007 -0.00008
H2 0.00011 -0.00182 0.00002
H3 0.00025 0.00147 0.00042
H4 0.00125 0.00210 0.00299
H5 0.00003 -0.00027 0.00014
H6 -0.00080 0.00015 -0.00079
H7 -0.00004 -0.00143 -0.00027
H8 0.00033 0.00863 0.00008
H9 -0.00098 -0.00221 -0.00264
H10 -0.00006 0.00019 0.00023
H11 -0.00817 0.03525 -0.01843
H12 -0.00023 0.00558 -0.00044
H13 -0.00044 0.00018 0.00015
H14 0.00061 -0.00014 0.00051
H15 0.00079 0.00078 0.00064
H16 -0.00649 0.02589 0.01268
H17 0.00057 0.00045 -0.00070
H18 0.00021 -0.00139 -0.00017
H19 -0.00049 0.00060 -0.00112
H20 -0.00085 0.00044 0.00058
H21 0.00014 0.00025 0.00004
H22 -0.00003 0.00004 -0.00001
H23 -0.00024 0.00002 0.00004
H24 0.00075 -0.00006 -0.00028
H25 -0.00023 0.00037 0.00005
H26 0.00808 0.03835 0.02041
H27 0.00182 0.00015 0.00039
H28 -0.00054 -0.00045 0.00016
H29 0.00211 0.00009 0.00150
H30 0.00020 -0.00025 0.00021
H31 -0.00004 -0.00034 -0.00072
H32 -0.00001 0.00995 -0.00004
H33 -0.00053 0.00067 -0.00035
H34 0.00045 -0.00046 0.00122
H35 -0.00188 -0.00041 -0.00070
H36 -0.00030 -0.00275 -0.00003
H37 0.00738 0.02795 -0.01338
H38 -0.00013 0.00249 -0.00054
H39 0.00075 -0.00034 -0.00052
H40 0.00038 0.00017 -0.00050
H41 -0.00233 -0.00017 -0.00158
H42 0.00004 0.00016 0.00004
Sc1 0.00229 0.00244 0.01310
Sc2 -0.00034 0.00270 0.00002
Sc3 -0.00044 0.00353 -0.01260
Sc4 -0.00005 0.06936 0.00044
Sc5 -0.00007 0.00045 0.00001
Sc6 -0.00132 0.00249 -0.01326
Sc7 -0.00035 -0.00194 0.00008
Sc8 0.00083 0.00300 0.01293
Sc9 -0.00105 -0.23675 -0.00004
Sc10 0.00004 0.00250 0.00013
Sb1 -0.00142 -0.00089 0.00042
Sb2 0.00850 0.00101 0.00052
Sb3 0.00090 0.00074 -0.00027
Sb4 -0.00889 0.00150 -0.00050

Sc9 moved by 0.00000 -0.01500 0.00002; energy -48076.242836
H1 -0.00001 0.00008 -0.00008
H2 0.00016 0.00198 -0.00001
H3 0.00028 -0.00161 0.00041
H4 0.00126 0.00208 0.00305
H5 0.00003 0.00066 0.00013
H6 -0.00082 0.00015 -0.00081
H7 -0.00003 0.00166 -0.00027
H8 0.00033 -0.00856 0.00013
H9 -0.00102 -0.00220 -0.00265
H10 -0.00006 -0.00012 0.00024
H11 0.00816 -0.03822 0.02069
H12 -0.00022 -0.00568 -0.00040
H13 -0.00044 0.00018 0.00015
H14 0.00061 -0.00013 0.00050
H15 -0.00049 -0.00043 -0.00034
H16 0.00753 -0.02818 -0.01364
H17 -0.00068 -0.00073 0.00044
H18 0.00021 0.00126 -0.00016
H19 -0.00049 0.00061 -0.00111
H20 0.00040 -0.00075 -0.00056
H21 0.00012 0.00006 0.00002
H22 -0.00003 -0.00009 0.00001
H23 0.00066 -0.00007 -0.00030
H24 -0.00014 -0.00015 0.00006
H25 -0.00024 0.00036 0.00006
H26 -0.00843 -0.03559 -0.01869
H27 0.00182 0.00015 0.00040
H28 0.00069 -0.00015 -0.00052
H29 0.00210 0.00009 0.00149
H30 0.00019 -0.00021 0.00019
H31 -0.00005 0.00016 -0.00070
H32 0.00000 -0.01007 -0.00002
H33 0.00075 -0.00054 0.00065
H34 0.00045 -0.00047 0.00123
H35 -0.00187 -0.00041 -0.00068
H36 -0.00030 0.00307 -0.00004
H37 -0.00649 -0.02557 0.01276
H38 -0.00012 -0.00214 -0.00053
H39 -0.00046 -0.00005 0.00017
H40 0.00037 0.00016 -0.00051
H41 -0.00234 -0.00017 -0.00160
H42 0.00004 0.00026 0.00004
Sc1 -0.00144 -0.00249 -0.01282
Sc2 -0.00035 -0.00322 0.00000
Sc3 0.00082 -0.00255 0.01297
Sc4 -0.00004 -0.06943 0.00057
Sc5 -0.00015 -0.00011 0.00004
Sc6 0.00236 -0.00222 0.01261
Sc7 -0.00034 0.00132 0.00006
Sc8 -0.00032 -0.00325 -0.01266
Sc9 -0.00114 0.23654 -0.00008
Sc10 0.00000 -0.00312 0.00012
Sb1 -0.00139 0.00079 0.00041
Sb2 -0.00884 -0.00138 -0.00046
Sb3 0.00091 -0.00062 -0.00027
Sb4 0.00852 -0.00096 0.00053

Sc9 moved by -0.00109 -0.00158 0.01488; energy -48076.243356
H1 0.00051 0.00003 -0.00036
H2 0.00033 0.00025 -0.00145
H3 -0.00022 -0.00028 -0.00116
H4 0.00123 0.00204 0.00294
H5 0.00144 0.00024 0.00257
H6 -0.00081 0.00016 -0.00081
H7 0.00122 0.00029 0.00145
H8 0.00329 -0.00083 0.01226
H9 -0.00100 -0.00211 -0.00272
H10 0.00102 0.00002 0.00033
H11 0.00406 -0.02195 0.02183
H12 -0.00632 -0.00067 -0.00496
H13 -0.00046 0.00022 0.00028
H14 0.00062 -0.00013 0.00052
H15 0.00150 -0.00157 0.00092
H16 -0.00272 0.01169 0.01747
H17 -0.00139 0.00088 0.00086
H18 -0.00149 0.00009 0.00152
H19 -0.00056 0.00068 -0.00136
H20 -0.00143 -0.00129 0.00088
H21 -0.00057 0.00013 -0.00027
H22 0.00005 -0.00003 0.00002
H23 -0.00126 -0.00166 0.00016
H24 -0.00127 0.00150 0.00021
H25 -0.00020 0.00036 -0.00006
H26 0.00211 0.01369 0.01708
H27 0.00193 0.00016 0.00039
H28 0.00095 0.00089 -0.00068
H29 0.00221 0.00009 0.00146
H30 0.00016 -0.00022 0.00026
H31 0.00038 -0.00006 -0.00087
H32 -0.00710 -0.00107 0.02081
H33 0.00160 0.00168 0.00104
H34 0.00050 -0.00055 0.00142
H35 -0.00199 -0.00044 -0.00065
H36 -0.00190 0.00048 0.00179
H37 -0.00415 -0.01686 0.02023
H38 0.00481 -0.00007 -0.00638
H39 0.00089 -0.00135 -0.00061
H40 0.00038 0.00013 -0.00063
H41 -0.00245 -0.00016 -0.00153
H42 -0.00002 0.00022 0.00010
Sc1 -0.00434 0.01481 0.01318
Sc2 0.00120 -0.00059 -0.00307
Sc3 0.00179 -0.01881 0.02209
Sc4 0.00034 -0.00750 -0.01300
Sc5 -0.00137 0.00011 -0.00242
Sc6 -0.00384 -0.01504 0.01549
Sc7 0.00442 -0.00012 -0.00137
Sc8 0.00161 0.01857 0.01918
Sc9 0.01019 0.02467 -0.16488
Sc10 -0.00050 -0.00060 -0.00386
Sb1 -0.00237 0.00001 0.00019
Sb2 -0.00171 0.00002 0.00823
Sb3 0.00059 -0.00003 -0.00215
Sb4 0.00014 -0.00018 0.00831

Sc9 moved by 0.00109 0.00158 -0.01488; energy -48076.243358
H1 -0.00057 -0.00003 0.00021
H2 -0.00005 -0.00009 0.00144
H3 0.00077 0.00014 0.00211
H4 0.00128 0.00214 0.00310
H5 -0.00138 0.00014 -0.00232
H6 -0.00081 0.00013 -0.00080
H7 -0.00128 -0.00006 -0.00198
H8 -0.00329 0.00092 -0.01442
H9 -0.00100 -0.00229 -0.00257
H10 -0.00116 0.00005 0.00015
H11 -0.00441 0.02078 -0.02079
H12 0.00596 0.00055 0.00474
H13 -0.00042 0.00015 0.00003
H14 0.00060 -0.00014 0.00049
H15 -0.00120 0.00192 -0.00061
H16 0.00319 -0.01199 -0.01712
H17 0.00128 -0.00114 -0.00113
H18 0.00192 -0.00020 -0.00179
H19 -0.00042 0.00054 -0.00088
H20 0.00098 0.00097 -0.00088
H21 0.00086 0.00018 0.00035
H22 -0.00011 -0.00002 -0.00002
H23 0.00168 0.00160 -0.00041
H24 0.00187 -0.00171 -0.00042
H25 -0.00027 0.00037 0.00017
H26 -0.00295 -0.01358 -0.01707
H27 0.00170 0.00014 0.00040
H28 -0.00081 -0.00150 0.00035
H29 0.00200 0.00009 0.00152
H30 0.00023 -0.00025 0.00014
H31 -0.00049 -0.00011 -0.00054
H32 0.00617 0.00093 -0.01823
H33 -0.00138 -0.00156 -0.00071
H34 0.00039 -0.00038 0.00104
H35 -0.00176 -0.00038 -0.00073
H36 0.00127 -0.00017 -0.00189
H37 0.00465 0.01795 -0.01998
H38 -0.00532 0.00043 0.00555
H39 -0.00061 0.00098 0.00027
H40 0.00038 0.00019 -0.00038
H41 -0.00222 -0.00018 -0.00165
H42 0.00010 0.00020 -0.00002
Sc1 0.00512 -0.01502 -0.01327
Sc2 -0.00192 0.00007 0.00308
Sc3 -0.00142 0.01958 -0.02131
Sc4 -0.00061 0.00746 0.01392
Sc5 0.00117 0.00022 0.00248
Sc6 0.00481 0.01554 -0.01659
Sc7 -0.00500 -0.00049 0.00144
Sc8 -0.00113 -0.01870 -0.01859
Sc9 -0.00922 -0.02471 0.16426
Sc10 0.00057 -0.00002 0.00408
Sb1 -0.00045 -0.00012 0.00066
Sb2 0.00167 0.00012 -0.00807
Sb3 0.00124 0.00015 0.00157
Sb4 -0.00020 0.00019 -0.00816

Sc10 moved by 0.01499 0.00000 -0.00042; energy -48076.243285
H1 0.00085 -0.00001 0.00067
H2 -0.00796 0.00008 0.00002
H3 -0.00065 -0.00007 0.00071
H4 0.00132 0.00209 0.00296
H5 0.02767 0.00017 -0.00572
H6 -0.00081 0.00014 -0.00093
H7 0.00009 0.00012 -0.00034
H8 0.00072 0.00003 -0.00086
H9 -0.00102 -0.00225 -0.00257
H10 -0.00020 0.00003 0.00041
H11 0.00057 0.00008 0.00005
H12 0.00034 -0.00005 -0.00148
H13 -0.00040 0.00018 0.00014
H14 0.00067 -0.00009 0.00052
H15 0.01472 -0.00688 0.00333
H16 0.00040 -0.00006 -0.00039
H17 -0.00035 -0.00015 -0.00057
H18 0.00029 -0.00006 -0.00066
H19 -0.00049 0.00061 -0.00111
H20 -0.00052 -0.00015 -0.00043
H21 0.00052 0.00011 -0.00092
H22 0.00330 0.00006 0.00736
H23 0.01502 0.00817 -0.00451
H24 0.01509 -0.00826 -0.00451
H25 -0.00028 0.00040 0.00004
H26 0.00040 -0.00018 -0.00023
H27 0.00181 0.00015 0.00040
H28 0.00025 -0.00037 0.00012
H29 0.00210 0.00010 0.00150
H30 0.00029 -0.00025 0.00019
H31 -0.00011 -0.00009 -0.00072
H32 0.00046 -0.00007 0.00084
H33 0.01473 0.00727 0.00339
H34 0.00045 -0.00046 0.00122
H35 -0.00187 -0.00041 -0.00069
H36 0.02609 0.00017 0.00290
H37 0.00033 0.00011 -0.00022
H38 0.00020 0.00017 0.00001
H39 0.00031 -0.00013 0.00011
H40 0.00036 0.00016 -0.00043
H41 -0.00234 -0.00017 -0.00159
H42 0.00306 0.00013 -0.00714
Sc1 -0.00102 -0.00005 0.00041
Sc2 0.00057 -0.00026 -0.00073
Sc3 0.02981 0.00053 -0.00094
Sc4 0.00733 -0.00006 -0.00016
Sc5 -0.01510 0.00024 0.00061
Sc6 -0.00092 0.00016 -0.00006
Sc7 0.00255 -0.00030 0.00069
Sc8 0.02986 -0.00019 -0.00095
Sc9 0.00147 -0.00009 0.00016
Sc10 -0.17354 -0.00050 0.00893
Sb1 -0.00134 -0.00005 0.00038
Sb2 0.00195 0.00090 0.00077
Sb3 0.00103 0.00006 -0.00053
Sb4 0.00193 -0.00081 0.00074

Sc10 moved by -0.01499 0.00000 0.00042; energy -48076.243320
H1 -0.00091 0.00002 -0.00083
H2 0.00824 0.00009 -0.00008
H3 0.00119 -0.00007 0.00017
H4 0.00120 0.00210 0.00309
H5 -0.02464 0.00022 0.00512
H6 -0.00080 0.00015 -0.00067
H7 -0.00018 0.00011 -0.00017
H8 -0.00016 0.00004 0.00081
H9 -0.00099 -0.00217 -0.00273
H10 0.00009 0.00003 0.00007
H11 -0.00109 -0.00025 0.00050
H12 -0.00076 -0.00005 0.00078
H13 -0.00048 0.00018 0.00017
H14 0.00054 -0.00018 0.00048
H15 -0.01411 0.00667 -0.00291
H16 0.00010 0.00005 0.00070
H17 0.00024 -0.00013 0.00031
H18 0.00014 -0.00007 0.00037
H19 -0.00049 0.00060 -0.00113
H20 0.00007 -0.00017 0.00045
H21 -0.00023 0.00020 0.00099
H22 -0.00353 -0.00011 -0.00731
H23 -0.01491 -0.00879 0.00441
H24 -0.01480 0.00861 0.00445
H25 -0.00018 0.00033 0.00007
H26 -0.00127 0.00012 0.00024
H27 0.00182 0.00015 0.00040
H28 -0.00011 -0.00023 -0.00048
H29 0.00211 0.00009 0.00149
H30 0.00010 -0.00022 0.00021
H31 0.00003 -0.00009 -0.00070
H32 -0.00049 -0.00005 -0.00087
H33 -0.01419 -0.00657 -0.00296
H34 0.00044 -0.00047 0.00123
H35 -0.00187 -0.00041 -0.00069
H36 -0.02996 0.00014 -0.00356
H37 0.00003 0.00000 0.00087
H38 -0.00050 0.00018 -0.00110
H39 -0.00004 -0.00026 -0.00048
H40 0.00038 0.00017 -0.00057
H41 -0.00233 -0.00017 -0.00159
H42 -0.00280 0.00029 0.00724
Sc1 0.00182 0.00013 -0.00006
Sc2 -0.00128 -0.00026 0.00076
Sc3 -0.02946 0.00105 0.00107
Sc4 -0.00748 -0.00001 0.00118
Sc5 0.01475 0.00011 -0.00061
Sc6 0.00190 -0.00001 -0.00053
Sc7 -0.00321 -0.00031 -0.00055
Sc8 -0.02938 -0.00066 0.00099
Sc9 -0.00179 -0.00012 0.00077
Sc10 0.17387 -0.00013 -0.00775
Sb1 -0.00148 -0.00005 0.00045
Sb2 -0.00197 -0.00091 -0.00064
Sb3 0.00078 0.00007 -0.00003
Sb4 -0.00197 0.00099 -0.00065

Sc10 moved by 0.00000 0.01500 -0.00002; energy -48076.243212
H1 -0.00009 0.00156 -0.00010
H2 0.00015 0.00434 -0.00002
H3 0.00025 -0.00316 0.00042
H4 0.00120 0.00203 0.00312
H5 -0.00009 0.00799 0.00018
H6 -0.00078 0.00016 -0.00091
H7 -0.00004 -0.00002 -0.00027
H8 0.00028 0.00005 -0.00003
H9 -0.00095 -0.00213 -0.00264
H10 -0.00005 -0.00012 0.00023
H11 -0.00021 0.00090 0.00164
H12 -0.00019 -0.00098 -0.00034
H13 -0.00043 0.00021 0.00015
H14 0.00064 -0.00009 0.00051
H15 -0.00712 0.01683 -0.00548
H16 0.00061 -0.00007 0.00026
H17 -0.00002 -0.00009 -0.00030
H18 0.00022 0.00003 -0.00014
H19 -0.00050 0.00065 -0.00112
H20 -0.00025 -0.00011 0.00018
H21 0.00028 0.00167 0.00019
H22 0.00010 0.00232 0.00015
H23 0.00918 0.01949 -0.00698
H24 -0.00966 0.02136 0.00740
H25 -0.00018 0.00030 0.00004
H26 -0.00050 0.00095 -0.00135
H27 0.00182 0.00015 0.00040
H28 -0.00002 -0.00031 -0.00052
H29 0.00210 0.00009 0.00149
H30 0.00016 -0.00014 0.00019
H31 -0.00005 0.00002 -0.00071
H32 -0.00001 -0.00014 -0.00004
H33 0.00842 0.01879 0.00639
H34 0.00045 -0.00050 0.00123
H35 -0.00187 -0.00041 -0.00068
H36 -0.00020 0.01017 0.00003
H37 -0.00018 -0.00001 0.00022
H38 -0.00015 0.00044 -0.00054
H39 0.00024 -0.00021 0.00016
H40 0.00038 0.00012 -0.00048
H41 -0.00233 -0.00017 -0.00160
H42 -0.00006 0.00304 -0.00014
Sc1 0.00004 -0.00002 0.00028
Sc2 -0.00036 0.00006 0.00002
Sc3 -0.00018 0.00458 -0.00566
Sc4 -0.00014 0.00022 0.00052
Sc5 -0.00021 0.05983 0.00000
Sc6 0.00085 0.00007 -0.00038
Sc7 -0.00033 -0.00130 0.00012
Sc8 0.00053 0.00407 0.00602
Sc9 -0.00019 0.00270 0.00046
Sc10 -0.00003 -0.18620 -0.00112
Sb1 -0.00141 -0.00008 0.00042
Sb2 0.00120 0.00563 -0.01346
Sb3 0.00090 0.00011 -0.00028
Sb4 -0.00117 0.00532 0.01313

Sc10 moved by 0.00000 -0.01500 0.00002; energy -48076.243223
H1 -0.00003 -0.00156 -0.00001
H2 0.00012 -0.00417 0.00005
H3 0.00028 0.00302 0.00042
H4 0.00132 0.00215 0.00292
H5 -0.00008 -0.00759 0.00024
H6 -0.00083 0.00013 -0.00068
H7 -0.00004 0.00025 -0.00026
H8 0.00028 0.00001 -0.00001
H9 -0.00105 -0.00227 -0.00265
H10 -0.00005 0.00018 0.00024
H11 -0.00032 -0.00107 -0.00107
H12 -0.00021 0.00089 -0.00038
H13 -0.00045 0.00015 0.00015
H14 0.00058 -0.00018 0.00050
H15 0.00832 -0.01821 0.00641
H16 -0.00011 0.00006 0.00006
H17 -0.00008 -0.00018 0.00005
H18 0.00022 -0.00016 -0.00012
H19 -0.00048 0.00056 -0.00111
H20 -0.00020 -0.00022 -0.00015
H21 0.00007 -0.00135 -0.00008
H22 -0.00016 -0.00237 -0.00018
H23 -0.00969 -0.02139 0.00746
H24 0.00933 -0.01972 -0.00689
H25 -0.00029 0.00043 0.00007
H26 -0.00038 -0.00100 0.00139
H27 0.00181 0.00015 0.00039
H28 0.00017 -0.00028 0.00017
H29 0.00211 0.00009 0.00150
H30 0.00023 -0.00032 0.00022
H31 -0.00005 -0.00019 -0.00070
H32 -0.00001 0.00002 -0.00001
H33 -0.00729 -0.01691 -0.00546
H34 0.00045 -0.00042 0.00123
H35 -0.00187 -0.00041 -0.00070
H36 -0.00019 -0.00986 0.00003
H37 0.00053 0.00012 0.00044
H38 -0.00015 -0.00009 -0.00055
H39 0.00005 -0.00019 -0.00052
H40 0.00037 0.00020 -0.00052
H41 -0.00234 -0.00016 -0.00158
H42 0.00015 -0.00261 0.00018
Sc1 0.00077 0.00007 0.00006
Sc2 -0.00038 -0.00057 -0.00005
Sc3 0.00055 -0.00362 0.00597
Sc4 -0.00016 -0.00029 0.00050
Sc5 -0.00017 -0.05949 0.00022
Sc6 0.00015 0.00012 -0.00021
Sc7 -0.00035 0.00068 0.00005
Sc8 -0.00003 -0.00430 -0.00581
Sc9 -0.00016 -0.00291 0.00044
Sc10 0.00025 0.18555 -0.00124
Sb1 -0.00140 -0.00002 0.00043
Sb2 -0.00117 -0.00510 0.01312
Sb3 0.00091 0.00002 -0.00027
Sb4 0.00119 -0.00568 -0.01350

Sc10 moved by -0.00109 -0.00158 0.01488; energy -48076.243693
H1 -0.00194 -0.00021 0.00131
H2 0.00099 -0.00040 0.00305
H3 0.00030 0.00027 0.00224
H4 0.00113 0.00213 0.00288
H5 -0.01407 -0.00062 0.01157
H6 -0.00098 0.00027 -0.00127
H7 -0.00045 0.00013 -0.00102
H8 0.00055 0.00003 -0.00025
H9 -0.00079 -0.00222 -0.00237
H10 0.00086 0.00005 -0.00021
H11 0.00022 -0.00106 0.00267
H12 0.00045 0.00004 0.00250
H13 -0.00084 0.00024 0.00035
H14 0.00098 -0.00010 0.00076
H15 0.00548 -0.00795 0.01298
H16 -0.00031 -0.00024 0.00001
H17 -0.00002 -0.00004 -0.00012
H18 0.00121 -0.00008 -0.00103
H19 -0.00059 0.00065 -0.00148
H20 -0.00018 -0.00026 -0.00001
H21 0.00195 0.00012 0.00151
H22 0.01290 0.00004 0.00856
H23 -0.00825 -0.01094 0.01427
H24 -0.00598 0.00622 0.01261
H25 -0.00029 0.00037 0.00042
H26 0.00006 0.00075 0.00270
H27 0.00197 0.00016 0.00039
H28 -0.00016 -0.00026 -0.00060
H29 0.00225 0.00010 0.00143
H30 0.00021 -0.00022 -0.00012
H31 0.00099 -0.00009 -0.00141
H32 -0.00087 -0.00003 0.00259
H33 0.00366 0.00426 0.01171
H34 0.00055 -0.00056 0.00156
H35 -0.00197 -0.00042 -0.00067
H36 0.01052 -0.00091 0.00864
H37 -0.00030 0.00030 0.00019
H38 -0.00041 0.00014 -0.00069
H39 -0.00011 -0.00024 -0.00069
H40 0.00070 0.00015 -0.00100
H41 -0.00242 -0.00018 -0.00151
H42 -0.01281 -0.00033 0.01092
Sc1 0.00086 -0.00039 0.00196
Sc2 -0.00091 -0.00031 0.00526
Sc3 -0.00302 -0.00272 -0.00400
Sc4 -0.00576 -0.00008 -0.00214
Sc5 0.00102 -0.00617 -0.01531
Sc6 0.00089 0.00053 0.00154
Sc7 -0.00097 -0.00018 0.00076
Sc8 -0.00296 0.00213 -0.00532
Sc9 -0.00139 -0.00040 -0.00356
Sc10 0.01731 0.01942 -0.11887
Sb1 -0.00199 -0.00008 0.00020
Sb2 0.00108 -0.01189 0.01985
Sb3 0.00034 0.00010 -0.00042
Sb4 0.00135 0.01095 0.01707

Sc10 moved by 0.00109 0.00158 -0.01488; energy -48076.243709
H1 0.00185 0.00021 -0.00146
H2 -0.00066 0.00055 -0.00305
H3 0.00024 -0.00041 -0.00142
H4 0.00139 0.00206 0.00316
H5 0.01439 0.00099 -0.01124
H6 -0.00063 0.00002 -0.00033
H7 0.00037 0.00010 0.00053
H8 0.00000 0.00003 0.00022
H9 -0.00121 -0.00219 -0.00292
H10 -0.00097 0.00002 0.00069
H11 -0.00077 0.00090 -0.00216
H12 -0.00082 -0.00014 -0.00326
H13 -0.00004 0.00012 -0.00004
H14 0.00023 -0.00017 0.00025
H15 -0.00495 0.00783 -0.01265
H16 0.00082 0.00023 0.00031
H17 -0.00008 -0.00023 -0.00014
H18 -0.00079 -0.00005 0.00076
H19 -0.00038 0.00056 -0.00075
H20 -0.00025 -0.00006 0.00003
H21 -0.00162 0.00019 -0.00142
H22 -0.01283 -0.00008 -0.00743
H23 0.00832 0.01017 -0.01440
H24 0.00647 -0.00612 -0.01282
H25 -0.00018 0.00036 -0.00031
H26 -0.00097 -0.00082 -0.00273
H27 0.00166 0.00014 0.00041
H28 0.00030 -0.00034 0.00024
H29 0.00196 0.00009 0.00156
H30 0.00018 -0.00024 0.00052
H31 -0.00110 -0.00008 0.00001
H32 0.00081 -0.00008 -0.00266
H33 -0.00336 -0.00394 -0.01144
H34 0.00035 -0.00037 0.00089
H35 -0.00177 -0.00040 -0.00071
H36 -0.01105 0.00119 -0.00860
H37 0.00067 -0.00019 0.00047
H38 0.00011 0.00021 -0.00037
H39 0.00039 -0.00016 0.00032
H40 0.00005 0.00018 -0.00001
H41 -0.00225 -0.00015 -0.00168
H42 0.01284 0.00076 -0.00962
Sc1 -0.00007 0.00046 -0.00167
Sc2 0.00018 -0.00021 -0.00534
Sc3 0.00340 0.00353 0.00440
Sc4 0.00567 -0.00001 0.00314
Sc5 -0.00133 0.00655 0.01563
Sc6 0.00010 -0.00036 -0.00218
Sc7 0.00031 -0.00044 -0.00063
Sc8 0.00347 -0.00223 0.00558
Sc9 0.00108 0.00020 0.00448
Sc10 -0.01773 -0.01950 0.11823
Sb1 -0.00082 -0.00002 0.00065
Sb2 -0.00107 0.01279 -0.02100
Sb3 0.00148 0.00002 -0.00012
Sb4 -0.00135 -0.01153 -0.01799

Sb1 moved by 0.01499 0.00000 -0.00042; energy -48076.243332
H1 -0.00016 0.00000 0.00000
H2 0.00014 0.00008 0.00007
H3 0.00030 -0.00007 0.00052
H4 0.00126 0.00209 0.00302
H5 0.00012 0.00020 0.00039
H6 -0.00072 0.00016 -0.00070
H7 0.00126 0.00012 0.00230
H8 -0.00058 0.00002 0.00013
H9 -0.00100 -0.00220 -0.00264
H10 0.00013 -0.00006 0.00065
H11 -0.00022 -0.00008 0.00062
H12 -0.00018 -0.00005 -0.00026
H13 -0.00036 0.00020 0.00014
H14 0.00053 -0.00013 0.00037
H15 0.00014 0.00012 0.00024
H16 0.00003 -0.00059 0.00133
H17 0.00049 -0.00008 -0.00214
H18 0.00007 -0.00006 -0.00121
H19 -0.00049 0.00074 -0.00103
H20 0.00034 -0.00025 -0.00206
H21 0.00027 0.00016 0.00010
H22 -0.00007 -0.00003 0.00006
H23 0.00022 -0.00004 -0.00009
H24 0.00031 -0.00009 -0.00007
H25 -0.00023 0.00041 0.00024
H26 -0.00039 -0.00003 0.00035
H27 0.00262 0.00004 0.00070
H28 0.00092 -0.00098 0.00045
H29 0.00293 -0.00001 0.00191
H30 0.00024 -0.00027 0.00010
H31 0.13490 -0.00018 -0.03752
H32 -0.00001 -0.00006 0.00011
H33 0.00010 0.00013 0.00024
H34 0.00049 -0.00038 0.00133
H35 -0.00146 -0.00090 -0.00131
H36 -0.00032 0.00016 0.00020
H37 -0.00004 0.00062 0.00149
H38 0.00029 0.00018 -0.00025
H39 0.00098 0.00049 0.00043
H40 0.00037 0.00020 -0.00060
H41 -0.00216 0.00024 -0.00222
H42 0.00014 0.00021 0.00004
Sc1 0.00846 0.00385 0.00711
Sc2 -0.00095 -0.00029 -0.01234
Sc3 0.00018 0.00030 -0.00040
Sc4 0.00040 -0.00003 0.00023
Sc5 -0.00003 0.00017 -0.00055
Sc6 0.00847 -0.00366 0.00656
Sc7 -0.00009 -0.00031 -0.00001
Sc8 0.00024 0.00007 -0.00044
Sc9 0.00005 -0.00012 -0.00052
Sc10 0.00006 -0.00032 -0.00047
Sb1 -0.16655 -0.00007 0.03273
Sb2 0.00020 0.00038 0.00055
Sb3 0.00817 0.00024 0.00177
Sb4 0.00019 -0.00029 0.00053

Sb1 moved by -0.01499 0.00000 0.00042; energy -48076.243318
H1 0.00012 0.00000 -0.00016
H2 0.00014 0.00008 -0.00009
H3 0.00023 -0.00007 0.00033
H4 0.00126 0.00209 0.00302
H5 -0.00005 0.00020 -0.00018
H6 -0.00089 0.00014 -0.00091
H7 -0.00136 0.00011 -0.00278
H8 0.00113 0.00004 -0.00015
H9 -0.00100 -0.00220 -0.00266
H10 -0.00029 0.00012 -0.00015
H11 -0.00034 -0.00009 -0.00004
H12 -0.00021 -0.00005 -0.00041
H13 -0.00052 0.00016 0.00017
H14 0.00068 -0.00014 0.00064
H15 0.00017 0.00021 0.00006
H16 0.00047 0.00057 -0.00101
H17 -0.00062 -0.00023 0.00190
H18 0.00036 -0.00007 0.00092
H19 -0.00049 0.00047 -0.00120
H20 -0.00080 -0.00003 0.00210
H21 -0.00001 0.00016 -0.00004
H22 0.00002 -0.00002 -0.00006
H23 0.00020 -0.00002 -0.00017
H24 0.00029 -0.00011 -0.00015
H25 -0.00023 0.00032 -0.00013
H26 -0.00051 -0.00002 -0.00030
H27 0.00106 0.00024 0.00008
H28 -0.00081 0.00034 -0.00078
H29 0.00131 0.00021 0.00107
H30 0.00015 -0.00020 0.00030
H31 -0.14452 0.00001 0.03955
H32 -0.00003 -0.00006 -0.00011
H33 0.00013 0.00003 0.00006
H34 0.00040 -0.00054 0.00113
H35 -0.00229 0.00006 -0.00009
H36 -0.00029 0.00016 -0.00030
H37 0.00040 -0.00050 -0.00083
H38 -0.00060 0.00017 -0.00083
H39 -0.00073 -0.00084 -0.00077
H40 0.00038 0.00012 -0.00041
H41 -0.00252 -0.00056 -0.00098
H42 -0.00006 0.00021 0.00003
Sc1 -0.00769 -0.00379 -0.00682
Sc2 0.00014 -0.00023 0.01232
Sc3 0.00021 0.00082 0.00069
Sc4 -0.00071 -0.00004 0.00068
Sc5 -0.00028 0.00017 0.00054
Sc6 -0.00752 0.00382 -0.00721
Sc7 -0.00056 -0.00031 0.00017
Sc8 0.00027 -0.00045 0.00063
Sc9 -0.00038 -0.00009 0.00137
Sc10 -0.00004 -0.00031 0.00069
Sb1 0.17356 -0.00002 -0.03532
Sb2 -0.00015 -0.00030 -0.00044
Sb3 -0.00641 -0.00013 -0.00237
Sb4 -0.00016 0.00038 -0.00045

Sb1 moved by 0.00000 0.01500 -0.00002; energy -48076.244293
H1 -0.00002 0.00001 -0.00008
H2 0.00014 0.00009 0.00001
H3 0.00027 -0.00008 0.00041
H4 0.00127 0.00205 0.00300
H5 0.00003 0.00020 0.00010
H6 -0.00084 0.00018 -0.00080
H7 -0.00005 -0.00085 -0.00032
H8 0.00030 0.00104 -0.00005
H9 -0.00101 -0.00215 -0.00260
H10 0.00000 -0.00131 0.00016
H11 -0.00036 -0.00009 0.00044
H12 -0.00019 -0.00001 -0.00033
H13 -0.00051 0.00027 -0.00004
H14 0.00063 -0.00012 0.00052
H15 0.00017 0.00017 0.00016
H16 -0.00010 -0.00055 0.00144
H17 0.00218 0.00062 -0.00407
H18 0.00023 -0.00056 -0.00021
H19 -0.00046 0.00076 -0.00096
H20 -0.00246 0.00056 0.00383
H21 0.00014 0.00015 0.00003
H22 -0.00003 -0.00003 -0.00001
H23 0.00021 -0.00003 -0.00011
H24 0.00030 -0.00012 -0.00011
H25 -0.00021 0.00030 0.00003
H26 -0.00036 -0.00003 -0.00013
H27 0.00182 -0.00003 -0.00027
H28 -0.00033 0.00006 0.00012
H29 0.00189 0.00026 0.00223
H30 0.00018 -0.00015 0.00020
H31 0.00064 0.00879 -0.00096
H32 -0.00002 -0.00006 0.00000
H33 0.00011 0.00008 0.00015
H34 0.00067 -0.00021 0.00162
H35 -0.00146 0.00018 -0.00004
H36 -0.00031 0.00013 -0.00005
H37 0.00053 -0.00044 -0.00097
H38 -0.00020 0.00195 -0.00061
H39 0.00060 0.00019 -0.00054
H40 0.00047 0.00026 -0.00052
H41 -0.00290 -0.00002 -0.00230
H42 0.00004 0.00023 0.00004
Sc1 0.00169 0.00809 0.01686
Sc2 -0.00040 0.00347 0.00002
Sc3 0.00016 0.00058 0.00007
Sc4 -0.00016 0.00063 0.00049
Sc5 -0.00015 0.00022 -0.00002
Sc6 -0.00050 0.00748 -0.01624
Sc7 -0.00042 0.00094 0.00025
Sc8 0.00030 -0.00020 0.00017
Sc9 -0.00014 -0.00094 0.00040
Sc10 0.00001 -0.00034 0.00008
Sb1 -0.00204 -0.04176 -0.00031
Sb2 -0.00006 -0.00009 -0.00042
Sb3 0.00068 0.01027 -0.00002
Sb4 0.00009 -0.00006 0.00047

Sb1 moved by 0.00000 -0.01500 0.00002; energy -48076.244296
H1 -0.00001 0.00000 -0.00009
H2 0.00014 0.00008 -0.00001
H3 0.00026 -0.00006 0.00044
H4 0.00125 0.00213 0.00304
H5 0.00004 0.00020 0.00010
H6 -0.00078 0.00011 -0.00080
H7 -0.00003 0.00107 -0.00023
H8 0.00026 -0.00098 -0.00001
H9 -0.00099 -0.00226 -0.00269
H10 -0.00007 0.00138 0.00025
H11 -0.00019 -0.00008 0.00013
H12 -0.00019 -0.00009 -0.00033
H13 -0.00037 0.00009 0.00033
H14 0.00059 -0.00015 0.00049
H15 0.00015 0.00016 0.00014
H16 0.00060 0.00051 -0.00113
H17 -0.00229 -0.00087 0.00380
H18 0.00021 0.00043 -0.00012
H19 -0.00051 0.00045 -0.00127
H20 0.00201 -0.00091 -0.00383
H21 0.00013 0.00017 0.00003
H22 -0.00002 -0.00002 0.00001
H23 0.00021 -0.00002 -0.00014
H24 0.00030 -0.00009 -0.00010
H25 -0.00025 0.00043 0.00008
H26 -0.00054 -0.00003 0.00017
H27 0.00181 0.00033 0.00107
H28 0.00049 -0.00068 -0.00050
H29 0.00231 -0.00007 0.00076
H30 0.00021 -0.00032 0.00020
H31 0.00031 -0.00897 -0.00068
H32 -0.00002 -0.00006 0.00000
H33 0.00013 0.00007 0.00015
H34 0.00022 -0.00072 0.00081
H35 -0.00228 -0.00100 -0.00136
H36 -0.00031 0.00019 -0.00006
H37 -0.00017 0.00058 0.00162
H38 -0.00012 -0.00161 -0.00052
H39 -0.00030 -0.00056 0.00016
H40 0.00028 0.00008 -0.00048
H41 -0.00177 -0.00032 -0.00089
H42 0.00004 0.00019 0.00003
Sc1 -0.00068 -0.00766 -0.01604
Sc2 -0.00034 -0.00400 -0.00010
Sc3 0.00024 0.00055 0.00022
Sc4 -0.00016 -0.00070 0.00047
Sc5 -0.00015 0.00013 -0.00001
Sc6 0.00169 -0.00769 0.01613
Sc7 -0.00036 -0.00155 0.00005
Sc8 0.00022 -0.00019 0.00003
Sc9 -0.00017 0.00073 0.00044
Sc10 0.00001 -0.00028 0.00015
Sb1 -0.00190 0.04154 0.00048
Sb2 0.00010 0.00015 0.00049
Sb3 0.00087 -0.01002 -0.00026
Sb4 -0.00006 0.00017 -0.00043

Sb1 moved by -0.00109 -0.00158 0.01488; energy -48076.243910
H1 -0.00014 0.00001 -0.00002
H2 0.00014 0.00009 0.00003
H3 0.00027 -0.00008 0.00042
H4 0.00129 0.00212 0.00304
H5 -0.00001 0.00020 0.00051
H6 -0.00057 0.00018 -0.00062
H7 -0.00078 0.00021 -0.00012
H8 -0.00017 -0.00006 -0.00019
H9 -0.00104 -0.00222 -0.00267
H10 -0.00005 0.00015 0.00073
H11 -0.00026 -0.00002 0.00057
H12 -0.00020 -0.00005 -0.00029
H13 -0.00030 0.00011 0.00015
H14 0.00031 -0.00013 0.00015
H15 0.00015 0.00013 0.00018
H16 0.00022 0.00046 0.00040
H17 -0.00092 -0.00151 0.00266
H18 0.00053 0.00000 0.00554
H19 -0.00031 0.00092 -0.00059
H20 -0.00065 0.00112 0.00204
H21 0.00026 0.00016 0.00007
H22 -0.00012 -0.00003 0.00004
H23 0.00022 -0.00006 -0.00006
H24 0.00031 -0.00007 -0.00004
H25 0.00000 0.00024 -0.00023
H26 -0.00046 -0.00009 0.00033
H27 0.00129 -0.00035 0.00006
H28 0.00019 0.00070 -0.00205
H29 0.00198 0.00040 0.00098
H30 0.00007 -0.00012 0.00037
H31 -0.04503 -0.00099 0.01889
H32 -0.00006 -0.00006 0.00002
H33 0.00012 0.00011 0.00018
H34 0.00060 -0.00018 0.00145
H35 -0.00145 0.00030 0.00002
H36 -0.00026 0.00016 0.00024
H37 0.00008 -0.00030 0.00085
H38 0.00218 -0.00002 -0.00122
H39 0.00016 -0.00128 -0.00196
H40 0.00013 -0.00003 -0.00009
H41 -0.00185 -0.00077 -0.00058
H42 0.00015 0.00021 0.00006
Sc1 0.00074 0.00602 0.02189
Sc2 0.00092 -0.00058 0.01220
Sc3 0.00020 0.00026 -0.00030
Sc4 -0.00042 -0.00011 -0.00139
Sc5 -0.00041 0.00017 -0.00008
Sc6 0.00108 -0.00745 0.02479
Sc7 -0.00177 -0.00044 0.00273
Sc8 0.00026 0.00010 -0.00036
Sc9 0.00019 -0.00001 0.00029
Sc10 -0.00003 -0.00032 -0.00006
Sb1 0.04205 0.00388 -0.08973
Sb2 -0.00059 0.00007 0.00050
Sb3 0.00239 -0.00118 0.00010
Sb4 -0.00061 0.00004 0.00039

Sb1 moved by 0.00109 0.00158 -0.01488; energy -48076.243912
H1 0.00011 0.00000 -0.00015
H2 0.00014 0.00008 -0.00004
H3 0.00025 -0.00006 0.00043
H4 0.00122 0.00206 0.00300
H5 0.00008 0.00020 -0.00031
H6 -0.00105 0.00011 -0.00099
H7 0.00064 0.00002 -0.00044
H8 0.00071 0.00012 0.00015
H9 -0.00096 -0.00218 -0.00262
H10 -0.00008 -0.00008 -0.00027
H11 -0.00029 -0.00014 0.00002
H12 -0.00019 -0.00005 -0.00038
H13 -0.00058 0.00026 0.00015
H14 0.00091 -0.00014 0.00086
H15 0.00017 0.00020 0.00012
H16 0.00029 -0.00046 -0.00009
H17 0.00084 0.00123 -0.00290
H18 -0.00010 -0.00013 -0.00566
H19 -0.00067 0.00029 -0.00166
H20 0.00024 -0.00144 -0.00203
H21 0.00000 0.00016 -0.00001
H22 0.00008 -0.00002 -0.00004
H23 0.00020 0.00000 -0.00019
H24 0.00030 -0.00014 -0.00017
H25 -0.00047 0.00049 0.00034
H26 -0.00045 0.00003 -0.00029
H27 0.00234 0.00066 0.00074
H28 -0.00002 -0.00131 0.00170
H29 0.00223 -0.00022 0.00201
H30 0.00032 -0.00034 0.00003
H31 0.04480 0.00088 -0.02108
H32 0.00002 -0.00006 -0.00002
H33 0.00012 0.00004 0.00012
H34 0.00028 -0.00076 0.00099
H35 -0.00229 -0.00114 -0.00141
H36 -0.00035 0.00015 -0.00035
H37 0.00029 0.00041 -0.00020
H38 -0.00246 0.00036 0.00015
H39 0.00015 0.00090 0.00161
H40 0.00063 0.00036 -0.00093
H41 -0.00282 0.00045 -0.00262
H42 -0.00008 0.00021 0.00001
Sc1 0.00028 -0.00552 -0.02111
Sc2 -0.00194 0.00006 -0.01178
Sc3 0.00019 0.00086 0.00060
Sc4 0.00011 0.00004 0.00228
Sc5 0.00009 0.00017 0.00007
Sc6 0.00018 0.00705 -0.02469
Sc7 0.00101 -0.00019 -0.00256
Sc8 0.00026 -0.00049 0.00056
Sc9 -0.00050 -0.00020 0.00056
Sc10 0.00006 -0.00031 0.00031
Sb1 -0.04492 -0.00384 0.08995
Sb2 0.00062 0.00001 -0.00043
Sb3 -0.00054 0.00128 -0.00080
Sb4 0.00063 0.00006 -0.00036

Sb2 moved by 0.01499 0.00000 -0.00042; energy -48076.244035
H1 0.00019 0.00016 -0.00024
H2 0.00060 0.00009 -0.00003
H3 0.00074 -0.00008 0.00039
H4 0.00126 0.00210 0.00302
H5 0.00103 -0.00064 0.00200
H6 -0.00081 0.00015 -0.00080
H7 0.00092 0.00178 0.00178
H8 0.00164 0.00030 -0.00164
H9 -0.00100 -0.00221 -0.00263
H10 0.00006 0.00006 0.00036
H11 0.00881 -0.00009 0.00213
H12 0.00179 -0.00095 -0.00180
H13 -0.00044 0.00018 0.00015
H14 0.00061 -0.00014 0.00050
H15 -0.00016 0.00016 0.00042
H16 0.01452 -0.00002 -0.00009
H17 -0.00008 -0.00014 -0.00029
H18 0.00156 -0.00034 -0.00176
H19 -0.00050 0.00060 -0.00113
H20 0.00023 -0.00016 -0.00118
H21 -0.00001 0.00010 -0.00005
H22 0.00017 -0.00018 -0.00016
H23 -0.00004 -0.00002 -0.00096
H24 0.00056 -0.00010 -0.00072
H25 -0.00024 0.00037 0.00006
H26 -0.00034 -0.00004 0.00094
H27 0.00184 0.00015 0.00040
H28 -0.00019 -0.00030 0.00061
H29 0.00211 0.00009 0.00150
H30 0.00020 -0.00024 0.00020
H31 0.00008 -0.00011 -0.00060
H32 0.00098 0.00077 0.00190
H33 0.00014 0.00008 0.00017
H34 0.00045 -0.00046 0.00123
H35 -0.00190 -0.00041 -0.00068
H36 0.00164 0.00104 -0.00152
H37 0.00037 0.00005 -0.00080
H38 0.00082 -0.00150 0.00150
H39 0.00019 -0.00020 -0.00009
H40 0.00038 0.00016 -0.00051
H41 -0.00235 -0.00017 -0.00159
H42 -0.00010 0.00027 -0.00004
Sc1 -0.00075 0.00004 -0.00202
Sc2 0.00135 0.00036 -0.00144
Sc3 0.00159 0.00056 -0.00020
Sc4 0.01372 -0.00914 0.00051
Sc5 0.00182 -0.00144 0.00083
Sc6 -0.00015 0.00007 0.00147
Sc7 0.00136 -0.00092 -0.00141
Sc8 -0.00095 -0.00019 -0.00074
Sc9 0.01344 0.00889 0.00040
Sc10 0.00199 0.00129 0.00091
Sb1 -0.00127 -0.00013 -0.00020
Sb2 -0.07627 0.00019 0.00316
Sb3 0.00106 0.00014 -0.00090
Sb4 0.00738 0.00007 -0.00007

Sb2 moved by -0.01499 0.00000 0.00042; energy -48076.244048
H1 -0.00021 -0.00016 0.00007
H2 -0.00032 0.00008 0.00002
H3 -0.00021 -0.00007 0.00046
H4 0.00126 0.00208 0.00302
H5 -0.00097 0.00103 -0.00179
H6 -0.00081 0.00014 -0.00081
H7 -0.00099 -0.00156 -0.00231
H8 -0.00109 -0.00024 0.00159
H9 -0.00100 -0.00220 -0.00266
H10 -0.00018 0.00001 0.00012
H11 -0.00939 -0.00007 -0.00153
H12 -0.00218 0.00086 0.00114
H13 -0.00044 0.00018 0.00015
H14 0.00061 -0.00013 0.00050
H15 0.00047 0.00017 -0.00014
H16 -0.01415 0.00000 0.00036
H17 -0.00003 -0.00014 0.00004
H18 -0.00113 0.00021 0.00148
H19 -0.00048 0.00061 -0.00110
H20 -0.00066 -0.00016 0.00121
H21 0.00027 0.00022 0.00011
H22 -0.00021 0.00013 0.00016
H23 0.00045 -0.00003 0.00070
H24 0.00004 -0.00010 0.00050
H25 -0.00023 0.00036 0.00006
H26 -0.00059 -0.00002 -0.00087
H27 0.00179 0.00015 0.00040
H28 0.00032 -0.00030 -0.00097
H29 0.00210 0.00009 0.00149
H30 0.00019 -0.00023 0.00020
H31 -0.00017 -0.00007 -0.00082
H32 -0.00103 -0.00089 -0.00189
H33 0.00010 0.00007 0.00013
H34 0.00044 -0.00046 0.00122
H35 -0.00184 -0.00041 -0.00070
H36 -0.00226 -0.00073 0.00143
H37 -0.00003 0.00007 0.00143
H38 -0.00111 0.00185 -0.00261
H39 0.00010 -0.00019 -0.00028
H40 0.00037 0.00016 -0.00049
H41 -0.00232 -0.00017 -0.00159
H42 0.00017 0.00015 0.00010
Sc1 0.00155 0.00003 0.00232
Sc2 -0.00211 -0.00082 0.00152
Sc3 -0.00117 0.00056 0.00059
Sc4 -0.01297 0.00838 0.00049
Sc5 -0.00210 0.00170 -0.00088
Sc6 0.00118 0.00008 -0.00205
Sc7 -0.00207 0.00025 0.00162
Sc8 0.00150 -0.00020 0.00097
Sc9 -0.01271 -0.00842 0.00053
Sc10 -0.00194 -0.00183 -0.00071
Sb1 -0.00155 0.00002 0.00104
Sb2 0.07438 -0.00011 -0.00319
Sb3 0.00076 -0.00001 0.00035
Sb4 -0.00738 0.00004 0.00006

Sb2 moved by 0.00000 0.01500 -0.00002; energy -48076.244042
H1 -0.00041 -0.00015 0.00008
H2 0.00021 0.00023 -0.00025
H3 0.00019 0.00006 0.00067
H4 0.00126 0.00210 0.00303
H5 -0.00199 0.00181 -0.00229
H6 -0.00080 0.00015 -0.00080
H7 0.00116 0.00179 0.00274
H8 0.00254 0.00109 -0.00184
H9 -0.00100 -0.00222 -0.00265
H10 0.00047 -0.00008 -0.00042
H11 -0.00028 -0.00107 0.00029
H12 -0.00158 0.00104 0.00217
H13 -0.00044 0.00019 0.00016
H14 0.00061 -0.00013 0.00050
H15 0.00016 0.00238 0.00014
H16 0.00027 -0.00193 0.00015
H17 -0.00006 0.00158 -0.00014
H18 -0.00203 0.00100 0.00169
H19 -0.00049 0.00061 -0.00113
H20 -0.00023 -0.00082 0.00005
H21 0.00049 -0.00007 0.00019
H22 0.00037 -0.00017 -0.00018
H23 0.00022 0.00247 -0.00013
H24 0.00030 -0.00095 -0.00014
H25 -0.00023 0.00037 0.00006
H26 -0.00044 0.00190 0.00001
H27 0.00181 0.00015 0.00040
H28 0.00007 0.00196 -0.00019
H29 0.00211 0.00009 0.00149
H30 0.00020 -0.00023 0.00019
H31 -0.00056 -0.00019 -0.00006
H32 0.00203 0.00154 0.00240
H33 0.00013 -0.00096 0.00014
H34 0.00045 -0.00047 0.00124
H35 -0.00187 -0.00041 -0.00069
H36 0.00106 0.00124 -0.00255
H37 0.00019 0.00192 0.00033
H38 -0.00136 0.00185 -0.00356
H39 0.00014 -0.00105 -0.00015
H40 0.00038 0.00016 -0.00051
H41 -0.00233 -0.00018 -0.00159
H42 -0.00035 -0.00002 -0.00011
Sc1 0.00037 0.00307 0.00012
Sc2 0.00001 0.00360 0.00864
Sc3 0.00020 0.00291 0.00020
Sc4 -0.01235 0.00104 -0.00050
Sc5 -0.00072 0.00579 0.01216
Sc6 0.00050 -0.00257 -0.00031
Sc7 -0.00070 0.00395 -0.00908
Sc8 0.00025 -0.00360 0.00011
Sc9 0.01225 0.00132 0.00141
Sc10 0.00058 0.00484 -0.01153
Sb1 -0.00107 -0.00016 0.00047
Sb2 -0.00021 -0.07536 0.00017
Sb3 0.00057 -0.00007 -0.00030
Sb4 0.00003 0.03866 -0.00007

Sb2 moved by 0.00000 -0.01500 0.00002; energy -48076.244041
H1 0.00037 0.00014 -0.00023
H2 0.00007 -0.00005 0.00023
H3 0.00034 -0.00022 0.00018
H4 0.00126 0.00208 0.00301
H5 0.00207 -0.00140 0.00249
H6 -0.00081 0.00015 -0.00080
H7 -0.00125 -0.00156 -0.00324
H8 -0.00198 -0.00103 0.00181
H9 -0.00100 -0.00219 -0.00264
H10 -0.00058 0.00014 0.00088
H11 -0.00032 0.00091 0.00026
H12 0.00117 -0.00116 -0.00285
H13 -0.00043 0.00017 0.00015
H14 0.00061 -0.00014 0.00051
H15 0.00014 -0.00205 0.00016
H16 0.00023 0.00191 0.00016
H17 -0.00007 -0.00186 -0.00013
H18 0.00247 -0.00112 -0.00195
H19 -0.00049 0.00060 -0.00111
H20 -0.00023 0.00050 0.00004
H21 -0.00022 0.00038 -0.00011
H22 -0.00043 0.00013 0.00019
H23 0.00021 -0.00252 -0.00013
H24 0.00030 0.00074 -0.00012
H25 -0.00023 0.00036 0.00005
H26 -0.00043 -0.00195 0.00002
H27 0.00182 0.00015 0.00040
H28 0.00008 -0.00256 -0.00018
H29 0.00210 0.00010 0.00149
H30 0.00019 -0.00023 0.00021
H31 0.00048 0.00003 -0.00137
H32 -0.00206 -0.00168 -0.00239
H33 0.00012 0.00111 0.00011
H34 0.00045 -0.00046 0.00121
H35 -0.00187 -0.00041 -0.00069
H36 -0.00169 -0.00091 0.00243
H37 0.00020 -0.00180 0.00032
H38 0.00106 -0.00150 0.00248
H39 0.00014 0.00066 -0.00016
H40 0.00037 0.00017 -0.00050
H41 -0.00233 -0.00016 -0.00159
H42 0.00044 0.00046 0.00020
Sc1 0.00038 -0.00299 0.00012
Sc2 -0.00072 -0.00447 -0.00898
Sc3 0.00020 -0.00179 0.00019
Sc4 0.01244 -0.00156 0.00148
Sc5 0.00043 -0.00503 -0.01176
Sc6 0.00048 0.00272 -0.00034
Sc7 0.00003 -0.00422 0.00888
Sc8 0.00026 0.00321 0.00012
Sc9 -0.01219 -0.00108 -0.00051
Sc10 -0.00055 -0.00589 0.01218
Sb1 -0.00175 0.00008 0.00039
Sb2 -0.00055 0.07544 -0.00023
Sb3 0.00125 0.00017 -0.00022
Sb4 0.00004 -0.03856 0.00010

Sb2 moved by -0.00109 -0.00158 0.01488; energy -48076.243707
H1 -0.00136 -0.00022 0.00061
H2 0.00037 0.00005 0.00032
H3 0.00050 -0.00005 0.00068
H4 0.00128 0.00209 0.00306
H5 0.00288 -0.00222 0.00153
H6 -0.00078 0.00014 -0.00076
H7 0.00097 0.00118 0.00082
H8 -0.00219 -0.00148 0.00052
H9 -0.00102 -0.00222 -0.00267
H10 -0.00174 0.00008 0.00102
H11 0.00053 0.00003 -0.00071
H12 -0.00176 0.00048 0.00023
H13 -0.00041 0.00017 0.00006
H14 0.00056 -0.00014 0.00048
H15 0.00138 -0.00006 0.00041
H16 -0.00125 0.00019 -0.00159
H17 -0.00138 -0.00032 -0.00006
H18 -0.00177 0.00122 0.00003
H19 -0.00043 0.00057 -0.00100
H20 -0.00148 -0.00008 0.00426
H21 0.00149 0.00001 0.00069
H22 -0.00151 0.00022 0.00079
H23 -0.00132 -0.00029 -0.00015
H24 -0.00077 -0.00002 0.00276
H25 -0.00022 0.00034 0.00004
H26 -0.00014 -0.00024 -0.00119
H27 0.00174 0.00015 0.00041
H28 0.00104 -0.00054 -0.00022
H29 0.00205 0.00009 0.00151
H30 0.00020 -0.00022 0.00022
H31 -0.00159 -0.00012 -0.00007
H32 0.00240 0.00200 0.00091
H33 0.00134 0.00019 0.00313
H34 0.00039 -0.00041 0.00110
H35 -0.00183 -0.00041 -0.00072
H36 -0.00215 -0.00060 0.00106
H37 -0.00012 -0.00014 -0.00072
H38 0.00112 -0.00124 0.00118
H39 0.00122 -0.00011 0.00263
H40 0.00036 0.00017 -0.00040
H41 -0.00228 -0.00016 -0.00165
H42 0.00159 0.00045 0.00069
Sc1 -0.00202 -0.00029 -0.00031
Sc2 -0.00088 0.00771 0.01497
Sc3 -0.00117 0.00038 -0.00041
Sc4 0.00107 0.00003 0.00873
Sc5 0.00105 0.01320 0.01834
Sc6 0.00139 0.00035 0.00014
Sc7 -0.00075 -0.00916 0.01700
Sc8 0.00039 0.00012 -0.00153
Sc9 -0.00156 -0.00041 0.00854
Sc10 0.00104 -0.01449 0.02103
Sb1 -0.00094 -0.00048 0.00092
Sb2 0.00540 0.00799 -0.11597
Sb3 0.00146 0.00051 0.00024
Sb4 -0.00036 -0.00404 0.00925

Sb2 moved by 0.00109 0.00158 -0.01488; energy -48076.243763
H1 0.00133 0.00023 -0.00077
H2 -0.00008 0.00012 -0.00034
H3 0.00003 -0.00010 0.00017
H4 0.00124 0.00209 0.00298
H5 -0.00279 0.00259 -0.00132
H6 -0.00084 0.00015 -0.00084
H7 -0.00105 -0.00095 -0.00132
H8 0.00277 0.00158 -0.00054
H9 -0.00098 -0.00218 -0.00262
H10 0.00160 -0.00002 -0.00054
H11 -0.00111 -0.00019 0.00126
H12 0.00136 -0.00057 -0.00090
H13 -0.00047 0.00020 0.00024
H14 0.00065 -0.00014 0.00053
H15 -0.00103 0.00038 -0.00014
H16 0.00179 -0.00021 0.00195
H17 0.00130 0.00005 -0.00017
H18 0.00221 -0.00137 -0.00026
H19 -0.00055 0.00064 -0.00123
H20 0.00104 -0.00024 -0.00430
H21 -0.00122 0.00030 -0.00063
H22 0.00145 -0.00027 -0.00078
H23 0.00171 0.00022 -0.00012
H24 0.00135 -0.00018 -0.00295
H25 -0.00025 0.00039 0.00007
H26 -0.00079 0.00018 0.00122
H27 0.00190 0.00015 0.00039
H28 -0.00092 -0.00005 -0.00012
H29 0.00216 0.00009 0.00147
H30 0.00019 -0.00024 0.00018
H31 0.00148 -0.00005 -0.00134
H32 -0.00243 -0.00211 -0.00091
H33 -0.00109 -0.00004 -0.00279
H34 0.00051 -0.00051 0.00135
H35 -0.00192 -0.00042 -0.00066
H36 0.00151 0.00090 -0.00116
H37 0.00046 0.00026 0.00142
H38 -0.00142 0.00160 -0.00226
H39 -0.00095 -0.00028 -0.00301
H40 0.00040 0.00016 -0.00061
H41 -0.00239 -0.00017 -0.00154
H42 -0.00150 -0.00003 -0.00062
Sc1 0.00284 0.00036 0.00059
Sc2 0.00018 -0.00879 -0.01584
Sc3 0.00154 0.00074 0.00069
Sc4 -0.00145 0.00000 -0.00789
Sc5 -0.00138 -0.01225 -0.01734
Sc6 -0.00037 -0.00021 -0.00084
Sc7 0.00011 0.00924 -0.01802
Sc8 0.00015 -0.00050 0.00179
Sc9 0.00117 0.00010 -0.00777
Sc10 -0.00104 0.01312 -0.01950
Sb1 -0.00185 0.00038 -0.00007
Sb2 -0.00525 -0.00792 0.11588
Sb3 0.00038 -0.00040 -0.00078
Sb4 0.00034 0.00414 -0.00917

Sb3 moved by 0.01499 0.00000 -0.00042; energy -48076.243355
H1 -0.00006 0.00000 -0.00002
H2 0.00017 0.00008 0.00009
H3 0.00026 -0.00007 0.00051
H4 0.00125 0.00210 0.00302
H5 0.00004 0.00020 0.00021
H6 -0.00080 0.00012 -0.00081
H7 0.00041 0.00011 0.00005
H8 0.00014 0.00004 -0.00114
H9 -0.00105 -0.00221 -0.00264
H10 0.13591 -0.00065 -0.03555
H11 -0.00021 -0.00009 0.00063
H12 -0.00021 -0.00005 -0.00007
H13 -0.00024 0.00016 0.00005
H14 0.00060 -0.00015 0.00048
H15 0.00015 0.00022 0.00024
H16 0.00003 0.00058 0.00135
H17 0.00047 -0.00021 -0.00213
H18 -0.00067 -0.00005 0.00003
H19 -0.00054 0.00013 -0.00019
H20 0.00033 -0.00003 -0.00208
H21 0.00022 0.00016 0.00004
H22 -0.00018 -0.00002 0.00009
H23 0.00022 -0.00002 -0.00008
H24 0.00031 -0.00012 -0.00006
H25 -0.00024 0.00037 0.00010
H26 -0.00039 -0.00002 0.00035
H27 0.00265 0.00038 0.00063
H28 0.00093 0.00038 0.00045
H29 0.00316 0.00029 0.00198
H30 0.00019 -0.00026 0.00019
H31 0.00013 0.00005 -0.00023
H32 0.00007 -0.00006 0.00030
H33 0.00011 0.00002 0.00025
H34 0.00064 -0.00045 0.00130
H35 -0.00181 -0.00001 -0.00138
H36 -0.00029 0.00016 0.00002
H37 -0.00004 -0.00051 0.00151
H38 0.00116 0.00018 0.00204
H39 0.00097 -0.00088 0.00041
H40 0.00029 0.00003 -0.00075
H41 -0.00205 -0.00062 -0.00231
H42 0.00020 0.00021 0.00010
Sc1 0.00857 -0.00406 0.00762
Sc2 -0.00005 -0.00025 -0.00010
Sc3 0.00017 0.00086 -0.00041
Sc4 0.00006 -0.00003 -0.00051
Sc5 -0.00010 0.00017 -0.00062
Sc6 0.00855 0.00412 0.00693
Sc7 -0.00073 -0.00027 -0.01270
Sc8 0.00024 -0.00050 -0.00046
Sc9 0.00041 -0.00011 0.00018
Sc10 0.00013 -0.00032 -0.00045
Sb1 0.00584 -0.00014 0.00238
Sb2 0.00020 -0.00031 0.00057
Sb3 -0.16568 0.00092 0.03022
Sb4 0.00019 0.00039 0.00054

Sb3 moved by -0.01499 0.00000 0.00042; energy -48076.243274
H1 0.00002 0.00001 -0.00014
H2 0.00011 0.00008 -0.00010
H3 0.00027 -0.00007 0.00034
H4 0.00127 0.00208 0.00302
H5 0.00003 0.00020 0.00000
H6 -0.00081 0.00017 -0.00080
H7 -0.00051 0.00011 -0.00055
H8 0.00042 0.00003 0.00108
H9 -0.00095 -0.00220 -0.00265
H10 -0.14569 0.00078 0.03941
H11 -0.00034 -0.00008 -0.00004
H12 -0.00018 -0.00005 -0.00059
H13 -0.00064 0.00020 0.00026
H14 0.00061 -0.00012 0.00052
H15 0.00017 0.00012 0.00005
H16 0.00047 -0.00060 -0.00103
H17 -0.00060 -0.00004 0.00190
H18 0.00110 -0.00008 -0.00028
H19 -0.00043 0.00108 -0.00204
H20 -0.00080 -0.00032 0.00213
H21 0.00005 0.00016 0.00002
H22 0.00012 -0.00002 -0.00009
H23 0.00020 -0.00004 -0.00017
H24 0.00029 -0.00009 -0.00015
H25 -0.00023 0.00036 0.00001
H26 -0.00051 -0.00003 -0.00031
H27 0.00102 -0.00006 0.00016
H28 -0.00082 -0.00093 -0.00079
H29 0.00109 -0.00012 0.00099
H30 0.00021 -0.00020 0.00021
H31 -0.00026 -0.00023 -0.00116
H32 -0.00011 -0.00006 -0.00029
H33 0.00013 0.00013 0.00006
H34 0.00025 -0.00047 0.00116
H35 -0.00194 -0.00080 -0.00002
H36 -0.00032 0.00016 -0.00013
H37 0.00040 0.00062 -0.00084
H38 -0.00148 0.00017 -0.00310
H39 -0.00072 0.00045 -0.00075
H40 0.00045 0.00030 -0.00025
H41 -0.00263 0.00027 -0.00089
H42 -0.00011 0.00021 -0.00003
Sc1 -0.00781 0.00416 -0.00734
Sc2 -0.00065 -0.00027 0.00012
Sc3 0.00022 0.00027 0.00070
Sc4 -0.00037 -0.00005 0.00142
Sc5 -0.00021 0.00017 0.00060
Sc6 -0.00761 -0.00399 -0.00757
Sc7 -0.00004 -0.00034 0.01282
Sc8 0.00027 0.00010 0.00065
Sc9 -0.00073 -0.00010 0.00065
Sc10 -0.00010 -0.00031 0.00068
Sb1 -0.00873 0.00004 -0.00159
Sb2 -0.00015 0.00037 -0.00045
Sb3 0.17747 -0.00086 -0.03413
Sb4 -0.00015 -0.00028 -0.00046

Sb3 moved by 0.00000 0.01500 -0.00002; energy -48076.244289
H1 -0.00002 0.00000 -0.00009
H2 0.00014 0.00008 -0.00002
H3 0.00026 -0.00006 0.00043
H4 0.00125 0.00212 0.00304
H5 0.00004 0.00019 0.00010
H6 -0.00079 0.00014 -0.00083
H7 -0.00001 0.00194 -0.00024
H8 0.00027 -0.00044 0.00000
H9 -0.00098 -0.00225 -0.00270
H10 -0.00025 0.00883 0.00010
H11 -0.00019 -0.00008 0.00013
H12 -0.00019 -0.00008 -0.00034
H13 -0.00034 0.00013 0.00035
H14 0.00058 -0.00014 0.00048
H15 0.00015 0.00017 0.00014
H16 0.00060 -0.00055 -0.00115
H17 -0.00229 0.00068 0.00382
H18 0.00020 0.00096 -0.00012
H19 -0.00083 0.00096 -0.00206
H20 0.00200 0.00064 -0.00386
H21 0.00013 0.00018 0.00003
H22 -0.00003 -0.00002 0.00000
H23 0.00021 -0.00004 -0.00014
H24 0.00030 -0.00011 -0.00010
H25 -0.00026 0.00043 0.00007
H26 -0.00054 -0.00003 0.00017
H27 0.00179 0.00048 0.00112
H28 0.00050 0.00006 -0.00052
H29 0.00231 0.00012 0.00080
H30 0.00021 -0.00029 0.00022
H31 -0.00005 -0.00147 -0.00067
H32 -0.00002 -0.00006 0.00000
H33 0.00013 0.00008 0.00015
H34 0.00026 -0.00052 0.00082
H35 -0.00221 -0.00044 -0.00148
H36 -0.00031 0.00020 -0.00006
H37 -0.00018 -0.00047 0.00164
H38 -0.00013 -0.00080 -0.00052
H39 -0.00029 0.00017 0.00017
H40 0.00019 0.00033 -0.00017
H41 -0.00173 0.00018 -0.00089
H42 0.00004 0.00020 0.00004
Sc1 -0.00097 0.00826 -0.01703
Sc2 -0.00036 0.00117 -0.00002
Sc3 0.00024 0.00056 0.00023
Sc4 -0.00016 -0.00089 0.00047
Sc5 -0.00016 0.00015 0.00002
Sc6 0.00188 0.00832 0.01688
Sc7 -0.00032 0.00342 0.00008
Sc8 0.00022 -0.00018 0.00004
Sc9 -0.00017 0.00057 0.00043
Sc10 0.00001 -0.00027 0.00015
Sb1 -0.00138 0.01003 0.00038
Sb2 0.00011 -0.00008 0.00049
Sb3 0.00123 -0.04244 0.00064
Sb4 -0.00007 -0.00007 -0.00044

Sb3 moved by 0.00000 -0.01500 0.00002; energy -48076.244286
H1 -0.00001 0.00001 -0.00007
H2 0.00014 0.00009 0.00001
H3 0.00027 -0.00008 0.00042
H4 0.00127 0.00206 0.00300
H5 0.00003 0.00020 0.00011
H6 -0.00082 0.00015 -0.00077
H7 -0.00010 -0.00171 -0.00031
H8 0.00030 0.00050 -0.00011
H9 -0.00102 -0.00216 -0.00259
H10 0.00118 -0.00878 0.00015
H11 -0.00036 -0.00008 0.00044
H12 -0.00020 -0.00002 -0.00033
H13 -0.00053 0.00024 -0.00005
H14 0.00064 -0.00013 0.00052
H15 0.00017 0.00016 0.00016
H16 -0.00011 0.00055 0.00145
H17 0.00218 -0.00099 -0.00410
H18 0.00024 -0.00109 -0.00017
H19 -0.00015 0.00026 -0.00017
H20 -0.00245 -0.00092 0.00386
H21 0.00013 0.00014 0.00003
H22 -0.00002 -0.00003 0.00000
H23 0.00021 -0.00002 -0.00011
H24 0.00030 -0.00010 -0.00011
H25 -0.00021 0.00030 0.00003
H26 -0.00036 -0.00003 -0.00013
H27 0.00184 -0.00017 -0.00032
H28 -0.00034 -0.00064 0.00014
H29 0.00189 0.00006 0.00219
H30 0.00018 -0.00017 0.00018
H31 0.00002 0.00129 -0.00081
H32 -0.00002 -0.00006 0.00000
H33 0.00011 0.00007 0.00016
H34 0.00064 -0.00042 0.00164
H35 -0.00154 -0.00040 0.00009
H36 -0.00031 0.00012 -0.00005
H37 0.00053 0.00057 -0.00099
H38 -0.00017 0.00115 -0.00061
H39 0.00059 -0.00058 -0.00056
H40 0.00056 -0.00001 -0.00084
H41 -0.00294 -0.00052 -0.00230
H42 0.00003 0.00022 0.00004
Sc1 0.00199 -0.00855 0.01787
Sc2 -0.00047 -0.00169 0.00019
Sc3 0.00015 0.00056 0.00007
Sc4 -0.00013 0.00082 0.00043
Sc5 -0.00015 0.00020 -0.00004
Sc6 -0.00068 -0.00780 -0.01697
Sc7 -0.00038 -0.00403 -0.00003
Sc8 0.00030 -0.00020 0.00016
Sc9 -0.00017 -0.00078 0.00046
Sc10 0.00002 -0.00035 0.00007
Sb1 -0.00172 -0.01026 0.00069
Sb2 -0.00007 0.00015 -0.00042
Sb3 -0.00055 0.04272 -0.00189
Sb4 0.00009 0.00017 0.00048

Sb3 moved by -0.00109 -0.00158 0.01488; energy -48076.243857
H1 -0.00009 0.00000 -0.00003
H2 0.00014 0.00008 0.00005
H3 0.00026 -0.00007 0.00049
H4 0.00136 0.00218 0.00303
H5 -0.00002 0.00020 0.00012
H6 -0.00074 0.00009 -0.00077
H7 0.00230 -0.00009 -0.00092
H8 0.00059 0.00008 0.00578
H9 -0.00113 -0.00230 -0.00274
H10 -0.04412 -0.00073 0.01913
H11 -0.00028 -0.00014 0.00061
H12 -0.00014 -0.00005 -0.00003
H13 -0.00017 0.00021 0.00028
H14 0.00055 -0.00015 0.00043
H15 0.00016 0.00020 0.00020
H16 0.00016 -0.00037 0.00070
H17 -0.00039 0.00106 0.00181
H18 -0.00024 -0.00019 -0.00031
H19 0.00043 -0.00063 0.00165
H20 -0.00109 -0.00158 0.00289
H21 0.00022 0.00015 0.00006
H22 -0.00017 -0.00003 0.00004
H23 0.00021 0.00001 -0.00004
H24 0.00030 -0.00014 -0.00002
H25 -0.00016 0.00035 -0.00003
H26 -0.00044 0.00004 0.00031
H27 0.00146 0.00031 -0.00003
H28 0.00015 -0.00138 -0.00195
H29 0.00192 -0.00032 0.00105
H30 0.00013 -0.00015 0.00022
H31 -0.00004 0.00003 -0.00024
H32 -0.00007 -0.00006 0.00042
H33 0.00012 0.00004 0.00020
H34 0.00072 -0.00045 0.00186
H35 -0.00172 -0.00098 0.00034
H36 -0.00031 0.00015 0.00000
H37 0.00016 0.00053 0.00059
H38 -0.00093 0.00029 -0.00043
H39 0.00028 0.00080 -0.00201
H40 -0.00003 0.00047 0.00068
H41 -0.00184 0.00048 -0.00070
H42 0.00018 0.00022 0.00009
Sc1 0.00143 -0.00853 0.02644
Sc2 -0.00185 -0.00046 0.00268
Sc3 0.00020 0.00090 -0.00035
Sc4 0.00020 0.00005 0.00030
Sc5 -0.00019 0.00018 -0.00028
Sc6 0.00108 0.00667 0.02150
Sc7 0.00061 -0.00075 0.01244
Sc8 0.00027 -0.00053 -0.00039
Sc9 -0.00045 -0.00018 -0.00144
Sc10 -0.00025 -0.00032 -0.00001
Sb1 0.00012 -0.00098 0.00084
Sb2 -0.00061 0.00003 0.00041
Sb3 0.04238 0.00564 -0.09520
Sb4 -0.00060 0.00009 0.00051

Sb3 moved by 0.00109 0.00158 -0.01488; energy -48076.243893
H1 0.00006 0.00000 -0.00014
H2 0.00014 0.00009 -0.00005
H3 0.00026 -0.00007 0.00037
H4 0.00116 0.00199 0.00302
H5 0.00008 0.00020 0.00009
H6 -0.00088 0.00021 -0.00083
H7 -0.00236 0.00031 0.00042
H8 -0.00003 -0.00002 -0.00566
H9 -0.00087 -0.00211 -0.00255
H10 0.04394 0.00086 -0.01944
H11 -0.00028 -0.00002 -0.00003
H12 -0.00024 -0.00005 -0.00064
H13 -0.00072 0.00013 0.00000
H14 0.00067 -0.00012 0.00058
H15 0.00016 0.00013 0.00010
H16 0.00035 0.00034 -0.00038
H17 0.00032 -0.00135 -0.00208
H18 0.00066 0.00006 0.00004
H19 -0.00143 0.00188 -0.00397
H20 0.00067 0.00126 -0.00285
H21 0.00004 0.00016 0.00000
H22 0.00012 -0.00002 -0.00004
H23 0.00021 -0.00006 -0.00022
H24 0.00030 -0.00007 -0.00019
H25 -0.00031 0.00039 0.00015
H26 -0.00047 -0.00009 -0.00027
H27 0.00218 -0.00002 0.00083
H28 0.00002 0.00080 0.00161
H29 0.00229 0.00051 0.00193
H30 0.00026 -0.00031 0.00018
H31 -0.00006 -0.00021 -0.00119
H32 0.00003 -0.00006 -0.00041
H33 0.00012 0.00011 0.00010
H34 0.00015 -0.00045 0.00054
H35 -0.00201 0.00018 -0.00174
H36 -0.00031 0.00016 -0.00011
H37 0.00021 -0.00040 0.00006
H38 0.00056 0.00006 -0.00070
H39 0.00003 -0.00121 0.00166
H40 0.00079 -0.00015 -0.00172
H41 -0.00282 -0.00083 -0.00250
H42 -0.00011 0.00021 -0.00002
Sc1 -0.00033 0.00801 -0.02537
Sc2 0.00105 -0.00008 -0.00263
Sc3 0.00019 0.00023 0.00065
Sc4 -0.00049 -0.00012 0.00062
Sc5 -0.00011 0.00016 0.00028
Sc6 0.00013 -0.00608 -0.02169
Sc7 -0.00160 0.00012 -0.01187
Sc8 0.00025 0.00014 0.00059
Sc9 0.00011 -0.00003 0.00226
Sc10 0.00027 -0.00030 0.00026
Sb1 -0.00292 0.00089 -0.00013
Sb2 0.00065 0.00003 -0.00034
Sb3 -0.04068 -0.00542 0.09412
Sb4 0.00062 0.00002 -0.00047

Sb4 moved by 0.01499 0.00000 -0.00042; energy -48076.244035
H1 0.00017 -0.00014 -0.00024
H2 0.00060 0.00007 -0.00004
H3 0.00074 -0.00006 0.00039
H4 0.00125 0.00208 0.00303
H5 0.00103 0.00105 0.00199
H6 -0.00080 0.00015 -0.00081
H7 0.00091 -0.00155 0.00179
H8 0.00164 -0.00024 -0.00164
H9 -0.00100 -0.00220 -0.00266
H10 0.00006 0.00001 0.00035
H11 -0.00016 -0.00007 0.00121
H12 0.00178 0.00084 -0.00180
H13 -0.00044 0.00018 0.00016
H14 0.00061 -0.00013 0.00052
H15 0.00018 0.00016 0.00016
H16 0.00044 -0.00001 -0.00098
H17 0.00039 -0.00015 -0.00129
H18 0.00156 0.00021 -0.00176
H19 -0.00050 0.00061 -0.00113
H20 -0.00025 -0.00016 -0.00014
H21 0.00000 0.00021 -0.00004
H22 0.00018 0.00013 -0.00017
H23 0.00048 -0.00003 -0.00073
H24 0.00005 -0.00011 -0.00093
H25 -0.00024 0.00036 0.00006
H26 0.00866 -0.00001 0.00185
H27 0.00182 0.00015 0.00040
H28 0.00012 -0.00029 -0.00009
H29 0.00213 0.00009 0.00148
H30 0.00020 -0.00023 0.00019
H31 0.00008 -0.00006 -0.00060
H32 0.00097 -0.00090 0.00190
H33 -0.00019 0.00008 0.00041
H34 0.00045 -0.00047 0.00123
H35 -0.00189 -0.00041 -0.00069
H36 0.00164 -0.00073 -0.00152
H37 0.01438 0.00007 0.00007
H38 0.00082 0.00185 0.00148
H39 -0.00012 -0.00019 0.00061
H40 0.00038 0.00016 -0.00052
H41 -0.00236 -0.00017 -0.00158
H42 -0.00011 0.00014 -0.00004
Sc1 -0.00024 0.00004 0.00193
Sc2 0.00135 -0.00087 -0.00146
Sc3 -0.00101 0.00055 -0.00069
Sc4 0.01374 0.00911 0.00048
Sc5 0.00180 0.00180 0.00080
Sc6 -0.00060 0.00007 -0.00247
Sc7 0.00136 0.00029 -0.00141
Sc8 0.00165 -0.00019 -0.00027
Sc9 0.01349 -0.00913 0.00044
Sc10 0.00198 -0.00191 0.00094
Sb1 -0.00127 0.00001 -0.00020
Sb2 0.00739 0.00004 -0.00006
Sb3 0.00105 -0.00001 -0.00090
Sb4 -0.07632 -0.00013 0.00319

Sb4 moved by -0.01499 0.00000 0.00042; energy -48076.244047
H1 -0.00020 0.00015 0.00007
H2 -0.00032 0.00009 0.00002
H3 -0.00021 -0.00007 0.00046
H4 0.00126 0.00210 0.00301
H5 -0.00098 -0.00066 -0.00179
H6 -0.00081 0.00015 -0.00079
H7 -0.00099 0.00178 -0.00232
H8 -0.00109 0.00031 0.00159
H9 -0.00100 -0.00221 -0.00263
H10 -0.00018 0.00005 0.00013
H11 -0.00042 -0.00009 -0.00060
H12 -0.00218 -0.00094 0.00114
H13 -0.00044 0.00018 0.00014
H14 0.00061 -0.00014 0.00049
H15 0.00014 0.00017 0.00013
H16 0.00004 -0.00001 0.00126
H17 -0.00048 -0.00013 0.00104
H18 -0.00113 -0.00034 0.00148
H19 -0.00048 0.00060 -0.00111
H20 -0.00020 -0.00016 0.00018
H21 0.00026 0.00010 0.00010
H22 -0.00022 -0.00018 0.00017
H23 -0.00005 -0.00003 0.00047
H24 0.00054 -0.00010 0.00072
H25 -0.00022 0.00037 0.00005
H26 -0.00960 -0.00005 -0.00179
H27 0.00181 0.00015 0.00039
H28 0.00003 -0.00030 -0.00028
H29 0.00208 0.00009 0.00150
H30 0.00019 -0.00023 0.00021
H31 -0.00017 -0.00010 -0.00082
H32 -0.00103 0.00078 -0.00189
H33 0.00043 0.00007 -0.00013
H34 0.00045 -0.00046 0.00123
H35 -0.00186 -0.00041 -0.00069
H36 -0.00227 0.00105 0.00143
H37 -0.01415 0.00005 0.00055
H38 -0.00111 -0.00150 -0.00259
H39 0.00040 -0.00020 -0.00097
H40 0.00037 0.00016 -0.00049
H41 -0.00230 -0.00017 -0.00160
H42 0.00018 0.00028 0.00011
Sc1 0.00109 0.00003 -0.00158
Sc2 -0.00210 0.00029 0.00154
Sc3 0.00144 0.00057 0.00101
Sc4 -0.01298 -0.00850 0.00052
Sc5 -0.00208 -0.00137 -0.00085
Sc6 0.00159 0.00008 0.00183
Sc7 -0.00207 -0.00085 0.00162
Sc8 -0.00111 -0.00020 0.00056
Sc9 -0.01277 0.00824 0.00050
Sc10 -0.00192 0.00120 -0.00074
Sb1 -0.00155 -0.00011 0.00103
Sb2 -0.00738 0.00003 0.00008
Sb3 0.00077 0.00013 0.00035
Sb4 0.07441 0.00023 -0.00325

Sb4 moved by 0.00000 0.01500 -0.00002; energy -48076.244040
H1 0.00038 -0.00012 -0.00025
H2 0.00006 0.00022 0.00023
H3 0.00035 0.00007 0.00018
H4 0.00125 0.00208 0.00301
H5 0.00208 0.00181 0.00249
H6 -0.00081 0.00015 -0.00080
H7 -0.00125 0.00177 -0.00325
H8 -0.00198 0.00111 0.00180
H9 -0.00100 -0.00219 -0.00264
H10 -0.00058 -0.00007 0.00088
H11 -0.00026 0.00185 0.00028
H12 0.00117 0.00105 -0.00285
H13 -0.00043 0.00017 0.00015
H14 0.00060 -0.00014 0.00051
H15 0.00015 -0.00088 0.00012
H16 0.00027 0.00185 0.00014
H17 -0.00005 -0.00080 -0.00010
H18 0.00248 0.00098 -0.00195
H19 -0.00049 0.00060 -0.00111
H20 -0.00024 0.00155 0.00000
H21 -0.00024 -0.00007 -0.00013
H22 -0.00044 -0.00018 0.00020
H23 0.00021 -0.00088 -0.00015
H24 0.00031 0.00238 -0.00011
H25 -0.00024 0.00036 0.00005
H26 -0.00049 -0.00102 0.00000
H27 0.00182 0.00014 0.00040
H28 0.00007 -0.00115 -0.00015
H29 0.00210 0.00009 0.00149
H30 0.00019 -0.00023 0.00021
H31 0.00048 -0.00020 -0.00137
H32 -0.00207 0.00156 -0.00241
H33 0.00011 0.00229 0.00015
H34 0.00045 -0.00046 0.00122
H35 -0.00187 -0.00042 -0.00069
H36 -0.00169 0.00124 0.00243
H37 0.00018 -0.00185 0.00033
H38 0.00105 0.00185 0.00246
H39 0.00015 0.00206 -0.00018
H40 0.00037 0.00017 -0.00050
H41 -0.00233 -0.00016 -0.00159
H42 0.00044 -0.00003 0.00022
Sc1 0.00039 -0.00259 0.00013
Sc2 -0.00073 0.00395 -0.00900
Sc3 0.00019 -0.00287 0.00019
Sc4 0.01248 0.00153 0.00148
Sc5 0.00044 0.00538 -0.01175
Sc6 0.00047 0.00308 -0.00036
Sc7 0.00004 0.00368 0.00889
Sc8 0.00027 0.00216 0.00014
Sc9 -0.01223 0.00089 -0.00051
Sc10 -0.00055 0.00540 0.01218
Sb1 -0.00174 -0.00017 0.00039
Sb2 0.00004 0.03865 -0.00001
Sb3 0.00124 -0.00005 -0.00021
Sb4 -0.00055 -0.07562 -0.00007

Sb4 moved by 0.00000 -0.01500 0.00002; energy -48076.244039
H1 -0.00041 0.00014 0.00010
H2 0.00022 -0.00006 -0.00025
H3 0.00018 -0.00020 0.00067
H4 0.00126 0.00210 0.00303
H5 -0.00201 -0.00143 -0.00229
H6 -0.00081 0.00015 -0.00081
H7 0.00116 -0.00154 0.00274
H8 0.00255 -0.00103 -0.00184
H9 -0.00100 -0.00221 -0.00265
H10 0.00047 0.00014 -0.00042
H11 -0.00027 -0.00202 0.00028
H12 -0.00157 -0.00114 0.00217
H13 -0.00044 0.00019 0.00016
H14 0.00061 -0.00013 0.00050
H15 0.00017 0.00121 0.00013
H16 0.00026 -0.00187 0.00016
H17 -0.00006 0.00052 -0.00009
H18 -0.00204 -0.00113 0.00169
H19 -0.00049 0.00061 -0.00113
H20 -0.00023 -0.00186 0.00001
H21 0.00051 0.00039 0.00020
H22 0.00038 0.00012 -0.00019
H23 0.00021 0.00082 -0.00016
H24 0.00031 -0.00259 -0.00010
H25 -0.00023 0.00037 0.00006
H26 -0.00047 0.00096 0.00002
H27 0.00182 0.00016 0.00040
H28 0.00007 0.00055 -0.00016
H29 0.00211 0.00010 0.00149
H30 0.00020 -0.00023 0.00020
H31 -0.00057 0.00002 -0.00006
H32 0.00204 -0.00166 0.00241
H33 0.00012 -0.00214 0.00015
H34 0.00045 -0.00047 0.00124
H35 -0.00188 -0.00041 -0.00069
H36 0.00106 -0.00094 -0.00255
H37 0.00018 0.00197 0.00032
H38 -0.00136 -0.00150 -0.00355
H39 0.00014 -0.00245 -0.00018
H40 0.00038 0.00016 -0.00051
H41 -0.00233 -0.00017 -0.00159
H42 -0.00036 0.00044 -0.00014
Sc1 0.00040 0.00267 0.00016
Sc2 0.00002 -0.00412 0.00867
Sc3 0.00020 0.00400 0.00015
Sc4 -0.01239 -0.00115 -0.00051
Sc5 -0.00074 -0.00546 0.01215
Sc6 0.00047 -0.00293 -0.00033
Sc7 -0.00070 -0.00464 -0.00910
Sc8 0.00026 -0.00255 0.00015
Sc9 0.01230 -0.00156 0.00141
Sc10 0.00059 -0.00560 -0.01152
Sb1 -0.00108 0.00005 0.00047
Sb2 0.00004 -0.03857 0.00007
Sb3 0.00057 0.00019 -0.00031
Sb4 -0.00023 0.07571 -0.00003

Sb4 moved by -0.00109 -0.00158 0.01488; energy -48076.243706
H1 -0.00144 0.00021 0.00068
H2 0.00041 0.00011 0.00027
H3 0.00050 -0.00010 0.00074
H4 0.00126 0.00212 0.00305
H5 0.00246 0.00230 0.00102
H6 -0.00078 0.00014 -0.00075
H7 0.00122 -0.00130 0.00146
H8 -0.00172 0.00133 0.00014
H9 -0.00102 -0.00224 -0.00265
H10 -0.00163 0.00001 0.00089
H11 0.00004 -0.00029 -0.00092
H12 -0.00205 -0.00082 0.00077
H13 -0.00041 0.00017 0.00006
H14 0.00056 -0.00014 0.00046
H15 0.00137 0.00028 0.00311
H16 -0.00005 -0.00021 -0.00088
H17 -0.00131 -0.00007 0.00408
H18 -0.00225 -0.00158 0.00041
H19 -0.00043 0.00058 -0.00100
H20 -0.00155 -0.00033 0.00008
H21 0.00157 0.00038 0.00072
H22 -0.00142 -0.00024 0.00076
H23 -0.00084 0.00009 0.00271
H24 -0.00124 -0.00039 -0.00011
H25 -0.00023 0.00037 0.00002
H26 0.00035 0.00007 -0.00098
H27 0.00176 0.00015 0.00040
H28 0.00116 -0.00020 0.00263
H29 0.00202 0.00009 0.00152
H30 0.00020 -0.00025 0.00021
H31 -0.00171 -0.00003 0.00008
H32 0.00286 -0.00250 0.00145
H33 0.00134 -0.00019 0.00042
H34 0.00040 -0.00041 0.00113
H35 -0.00181 -0.00040 -0.00073
H36 -0.00184 0.00069 0.00052
H37 -0.00131 0.00026 -0.00140
H38 0.00086 0.00125 0.00053
H39 0.00112 -0.00043 -0.00022
H40 0.00036 0.00018 -0.00040
H41 -0.00229 -0.00017 -0.00164
H42 0.00150 0.00006 0.00069
Sc1 0.00130 0.00032 0.00062
Sc2 -0.00078 -0.00898 0.01673
Sc3 0.00029 0.00098 -0.00152
Sc4 -0.00159 -0.00034 0.00853
Sc5 0.00086 -0.01404 0.02103
Sc6 -0.00193 -0.00025 -0.00080
Sc7 -0.00083 0.00779 0.01520
Sc8 -0.00112 -0.00050 -0.00043
Sc9 0.00105 -0.00005 0.00872
Sc10 0.00114 0.01274 0.01831
Sb1 -0.00088 0.00040 0.00093
Sb2 -0.00034 -0.00410 0.00927
Sb3 0.00139 -0.00038 0.00025
Sb4 0.00548 0.00785 -0.11596

Sb4 moved by 0.00109 0.00158 -0.01488; energy -48076.243763
H1 0.00139 -0.00020 -0.00084
H2 -0.00013 0.00004 -0.00028
H3 0.00003 -0.00004 0.00011
H4 0.00125 0.00207 0.00299
H5 -0.00238 -0.00189 -0.00082
H6 -0.00084 0.00015 -0.00085
H7 -0.00131 0.00153 -0.00197
H8 0.00229 -0.00128 -0.00014
H9 -0.00098 -0.00217 -0.00264
H10 0.00149 0.00006 -0.00040
H11 -0.00061 0.00013 0.00149
H12 0.00163 0.00070 -0.00143
H13 -0.00047 0.00020 0.00024
H14 0.00066 -0.00014 0.00055
H15 -0.00104 0.00006 -0.00277
H16 0.00053 0.00019 0.00124
H17 0.00121 -0.00021 -0.00440
H18 0.00272 0.00147 -0.00065
H19 -0.00055 0.00063 -0.00123
H20 0.00112 0.00003 -0.00003
H21 -0.00129 -0.00007 -0.00065
H22 0.00136 0.00020 -0.00076
H23 0.00125 -0.00014 -0.00294
H24 0.00180 0.00017 -0.00011
H25 -0.00024 0.00036 0.00009
H26 -0.00128 -0.00013 0.00100
H27 0.00188 0.00016 0.00039
H28 -0.00103 -0.00040 -0.00300
H29 0.00219 0.00009 0.00146
H30 0.00019 -0.00021 0.00019
H31 0.00160 -0.00015 -0.00149
H32 -0.00287 0.00235 -0.00144
H33 -0.00107 0.00033 -0.00014
H34 0.00050 -0.00051 0.00133
H35 -0.00193 -0.00042 -0.00065
H36 0.00121 -0.00037 -0.00063
H37 0.00170 -0.00014 0.00210
H38 -0.00116 -0.00089 -0.00160
H39 -0.00086 0.00005 -0.00012
H40 0.00040 0.00015 -0.00061
H41 -0.00238 -0.00017 -0.00154
H42 -0.00141 0.00037 -0.00062
Sc1 -0.00047 -0.00024 -0.00039
Sc2 0.00009 0.00915 -0.01787
Sc3 0.00012 0.00015 0.00188
Sc4 0.00122 0.00018 -0.00768
Sc5 -0.00120 0.01363 -0.01975
Sc6 0.00294 0.00040 0.00015
Sc7 0.00018 -0.00898 -0.01594
Sc8 0.00161 0.00011 0.00061
Sc9 -0.00145 -0.00006 -0.00795
Sc10 -0.00113 -0.01275 -0.01706
Sb1 -0.00192 -0.00051 -0.00008
Sb2 0.00034 0.00417 -0.00915
Sb3 0.00045 0.00050 -0.00079
Sb4 -0.00534 -0.00772 0.11582
```

The force constants are Φ(iα, jβ) = −ΔF(jβ)/Δu(iα), with the forces at rest taken off. In the first cell the force on H1 changes by -0.45018 eV/Å along its shift, so its spring that way is 0.45018/0.015 = 30.012 eV/Å² from this one sense. The two senses are averaged, and symmetry supplies the other atoms.

An exact Φ is symmetric, and each row sums to zero over the atoms, since moving the whole crystal costs nothing. The raw one is asymmetric by 0.0015 eV/Å² in root mean square and 0.036 at most, and its sums miss zero by up to 0.015. Both faults were taken out. That repair, weighted by the masses and applied to a mode's eigenvector, measures the mode's noise, which is taken as no less than the root-mean-square asymmetry divided by the mode's mean mass, weighted by the squared displacements. For the lowest mode its size is 0.00451 eV/Å²/amu, which is worth 521.47 × √0.00451 = 35.0 cm⁻¹. A mode whose frequency is under its own noise can't be told from zero.

Each site's own block of Φ gives the springs that hold it when all other atoms stand still, and the frequencies at which it would rattle alone:

| Site | Atoms | Principal springs (eV/Å²) | Lone frequencies (cm⁻¹) |
| --- | --- | --- | --- |
| H1 | 1 | 0.33 1.76 31.67 | 297 690 2923 |
| H2 | 1 | 1.07 3.82 5.06 | 538 1016 1168 |
| H3 | 1 | 1.05 3.99 5.26 | 533 1037 1192 |
| H4 | 1 | 0.13 0.21 35.42 | 187 236 3091 |
| H5 | 1 | 3.42 3.55 5.90 | 960 978 1261 |
| H6 | 1 | 0.11 0.14 35.99 | 174 197 3116 |
| H7 | 1 | 1.47 5.98 6.26 | 631 1270 1299 |
| H8 | 1 | 3.56 3.91 5.00 | 980 1027 1162 |
| H9 | 1 | 0.06 0.14 35.67 | 130 197 3102 |
| H10 | 1 | 1.05 1.95 10.30 | 532 724 1667 |
| H11 | 1 | 1.50 8.01 9.32 | 635 1470 1585 |
| H12 | 1 | 2.50 3.70 5.46 | 821 999 1213 |
| H13 | 1 | 0.14 0.16 35.61 | 192 207 3099 |
| H14 | 1 | 0.10 0.15 35.98 | 167 201 3116 |
| H15 | 1 | 2.33 4.38 6.14 | 792 1087 1287 |
| H16 | 1 | 1.69 6.15 8.45 | 676 1288 1510 |
| H17 | 1 | 1.95 6.78 6.84 | 724 1352 1358 |
| H18 | 1 | 3.56 3.94 4.98 | 980 1032 1159 |
| H19 | 1 | 0.09 0.20 35.95 | 155 232 3114 |
| H20 | 1 | 1.95 6.77 6.86 | 726 1352 1360 |
| H21 | 1 | 0.32 1.84 31.62 | 294 705 2921 |
| H22 | 1 | 0.32 1.89 31.58 | 295 715 2919 |
| H23 | 1 | 2.18 4.75 6.37 | 767 1132 1311 |
| H24 | 1 | 2.21 4.78 6.38 | 772 1136 1312 |
| H25 | 1 | 0.12 0.22 35.64 | 183 242 3101 |
| H26 | 1 | 1.50 8.03 9.34 | 635 1472 1587 |
| H27 | 1 | 0.06 0.11 35.45 | 129 173 3092 |
| H28 | 1 | 2.28 3.79 4.52 | 785 1011 1104 |
| H29 | 1 | 0.06 0.08 35.50 | 127 151 3095 |
| H30 | 1 | 0.16 0.34 35.37 | 206 305 3089 |
| H31 | 1 | 1.04 1.94 10.27 | 530 723 1664 |
| H32 | 1 | 3.40 3.55 5.87 | 958 978 1259 |
| H33 | 1 | 2.33 4.41 6.15 | 793 1091 1288 |
| H34 | 1 | 0.15 0.20 35.54 | 199 233 3096 |
| H35 | 1 | 0.07 0.15 35.38 | 134 201 3089 |
| H36 | 1 | 2.46 3.76 5.46 | 815 1007 1214 |
| H37 | 1 | 1.70 6.13 8.42 | 677 1286 1507 |
| H38 | 1 | 1.49 5.94 6.22 | 633 1266 1296 |
| H39 | 1 | 2.29 3.80 4.51 | 786 1012 1103 |
| H40 | 1 | 0.15 0.17 35.74 | 198 212 3105 |
| H41 | 1 | 0.07 0.11 35.54 | 135 176 3096 |
| H42 | 1 | 0.34 1.82 31.67 | 302 702 2923 |
| Sc1 | 1 | 11.59 12.89 13.04 | 265 279 281 |
| Sc2 | 1 | 7.20 11.84 13.57 | 209 268 287 |
| Sc3 | 1 | 12.41 12.49 13.62 | 274 275 287 |
| Sc4 | 1 | 4.32 11.01 15.85 | 162 258 310 |
| Sc5 | 1 | 7.81 11.58 12.45 | 217 265 274 |
| Sc6 | 1 | 11.62 12.81 12.93 | 265 278 280 |
| Sc7 | 1 | 7.28 11.84 13.58 | 210 268 287 |
| Sc8 | 1 | 12.49 12.57 13.77 | 275 276 289 |
| Sc9 | 1 | 4.30 11.06 15.78 | 161 259 309 |
| Sc10 | 1 | 7.92 11.61 12.39 | 219 265 274 |
| Sb1 | 1 | 2.78 5.17 12.00 | 79 107 164 |
| Sb2 | 1 | 5.01 5.04 7.79 | 106 106 132 |
| Sb3 | 1 | 2.84 5.55 12.05 | 80 111 164 |
| Sb4 | 1 | 5.02 5.05 7.79 | 106 106 132 |

### The modes

Dividing Φ by the square roots of the two masses gives the dynamical matrix, whose eigenvalues are the squared frequencies. Three are the crystal's rigid translations, which leaves 165 optical modes. The matrix was first split by the point group's representations, so that each mode has a label however close two frequencies lie. By symmetry the optical modes are 165A, allowed in both Raman and infrared spectra.

For the highest mode the eigenvalue is 71.3033 eV/Å²/amu, and 521.47 × √71.3033 = 4403.4 cm⁻¹. The number of atoms that take part is the inverse of the sum of the squares of their shares of the kinetic energy.

| Mode | cm⁻¹ | THz | Symmetry | Allowed in | Atoms taking part | Kinetic energy and motion |
| --- | --- | --- | --- | --- | --- | --- |
| 1 | 30.1 | 0.90 | A | Raman and infrared | 11.2 | Sb 47%, Sc 29%, H 24% |
| 2 | 36.9 | 1.11 | A | Raman and infrared | 14.4 | H 76%, Sb 15%; shifts H₂ groups |
| 3 | 55.1 | 1.65 | A | Raman and infrared | 7.3 | Sb 62%, H 23% |
| 4 | 61.5 | 1.84 | A | Raman and infrared | 4.1 | Sb 56%, H 40% |
| 5 | 64.2 | 1.93 | A | Raman and infrared | 4.6 | Sb 56%, H 41% |
| 6 | 72.9 | 2.19 | A | Raman and infrared | 9.2 | H 58%, Sb 39% |
| 7 | 74.1 | 2.22 | A | Raman and infrared | 5.5 | Sb 58%, H 39% |
| 8 | 78.6 | 2.36 | A | Raman and infrared | 11.5 | H 93%; shifts H₂ groups |
| 9 | 83.0 | 2.49 | A | Raman and infrared | 13.0 | Sc 51%, Sb 35% |
| 10 | 84.9 | 2.55 | A | Raman and infrared | 8.6 | H 99%; turns H₂ groups |
| 11 | 89.3 | 2.68 | A | Raman and infrared | 6.2 | Sb 51%, Sc 43% |
| 12 | 91.4 | 2.74 | A | Raman and infrared | 7.7 | Sb 66%, Sc 23% |
| 13 | 97.5 | 2.92 | A | Raman and infrared | 9.7 | Sc 61%, Sb 34% |
| 14 | 100.8 | 3.02 | A | Raman and infrared | 6.2 | Sb 75%, Sc 19% |
| 15 | 102.1 | 3.06 | A | Raman and infrared | 2.7 | Sb 87% |
| 16 | 103.2 | 3.10 | A | Raman and infrared | 11.1 | H 47%, Sb 45% |
| 17 | 105.2 | 3.15 | A | Raman and infrared | 9.5 | H 80%, Sb 16% |
| 18 | 107.5 | 3.22 | A | Raman and infrared | 10.3 | H 51%, Sb 39% |
| 19 | 109.0 | 3.27 | A | Raman and infrared | 9.2 | H 89% |
| 20 | 118.8 | 3.56 | A | Raman and infrared | 20.6 | H 57%, Sc 31% |
| 21 | 120.3 | 3.61 | A | Raman and infrared | 13.2 | Sc 74%, Sb 19% |
| 22 | 121.6 | 3.65 | A | Raman and infrared | 9.4 | H 54%, Sc 38% |
| 23 | 127.8 | 3.83 | A | Raman and infrared | 5.0 | H 91%; shifts H₂ groups |
| 24 | 133.3 | 4.00 | A | Raman and infrared | 2.1 | Sb 97% |
| 25 | 133.7 | 4.01 | A | Raman and infrared | 5.8 | Sc 74%, Sb 18% |
| 26 | 136.2 | 4.08 | A | Raman and infrared | 11.3 | H 90%; shifts H₂ groups |
| 27 | 140.4 | 4.21 | A | Raman and infrared | 9.3 | H 97%; shifts H₂ groups |
| 28 | 148.6 | 4.46 | A | Raman and infrared | 8.3 | H 92% |
| 29 | 150.3 | 4.51 | A | Raman and infrared | 7.2 | Sc 72%, Sb 17% |
| 30 | 154.8 | 4.64 | A | Raman and infrared | 9.7 | H 96% |
| 31 | 161.3 | 4.84 | A | Raman and infrared | 5.4 | H 98%; shifts H₂ groups |
| 32 | 166.4 | 4.99 | A | Raman and infrared | 10.0 | H 92%; shifts H₂ groups |
| 33 | 168.4 | 5.05 | A | Raman and infrared | 10.6 | H 89% |
| 34 | 169.7 | 5.09 | A | Raman and infrared | 13.6 | H 69%, Sc 28% |
| 35 | 173.1 | 5.19 | A | Raman and infrared | 6.6 | Sc 74%, H 23% |
| 36 | 177.0 | 5.31 | A | Raman and infrared | 15.2 | H 49%, Sc 46% |
| 37 | 180.1 | 5.40 | A | Raman and infrared | 5.5 | Sc 93% |
| 38 | 181.7 | 5.45 | A | Raman and infrared | 8.1 | H 91% |
| 39 | 186.6 | 5.59 | A | Raman and infrared | 14.4 | H 81%, Sc 17% |
| 40 | 190.5 | 5.71 | A | Raman and infrared | 8.5 | Sc 59%, Sb 23%, H 18% |
| 41 | 191.1 | 5.73 | A | Raman and infrared | 5.5 | Sc 84% |
| 42 | 193.1 | 5.79 | A | Raman and infrared | 18.8 | H 59%, Sc 38% |
| 43 | 196.0 | 5.88 | A | Raman and infrared | 7.2 | Sc 78% |
| 44 | 199.3 | 5.98 | A | Raman and infrared | 6.3 | Sc 90% |
| 45 | 201.5 | 6.04 | A | Raman and infrared | 15.9 | H 82%, Sc 17%; shifts H₂ groups |
| 46 | 203.2 | 6.09 | A | Raman and infrared | 12.5 | H 77%, Sc 22% |
| 47 | 206.2 | 6.18 | A | Raman and infrared | 11.0 | H 86%; turns H₂ groups |
| 48 | 212.4 | 6.37 | A | Raman and infrared | 10.0 | H 92%; turns H₂ groups |
| 49 | 215.3 | 6.46 | A | Raman and infrared | 11.5 | H 78%, Sc 21% |
| 50 | 221.0 | 6.62 | A | Raman and infrared | 4.4 | Sc 98% |
| 51 | 222.7 | 6.68 | A | Raman and infrared | 3.4 | Sc 88% |
| 52 | 224.3 | 6.72 | A | Raman and infrared | 16.0 | H 51%, Sc 46% |
| 53 | 225.5 | 6.76 | A | Raman and infrared | 2.2 | Sc 97% |
| 54 | 228.8 | 6.86 | A | Raman and infrared | 10.9 | H 90%; turns H₂ groups |
| 55 | 229.6 | 6.88 | A | Raman and infrared | 2.8 | Sc 92% |
| 56 | 230.5 | 6.91 | A | Raman and infrared | 12.1 | H 55%, Sc 42% |
| 57 | 233.5 | 7.00 | A | Raman and infrared | 2.6 | Sc 96% |
| 58 | 234.1 | 7.02 | A | Raman and infrared | 3.2 | Sc 82%, H 18% |
| 59 | 239.0 | 7.16 | A | Raman and infrared | 7.1 | H 96%; shifts H₂ groups |
| 60 | 240.9 | 7.22 | A | Raman and infrared | 11.2 | H 88%; turns H₂ groups |
| 61 | 247.0 | 7.40 | A | Raman and infrared | 6.1 | H 96%; turns H₂ groups |
| 62 | 251.8 | 7.55 | A | Raman and infrared | 10.6 | H 97%; shifts H₂ groups |
| 63 | 258.0 | 7.74 | A | Raman and infrared | 12.1 | H 98%; shifts H₂ groups |
| 64 | 264.3 | 7.92 | A | Raman and infrared | 10.6 | H 98%; turns H₂ groups |
| 65 | 270.3 | 8.10 | A | Raman and infrared | 10.9 | H 92%; shifts H₂ groups |
| 66 | 280.5 | 8.41 | A | Raman and infrared | 10.3 | Sc 74%, H 26% |
| 67 | 288.4 | 8.65 | A | Raman and infrared | 16.1 | H 60%, Sc 40% |
| 68 | 291.3 | 8.73 | A | Raman and infrared | 17.8 | Sc 61%, H 38% |
| 69 | 294.8 | 8.84 | A | Raman and infrared | 5.1 | Sc 60%, H 40% |
| 70 | 298.4 | 8.95 | A | Raman and infrared | 9.2 | H 71%, Sc 28% |
| 71 | 298.5 | 8.95 | A | Raman and infrared | 4.4 | Sc 96% |
| 72 | 307.1 | 9.21 | A | Raman and infrared | 6.4 | H 97%; shifts H₂ groups |
| 73 | 309.8 | 9.29 | A | Raman and infrared | 2.1 | Sc 97% |
| 74 | 311.3 | 9.33 | A | Raman and infrared | 14.7 | H 69%, Sc 31%; shifts H₂ groups |
| 75 | 312.2 | 9.36 | A | Raman and infrared | 7.7 | Sc 88% |
| 76 | 313.5 | 9.40 | A | Raman and infrared | 8.1 | Sc 77%, H 22% |
| 77 | 323.8 | 9.71 | A | Raman and infrared | 7.9 | H 82%, Sc 17%; shifts H₂ groups |
| 78 | 337.5 | 10.12 | A | Raman and infrared | 5.1 | H 62%, Sc 38% |
| 79 | 339.1 | 10.17 | A | Raman and infrared | 6.7 | Sc 57%, H 43% |
| 80 | 359.4 | 10.78 | A | Raman and infrared | 4.3 | H 95%; shifts H₂ groups |
| 81 | 472.6 | 14.17 | A | Raman and infrared | 1.7 | H 94% |
| 82 | 477.5 | 14.31 | A | Raman and infrared | 1.8 | H 94% |
| 83 | 490.0 | 14.69 | A | Raman and infrared | 2.4 | H 97%; shifts H₂ groups |
| 84 | 499.9 | 14.99 | A | Raman and infrared | 2.4 | H 99% |
| 85 | 517.6 | 15.52 | A | Raman and infrared | 2.4 | H 97%; shifts H₂ groups |
| 86 | 542.5 | 16.26 | A | Raman and infrared | 2.0 | H 99% |
| 87 | 569.4 | 17.07 | A | Raman and infrared | 2.6 | H 96% |
| 88 | 578.0 | 17.33 | A | Raman and infrared | 7.0 | H 99% |
| 89 | 587.3 | 17.61 | A | Raman and infrared | 2.7 | H 97% |
| 90 | 615.6 | 18.46 | A | Raman and infrared | 5.6 | H 98% |
| 91 | 656.7 | 19.69 | A | Raman and infrared | 2.7 | H 98% |
| 92 | 703.0 | 21.08 | A | Raman and infrared | 6.2 | H 99% |
| 93 | 713.2 | 21.38 | A | Raman and infrared | 7.6 | H 98% |
| 94 | 719.6 | 21.57 | A | Raman and infrared | 2.1 | H 99%; stretches Sc–H |
| 95 | 727.9 | 21.82 | A | Raman and infrared | 2.8 | H 99% |
| 96 | 738.0 | 22.13 | A | Raman and infrared | 3.3 | H 99%; stretches Sc–H |
| 97 | 748.9 | 22.45 | A | Raman and infrared | 3.9 | H 98% |
| 98 | 763.2 | 22.88 | A | Raman and infrared | 3.7 | H 99% |
| 99 | 769.3 | 23.06 | A | Raman and infrared | 5.8 | H 99% |
| 100 | 770.4 | 23.10 | A | Raman and infrared | 2.1 | H 99% |
| 101 | 786.0 | 23.56 | A | Raman and infrared | 3.8 | H 100% |
| 102 | 811.9 | 24.34 | A | Raman and infrared | 3.0 | H 98% |
| 103 | 828.2 | 24.83 | A | Raman and infrared | 6.8 | H 99% |
| 104 | 863.0 | 25.87 | A | Raman and infrared | 5.7 | H 97% |
| 105 | 874.8 | 26.23 | A | Raman and infrared | 4.1 | H 100%; turns H₂ groups |
| 106 | 894.3 | 26.81 | A | Raman and infrared | 4.4 | H 100%; turns H₂ groups |
| 107 | 896.9 | 26.89 | A | Raman and infrared | 4.5 | H 97%; stretches Sc–H |
| 108 | 934.3 | 28.01 | A | Raman and infrared | 4.4 | H 100%; stretches Sc–H |
| 109 | 945.2 | 28.34 | A | Raman and infrared | 4.3 | H 100%; stretches Sc–H |
| 110 | 961.9 | 28.84 | A | Raman and infrared | 3.0 | H 98%; stretches Sc–H |
| 111 | 964.7 | 28.92 | A | Raman and infrared | 2.3 | H 100%; stretches Sc–H |
| 112 | 969.5 | 29.07 | A | Raman and infrared | 5.4 | H 99%; stretches Sc–H |
| 113 | 976.8 | 29.28 | A | Raman and infrared | 5.9 | H 98%; stretches Sc–H |
| 114 | 979.5 | 29.37 | A | Raman and infrared | 2.9 | H 99%; stretches Sc–H |
| 115 | 984.5 | 29.51 | A | Raman and infrared | 2.7 | H 100%; stretches Sc–H |
| 116 | 1030.2 | 30.88 | A | Raman and infrared | 2.8 | H 100%; stretches Sc–H |
| 117 | 1035.4 | 31.04 | A | Raman and infrared | 3.5 | H 100%; stretches Sc–H |
| 118 | 1038.4 | 31.13 | A | Raman and infrared | 2.9 | H 100%; stretches Sc–H |
| 119 | 1051.4 | 31.52 | A | Raman and infrared | 4.2 | H 100%; stretches Sc–H |
| 120 | 1061.6 | 31.83 | A | Raman and infrared | 4.7 | H 98%; stretches Sc–H |
| 121 | 1071.3 | 32.12 | A | Raman and infrared | 6.1 | H 99%; stretches Sc–H |
| 122 | 1071.4 | 32.12 | A | Raman and infrared | 8.1 | H 99%; stretches Sc–H |
| 123 | 1076.5 | 32.27 | A | Raman and infrared | 7.4 | H 100%; stretches Sc–H |
| 124 | 1086.6 | 32.58 | A | Raman and infrared | 3.7 | H 99%; stretches Sc–H |
| 125 | 1093.2 | 32.77 | A | Raman and infrared | 3.7 | H 99%; stretches Sc–H |
| 126 | 1121.5 | 33.62 | A | Raman and infrared | 9.1 | H 98%; stretches Sc–H |
| 127 | 1136.9 | 34.08 | A | Raman and infrared | 4.1 | H 99%; stretches Sc–H |
| 128 | 1139.5 | 34.16 | A | Raman and infrared | 2.1 | H 99%; stretches Sc–H |
| 129 | 1149.8 | 34.47 | A | Raman and infrared | 5.6 | H 100%; stretches Sc–H |
| 130 | 1154.8 | 34.62 | A | Raman and infrared | 3.6 | H 100%; stretches Sc–H |
| 131 | 1183.1 | 35.47 | A | Raman and infrared | 3.9 | H 99%; stretches Sc–H |
| 132 | 1199.6 | 35.96 | A | Raman and infrared | 4.4 | H 99%; stretches Sc–H |
| 133 | 1212.1 | 36.34 | A | Raman and infrared | 6.7 | H 99%; stretches Sc–H |
| 134 | 1233.4 | 36.98 | A | Raman and infrared | 2.3 | H 99%; stretches Sc–H |
| 135 | 1259.0 | 37.74 | A | Raman and infrared | 5.1 | H 99%; stretches Sc–H |
| 136 | 1274.7 | 38.22 | A | Raman and infrared | 4.5 | H 99%; stretches Sc–H |
| 137 | 1301.8 | 39.03 | A | Raman and infrared | 2.6 | H 99%; stretches Sc–H |
| 138 | 1305.7 | 39.14 | A | Raman and infrared | 4.5 | H 99%; stretches Sc–H |
| 139 | 1348.9 | 40.44 | A | Raman and infrared | 7.2 | H 100%; stretches Sc–H |
| 140 | 1350.8 | 40.50 | A | Raman and infrared | 7.2 | H 100%; stretches Sc–H |
| 141 | 1355.5 | 40.64 | A | Raman and infrared | 5.0 | H 100%; stretches Sc–H |
| 142 | 1356.9 | 40.68 | A | Raman and infrared | 2.4 | H 99%; stretches Sc–H |
| 143 | 1365.6 | 40.94 | A | Raman and infrared | 6.7 | H 100%; stretches Sc–H |
| 144 | 1378.9 | 41.34 | A | Raman and infrared | 3.3 | H 100%; stretches Sc–H |
| 145 | 1402.0 | 42.03 | A | Raman and infrared | 4.0 | H 100%; stretches Sc–H |
| 146 | 1406.5 | 42.17 | A | Raman and infrared | 4.8 | H 100%; stretches Sc–H |
| 147 | 1417.0 | 42.48 | A | Raman and infrared | 4.0 | H 100%; stretches Sc–H |
| 148 | 1425.5 | 42.74 | A | Raman and infrared | 5.8 | H 100%; stretches Sc–H |
| 149 | 1473.7 | 44.18 | A | Raman and infrared | 2.5 | H 99%; stretches Sc–H |
| 150 | 1489.0 | 44.64 | A | Raman and infrared | 4.3 | H 99%; stretches Sc–H |
| 151 | 1496.3 | 44.86 | A | Raman and infrared | 3.0 | H 99%; stretches Sc–H |
| 152 | 1532.8 | 45.95 | A | Raman and infrared | 2.7 | H 100%; stretches Sc–H |
| 153 | 1608.9 | 48.23 | A | Raman and infrared | 2.9 | H 99%; stretches Sc–H |
| 154 | 1658.5 | 49.72 | A | Raman and infrared | 3.5 | H 99%; stretches Sc–H |
| 155 | 1669.6 | 50.05 | A | Raman and infrared | 1.7 | H 99%; stretches Sb–H |
| 156 | 1676.2 | 50.25 | A | Raman and infrared | 1.7 | H 99%; stretches Sb–H |
| 157 | 4113.0 | 123.30 | A | Raman and infrared | 3.5 | H 100%; stretches H–H |
| 158 | 4119.0 | 123.48 | A | Raman and infrared | 3.5 | H 100%; stretches H–H |
| 159 | 4366.9 | 130.92 | A | Raman and infrared | 2.2 | H 100%; stretches H–H |
| 160 | 4371.0 | 131.04 | A | Raman and infrared | 4.9 | H 100%; stretches H–H |
| 161 | 4372.1 | 131.07 | A | Raman and infrared | 3.8 | H 100%; stretches H–H |
| 162 | 4374.1 | 131.13 | A | Raman and infrared | 3.0 | H 100%; stretches H–H |
| 163 | 4383.2 | 131.40 | A | Raman and infrared | 4.0 | H 100%; stretches H–H |
| 164 | 4384.3 | 131.44 | A | Raman and infrared | 4.2 | H 100%; stretches H–H |
| 165 | 4403.4 | 132.01 | A | Raman and infrared | 2.1 | H 100%; stretches H–H |

The modes at 30 cm⁻¹ (A), 37 cm⁻¹ (A) and 62 cm⁻¹ (A) can't be told from zero, as the noise in the force constants is worth up to 69 cm⁻¹ there.

The eigenvectors of the lowest and highest modes follow, weighted by mass and of unit length, with one partner of any degenerate set:

| Atom | 30 cm⁻¹ (A) | 37 cm⁻¹ (A) | 55 cm⁻¹ (A) | 4384 cm⁻¹ (A) | 4403 cm⁻¹ (A) |
| --- | --- | --- | --- | --- | --- |
| H1 | 0.035 0.008 0.006 | 0.004 -0.012 0.000 | -0.006 -0.022 0.002 | 0.003 0.000 0.000 | -0.001 0.000 0.000 |
| H2 | 0.032 0.003 -0.004 | 0.009 -0.006 -0.007 | 0.001 -0.023 0.001 | 0.000 0.000 0.000 | 0.000 0.000 0.000 |
| H3 | 0.028 -0.003 -0.006 | 0.015 0.008 -0.002 | 0.001 -0.026 0.001 | 0.000 0.000 0.000 | 0.000 0.000 0.000 |
| H4 | 0.113 0.085 -0.015 | -0.207 -0.179 0.027 | -0.011 0.009 0.023 | -0.052 -0.087 -0.116 | 0.000 0.000 -0.001 |
| H5 | 0.028 -0.001 -0.003 | 0.016 0.002 -0.003 | 0.000 -0.023 0.000 | 0.000 0.000 0.000 | 0.000 0.000 0.000 |
| H6 | 0.071 0.090 0.054 | -0.130 -0.134 -0.148 | -0.042 0.001 -0.057 | 0.058 0.008 0.031 | 0.616 0.080 0.328 |
| H7 | -0.019 -0.001 0.005 | -0.008 0.002 0.003 | 0.001 0.005 0.000 | 0.000 0.000 0.000 | 0.000 0.000 0.000 |
| H8 | -0.011 0.000 -0.002 | -0.003 0.001 -0.001 | 0.001 0.001 0.000 | 0.000 0.000 0.000 | 0.000 0.000 0.000 |
| H9 | 0.158 0.009 0.022 | -0.330 -0.004 -0.049 | 0.004 0.005 0.019 | 0.053 0.088 0.116 | 0.000 0.001 0.001 |
| H10 | -0.037 -0.004 0.009 | -0.015 0.007 0.004 | -0.001 0.021 0.004 | 0.000 0.000 0.000 | 0.000 0.000 0.000 |
| H11 | 0.026 -0.001 -0.009 | 0.015 0.002 -0.001 | 0.000 -0.016 0.000 | 0.000 0.000 0.000 | 0.000 0.000 0.000 |
| H12 | 0.031 0.000 -0.002 | 0.017 0.001 -0.001 | 0.000 -0.023 0.000 | 0.000 0.000 0.000 | 0.000 0.000 0.000 |
| H13 | 0.039 0.157 -0.094 | -0.109 -0.276 0.186 | -0.022 -0.009 0.072 | 0.227 -0.035 -0.330 | -0.029 0.005 0.042 |
| H14 | 0.065 0.038 0.078 | -0.155 -0.054 -0.121 | -0.094 0.099 0.017 | -0.059 -0.007 -0.032 | -0.616 -0.080 -0.328 |
| H15 | 0.032 -0.001 0.001 | 0.017 0.002 0.002 | -0.001 -0.026 0.002 | 0.000 0.000 0.000 | 0.000 0.000 0.000 |
| H16 | 0.008 -0.001 -0.010 | 0.009 0.002 -0.007 | 0.001 -0.010 0.001 | 0.000 0.000 0.000 | 0.000 0.000 0.000 |
| H17 | -0.019 -0.001 -0.001 | -0.008 0.002 0.004 | 0.001 0.006 -0.002 | 0.000 0.000 0.000 | 0.000 0.000 0.000 |
| H18 | -0.011 -0.001 -0.002 | -0.003 0.003 -0.001 | 0.001 0.000 0.000 | 0.000 0.000 0.000 | 0.000 0.000 0.000 |
| H19 | 0.127 0.056 -0.023 | -0.253 -0.089 0.020 | -0.089 0.208 0.090 | 0.209 -0.223 0.463 | -0.019 0.020 -0.041 |
| H20 | -0.019 -0.001 0.002 | -0.008 0.001 -0.003 | 0.001 0.006 0.003 | 0.000 0.000 0.000 | 0.000 0.000 0.000 |
| H21 | 0.036 -0.002 0.009 | 0.004 -0.001 -0.008 | -0.005 -0.043 -0.002 | -0.002 0.000 0.000 | 0.001 0.000 0.000 |
| H22 | 0.037 -0.007 0.003 | 0.008 0.011 0.008 | 0.003 -0.039 -0.004 | 0.000 0.000 0.000 | 0.001 0.000 -0.001 |
| H23 | 0.029 -0.001 0.006 | 0.015 0.002 0.001 | -0.001 -0.025 -0.001 | 0.000 0.000 0.000 | 0.000 0.000 0.000 |
| H24 | 0.029 0.000 0.007 | 0.016 0.000 0.000 | 0.000 -0.026 0.000 | 0.000 0.000 0.000 | 0.000 0.000 0.000 |
| H25 | 0.045 0.122 -0.060 | -0.102 -0.216 0.089 | -0.062 0.128 -0.085 | -0.015 0.016 0.030 | -0.015 0.015 0.030 |
| H26 | 0.025 -0.001 -0.007 | 0.017 0.001 -0.007 | 0.001 -0.016 0.001 | 0.000 0.000 0.000 | 0.000 0.000 0.000 |
| H27 | -0.034 0.006 -0.025 | -0.011 -0.024 0.049 | 0.020 -0.098 0.002 | 0.003 0.001 0.001 | 0.003 0.001 0.001 |
| H28 | -0.015 -0.001 0.007 | -0.005 0.002 0.006 | 0.001 0.006 -0.001 | 0.000 0.000 0.000 | 0.000 0.000 0.000 |
| H29 | -0.046 -0.010 0.025 | -0.002 0.008 -0.011 | -0.029 -0.007 0.061 | 0.042 0.005 0.026 | -0.009 -0.001 -0.005 |
| H30 | 0.054 0.090 -0.038 | -0.089 -0.147 0.060 | -0.053 0.053 -0.041 | 0.016 -0.016 -0.030 | 0.014 -0.016 -0.030 |
| H31 | -0.034 0.001 0.008 | -0.019 -0.004 0.006 | 0.002 0.028 -0.001 | 0.000 0.000 0.000 | 0.000 0.000 0.000 |
| H32 | 0.028 0.000 -0.004 | 0.016 0.001 -0.002 | 0.000 -0.022 0.000 | 0.000 0.000 0.000 | 0.000 0.000 0.000 |
| H33 | 0.032 -0.001 0.001 | 0.017 0.001 0.003 | 0.000 -0.026 -0.002 | 0.000 0.000 0.000 | 0.000 0.000 0.000 |
| H34 | 0.053 0.137 0.050 | -0.140 -0.222 -0.096 | 0.018 -0.005 -0.062 | -0.209 0.223 -0.460 | 0.019 -0.020 0.041 |
| H35 | -0.018 -0.033 -0.041 | -0.036 0.046 0.063 | -0.060 0.197 -0.025 | -0.003 -0.001 -0.001 | -0.003 -0.001 -0.001 |
| H36 | 0.031 -0.001 -0.002 | 0.017 0.002 -0.002 | 0.000 -0.023 0.000 | 0.000 0.000 0.000 | 0.000 0.000 0.000 |
| H37 | 0.009 -0.001 -0.012 | 0.008 0.002 -0.004 | 0.001 -0.010 -0.001 | 0.000 0.000 0.000 | 0.000 0.000 0.000 |
| H38 | -0.019 0.000 0.005 | -0.007 0.001 0.003 | 0.001 0.006 0.000 | 0.000 0.000 0.000 | 0.000 0.000 0.000 |
| H39 | -0.015 -0.001 0.009 | -0.005 0.002 0.002 | 0.001 0.006 0.000 | 0.000 0.000 0.000 | 0.000 0.000 0.000 |
| H40 | 0.105 0.103 -0.042 | -0.197 -0.177 0.115 | -0.090 0.128 0.010 | -0.227 0.034 0.331 | 0.029 -0.004 -0.042 |
| H41 | -0.050 -0.005 0.031 | 0.027 -0.017 -0.054 | 0.024 0.092 -0.044 | -0.042 -0.005 -0.026 | 0.009 0.001 0.006 |
| H42 | 0.037 -0.004 0.004 | 0.008 0.007 0.007 | 0.003 -0.015 -0.001 | -0.001 0.000 0.000 | 0.000 0.000 0.000 |
| Sc1 | -0.135 -0.006 -0.055 | -0.058 0.010 -0.051 | 0.006 0.052 0.011 | 0.000 0.000 0.000 | 0.000 0.000 0.000 |
| Sc2 | -0.105 -0.006 0.060 | -0.039 0.010 0.035 | 0.007 0.038 -0.004 | 0.000 0.000 0.000 | 0.000 0.000 0.000 |
| Sc3 | 0.205 -0.004 -0.058 | 0.111 0.011 0.010 | -0.001 -0.164 -0.007 | 0.000 0.000 0.000 | 0.000 0.000 0.000 |
| Sc4 | 0.131 -0.009 -0.054 | 0.095 0.018 -0.026 | 0.005 -0.099 0.001 | 0.000 0.000 0.000 | 0.000 0.000 0.000 |
| Sc5 | 0.201 -0.006 0.031 | 0.109 0.012 0.015 | -0.002 -0.179 0.003 | 0.000 0.000 0.000 | 0.000 0.000 0.000 |
| Sc6 | -0.137 -0.006 -0.071 | -0.053 0.010 -0.018 | 0.005 0.050 -0.010 | 0.000 0.000 0.000 | 0.000 0.000 0.000 |
| Sc7 | -0.106 -0.006 0.064 | -0.038 0.010 0.031 | 0.005 0.038 0.004 | 0.000 0.000 0.000 | 0.000 0.000 0.000 |
| Sc8 | 0.207 -0.003 -0.033 | 0.107 0.006 -0.051 | -0.002 -0.163 0.009 | 0.000 0.000 0.000 | 0.000 0.000 0.000 |
| Sc9 | 0.132 -0.002 -0.054 | 0.094 0.003 -0.027 | 0.004 -0.093 0.001 | 0.000 0.000 0.000 | 0.000 0.000 0.000 |
| Sc10 | 0.201 -0.004 0.038 | 0.111 0.008 0.008 | -0.001 -0.178 -0.009 | 0.000 0.000 0.000 | 0.000 0.000 0.000 |
| Sb1 | -0.409 0.036 -0.050 | -0.234 -0.077 -0.027 | 0.028 0.539 0.014 | 0.000 0.000 0.000 | 0.000 0.000 0.000 |
| Sb2 | 0.201 -0.013 0.090 | 0.147 0.025 0.046 | 0.008 -0.283 -0.003 | 0.000 0.000 0.000 | 0.000 0.000 0.000 |
| Sb3 | -0.444 -0.057 -0.046 | -0.184 0.103 -0.029 | -0.017 0.410 -0.009 | 0.000 0.000 0.000 | 0.000 0.000 0.000 |
| Sb4 | 0.200 -0.009 0.092 | 0.148 0.021 0.043 | 0.010 -0.285 0.000 | 0.000 0.000 0.000 | 0.000 0.000 0.000 |

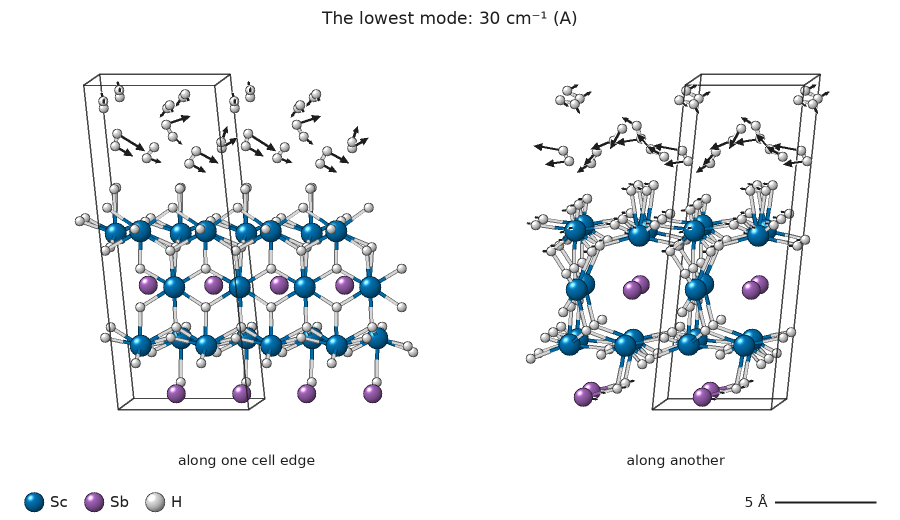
The lowest mode of polymorph S11 of Sc5Sb2H21, at 30 cm⁻¹ (A). Its kinetic energy and motion: Sb 47%, Sc 29%, H 24%. The arrows give the atoms' displacements, much enlarged and seen along two edges of the cell. Those under 15% of the largest are left out.

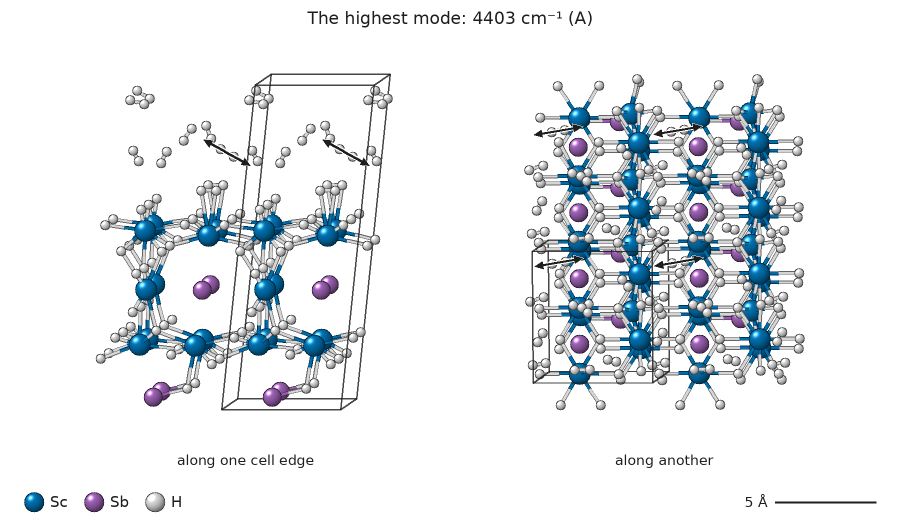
The highest mode of polymorph S11 of Sc5Sb2H21, at 4403 cm⁻¹ (A). Its kinetic energy and motion: H 100%; stretches H–H. The arrows give the atoms' displacements, much enlarged and seen along two edges of the cell. Those under 15% of the largest are left out.

### Convergence and error bars

To test the settings, a mode was frozen in, by 0.03 Å for the atom that moves most, in both senses. The table has its normal coordinate Q in Å √amu, and the returned forces projected on it, in eV/(Å √amu). The frequency is 521.47 times the root of (F₋ − F₊)/2Q.

| Mode | k-mesh | Cutoff (eV) | Q | F₊ | F₋ | cm⁻¹ |
| --- | --- | --- | --- | --- | --- | --- |
| 30 cm⁻¹ (A) | 6×6×2 | 500 | 0.16101 | -0.000816 | 0.000513 | 33.50 |
| 30 cm⁻¹ (A) | 9×8×4 | 500 | 0.16101 | -0.000990 | 0.000330 | 33.40 |
| 30 cm⁻¹ (A) | 6×6×2 | 650 | 0.16101 | -0.000864 | 0.000500 | 33.94 |
| 4403 cm⁻¹ (A) | 6×6×2 | 500 | 0.04288 | -2.542101 | 3.711297 | 4453.11 |
| 4403 cm⁻¹ (A) | 9×8×4 | 500 | 0.04288 | -2.542373 | 3.711068 | 4453.13 |
| 4403 cm⁻¹ (A) | 6×6×2 | 650 | 0.04288 | -2.542865 | 3.706977 | 4451.85 |

So the mode at 30 cm⁻¹ (A) moves by 0.10 for the finer mesh, 0.44 for the higher cutoff, 3.40 for freezing the mode in place of single atoms and 16.09 for the noise in the force constants, which add in quadrature to ±16.5 cm⁻¹.

So the mode at 4403 cm⁻¹ (A) moves by 0.01 for the finer mesh, 1.27 for the higher cutoff, 49.75 for freezing the mode in place of single atoms and 1.17 for the noise in the force constants, which add in quadrature to ±49.8 cm⁻¹.

A frozen mode moves its atoms further than the force constants' step does, so in a stiff bond the change from freezing it is largely that longer step's anharmonicity, and overstates the error.

The error bars are numerical, and rounded up. They leave out the functional's own error, which is usually the larger, and all effects of temperature.

### Against the learned potential

The search kept no frequencies for this cell, so they can't be compared.

```
Our DFT code, r²SCAN+rVV10, a relaxation of the cell and the atoms: 56 atoms (P1 at rest), 6×6×2 k-points, 500 eV, 4.1 min on one NVIDIA GB200 GPU
Our DFT code, r²SCAN+rVV10, the forces and stress at rest: 56 atoms (P1 at rest), 6×6×2 k-points, 500 eV, 5 s on one NVIDIA GB200 GPU
Our DFT code, r²SCAN+rVV10, the forces of a displaced cell: 56 atoms (P1 at rest), 6×6×2 k-points, 500 eV, 5 s (median of 336 runs) on one NVIDIA GB200 GPU
Our DFT code, r²SCAN+rVV10, the forces of a frozen mode: 56 atoms (P1 at rest), 6×6×2 k-points, 500 eV, 5 s (median of 4 runs) on one NVIDIA GB200 GPU
Our DFT code, r²SCAN+rVV10, the forces of a frozen mode: 56 atoms (P1 at rest), 9×8×4 k-points, 500 eV, 12 s (median of 4 runs) on one NVIDIA GB200 GPU
Our DFT code, r²SCAN+rVV10, the forces of a frozen mode: 56 atoms (P1 at rest), 6×6×2 k-points, 650 eV, 6 s (median of 4 runs) on one NVIDIA GB200 GPU
```

### Limits

Only Γ was calculated, so these modes say nothing of distortions that enlarge the cell. They are harmonic, at 0 K.

Further known sources of error: the size of the finite steps or strains.

## Native point defects in polymorph S11 of Sc₅Sb₂H₂₁

### The set-up

The host is state S11. Its space group is P1, with 56 atoms in its smallest cell.

Each defect is put in a supercell of 112 atoms, whose edges are 8.85, 8.85 and 16.88 Å and whose angles are 87.4°, 95.8° and 95.5°. A defect lies 8.85 Å from its nearest image. The supercell's vectors are the rows (−1, −1, 0), (−1, 1, 0) and (0, 0, −1) in the small cell's. The cell is held at the perfect crystal's size and shape, as suits a dilute defect, and all the atoms move, with no symmetry imposed.

The energies are from VASP in r²SCAN+rVV10, with plane waves to 330 eV and lighter PAW datasets than the crystal's own relaxation had, as is usual for supercells. The supercell's k-mesh is 3×3×2, with a Gaussian smearing of 0.1 eV. The atoms are relaxed on it. A mesh with one more point along each axis then gives the energies that are used, and the difference measures their error. VASP's output for the small cell, with these settings, ended as follows.

```
       N       E                     dE             d eps       ncg     rms          rms(c)
...
DAV:   3    -0.376511338851E+03    0.21730E-01   -0.13701E+00 13803   0.373E+00    0.112E+00
DAV:   4    -0.376449557409E+03    0.61781E-01   -0.30023E-01 13983   0.200E+00    0.453E-01
DAV:   5    -0.376449174936E+03    0.38247E-03   -0.51866E-02 13047   0.728E-01    0.247E-01
DAV:   6    -0.376446454200E+03    0.27207E-02   -0.11785E-02 13731   0.378E-01    0.105E-01
DAV:   7    -0.376446266494E+03    0.18771E-03   -0.21488E-03 12876   0.160E-01    0.830E-02
DAV:   8    -0.376446108026E+03    0.15847E-03   -0.40331E-04 12012   0.673E-02    0.442E-02
DAV:   9    -0.376446019590E+03    0.88436E-04   -0.20391E-04 10815   0.504E-02    0.188E-02
DAV:  10    -0.376446024892E+03   -0.53018E-05   -0.18495E-04  8889   0.380E-02
   1 F= -.37644602E+03 E0= -.37642626E+03  d E =-.395394E-01

  free  energy   TOTEN  =      -376.44602489 eV
  energy  without entropy=     -376.40648553  energy(sigma->0) =     -376.42625521
```

VASP's last iterations for it, and its energy in eV, were these.

```
       N       E                     dE             d eps       ncg     rms          rms(c)
DAV:   1    -0.753377603014E+03   -0.75338E+03   -0.35212E+00  6232   0.142E+01    0.280E+00
DAV:   2    -0.753197752635E+03    0.17985E+00   -0.84789E-01  6336   0.635E+00    0.111E+00
DAV:   3    -0.753147564942E+03    0.50188E-01   -0.17009E-01  6496   0.266E+00    0.402E-01
DAV:   4    -0.753149778238E+03   -0.22133E-02   -0.42506E-02  6824   0.829E-01    0.205E-01
DAV:   5    -0.753149758337E+03    0.19901E-04   -0.28787E-03  6128   0.246E-01    0.126E-01
DAV:   6    -0.753149659623E+03    0.98713E-04   -0.51301E-04  4016   0.107E-01
   1 F= -.75314966E+03 E0= -.75313722E+03  d E =-.248798E-01

  free  energy   TOTEN  =      -753.14965962 eV
  energy  without entropy=     -753.12477980  energy(sigma->0) =     -753.13721971
```

With the second sampling of k, which measures the error of the first, it gave this.

```
   1 F= -.75301885E+03 E0= -.75299322E+03  d E =-.512682E-01
```

With these settings the largest force in the small cell was 0.190 eV/Å, so its atoms were relaxed again, which left 0.127 eV/Å on a 6×5×2 mesh. The perfect supercell's energy is −753.1372 eV, or −6.7244 eV per atom, against −376.4263/56 = −6.7219 from the small cell on that mesh. On the denser mesh the supercell's is −752.9932 eV, which is the one that the defects are compared with. The runs have no spin.

A defect's formation energy is

E_f = E_defect − E_perfect − Σ n_i μ_i,

where n_i atoms of element i are added from a reservoir at the chemical potential μ_i. With no gap to speak of in these runs, the electrons screen any charge, so only neutral cells are needed.

### The chemical potentials

The potentials must add up to the crystal's energy, and mustn't be so high that another phase would grow instead. From the competing phases that the structure search had relaxed in its learned potential, those that bound this region were picked, with the pure elements, and calculated with the supercells' settings. Each takes the form that that potential puts lowest at 0 K, or a nearly equal one, so molecular elements are solids or lone molecules with no thermal energy. A phase whose cell had already been relaxed in DFT, for the crystal's stability, keeps that cell, and only its atoms move.

VASP's last line for each phase is this, with the cell that it's for.

```
Sc1Sb1          1 F= -.38894834E+02 E0= -.38893537E+02  d E =-.259321E-02
Sc2             1 F= -.22179520E+02 E0= -.22170399E+02  d E =-.182421E-01
Sb2             1 F= -.51084000E+02 E0= -.51083653E+02  d E =-.693604E-03
H4              1 F= -.13595970E+02 E0= -.13595970E+02  d E =-.152886E-25
H18Sc6          1 F= -.14289320E+03 E0= -.14289320E+03  d E =-.448002E-48
```

A phase's energy is its E0 over its atoms, and its formation energy is that less the pure elements' in the same proportions. For the crystal that is −6.7219 − (0.1786 × (−11.0852) + 0.0714 × (−25.5418) + 0.7500 × (−3.3990)) = −0.369 eV per atom.

| Phase | Space group | Energy (eV/atom) | Formation energy (eV/atom) | In the learned potential | Source |
|---|---|---|---|---|---|
| ScSb | Fm-3m | −19.4468 | −1.133 | −1.064 | DFT |
| Sc | P6_3/mmc | −11.0852 | 0.000 | 0.000 | DFT |
| Sb | R-3m | −25.5418 | 0.000 | 0.000 | DFT |
| H | P6_3/mmc | −3.3990 | 0.000 | 0.000 | DFT |
| ScH₃ | P-3c1 | −5.9539 | −0.633 | −0.546 | DFT |
| Sc₅Sb₂H₂₁ | P1 | −6.7219 | −0.369 |  | DFT |

With these settings the crystal lies 84 meV per atom above a mixture of Sb, H and ScH₃, so no chemical potentials make it stable. A choice has to be made, and the one made here is to raise every other phase by those 84 meV per atom. The crystal then just touches that mixture, and the potentials can move only as far as the mixture's own can. This describes a metastable crystal that is kept from splitting, and a potential can exceed its pure element's by that much.

Writing Δμ for a potential less the pure element's, the crystal requires 0.1786 Δμ(Sc) + 0.0714 Δμ(Sb) + 0.7500 Δμ(H) = −0.369 eV. The region's corners are these, in eV.

| Δμ(Sc) | Δμ(Sb) | Phases that it touches |
|---|---|---|
| −2.45 | 0.08 | Sb, H, ScH₃ |

So the neighbouring phases leave the potentials no room, and there is only one condition, fixed by those rival phases.

### Choosing each defect's site

The small cell has 56 distinct sites, and the widest corners of the atoms' Voronoi cells give 8 distinct voids. Its vectors are (5.952, 0.000, −0.021), (−0.002, 6.551, 0.003) and (−0.640, −1.688, 16.783) Å.

| Site | Fractional coordinates | In the small cell | Nearest atom (Å) |
|---|---|---|---|
| Sc1 | 0.818 0.199 0.198 | 1 |  |
| Sc2 | 0.320 0.950 0.202 | 1 |  |
| Sc3 | 0.799 0.287 0.537 | 1 |  |
| Sc4 | 0.742 0.994 0.370 | 1 |  |
| Sc5 | 0.293 0.531 0.514 | 1 |  |
| Sc6 | 0.818 0.699 0.198 | 1 |  |
| Sc7 | 0.320 0.450 0.202 | 1 |  |
| Sc8 | 0.799 0.787 0.538 | 1 |  |
| Sc9 | 0.742 0.494 0.370 | 1 |  |
| Sc10 | 0.294 0.031 0.514 | 1 |  |
| Sb1 | 0.660 0.909 0.050 | 1 |  |
| Sb2 | 0.301 0.241 0.359 | 1 |  |
| Sb3 | 0.660 0.412 0.051 | 1 |  |
| Sb4 | 0.301 0.740 0.359 | 1 |  |
| H1 | 0.371 0.568 0.649 | 1 |  |
| H2 | 0.809 0.056 0.608 | 1 |  |
| H3 | 0.809 0.553 0.607 | 1 |  |
| H4 | 0.949 0.300 0.742 | 1 |  |
| H5 | 0.620 0.023 0.484 | 1 |  |
| H6 | 0.083 0.857 0.775 | 1 |  |
| H7 | 0.995 0.956 0.225 | 1 |  |
| H8 | 0.649 0.462 0.248 | 1 |  |
| H9 | 0.001 0.367 0.776 | 1 |  |
| H10 | 0.374 0.422 0.074 | 1 |  |
| H11 | 0.796 0.258 0.426 | 1 |  |
| H12 | 0.961 0.523 0.485 | 1 |  |
| H13 | 0.583 0.071 0.866 | 1 |  |
| H14 | 0.190 0.840 0.798 | 1 |  |
| H15 | 0.467 0.791 0.556 | 1 |  |
| H16 | 0.815 0.229 0.312 | 1 |  |
| H17 | 0.487 0.696 0.185 | 1 |  |
| H18 | 0.649 0.962 0.247 | 1 |  |
| H19 | 0.508 0.564 0.824 | 1 |  |
| H20 | 0.487 0.196 0.184 | 1 |  |
| H21 | 0.243 0.556 0.649 | 1 |  |
| H22 | 0.378 0.064 0.649 | 1 |  |
| H23 | 0.134 0.791 0.555 | 1 |  |
| H24 | 0.134 0.291 0.555 | 1 |  |
| H25 | 0.642 0.844 0.742 | 1 |  |
| H26 | 0.796 0.758 0.427 | 1 |  |
| H27 | 0.164 0.639 0.960 | 1 |  |
| H28 | 0.142 0.688 0.156 | 1 |  |
| H29 | 0.171 0.148 0.958 | 1 |  |
| H30 | 0.687 0.756 0.716 | 1 |  |
| H31 | 0.374 0.920 0.074 | 1 |  |
| H32 | 0.620 0.523 0.484 | 1 |  |
| H33 | 0.467 0.291 0.555 | 1 |  |
| H34 | 0.525 0.535 0.866 | 1 |  |
| H35 | 0.044 0.638 0.944 | 1 |  |
| H36 | 0.961 0.023 0.485 | 1 |  |
| H37 | 0.816 0.729 0.312 | 1 |  |
| H38 | 0.995 0.456 0.225 | 1 |  |
| H39 | 0.142 0.188 0.156 | 1 |  |
| H40 | 0.572 0.142 0.834 | 1 |  |
| H41 | 0.053 0.138 0.942 | 1 |  |
| H42 | 0.250 0.070 0.650 | 1 |  |
| void 1 | 0.571 0.336 0.716 | 1 | 2.29 |
| void 2 | 0.795 0.784 0.862 | 1 | 2.26 |
| void 3 | 0.723 0.803 0.923 | 1 | 2.23 |
| void 4 | 0.458 0.831 0.937 | 1 | 2.22 |
| void 5 | 0.799 0.382 0.930 | 1 | 2.22 |
| void 6 | 0.347 0.338 0.735 | 1 | 2.2 |
| void 7 | 0.022 0.913 0.029 | 1 | 2.2 |
| void 8 | 0.022 0.408 0.030 | 1 | 2.2 |

Every vacancy, interstitial and antisite was first relaxed, shaken and neutral, in the potential PET-MAD, with the far atoms held, and the lowest site of each kind went on to DFT. Cations and anions were put on one another's sites only where their electronegativities are close. The table gives the energy that it returned for each, in eV, with a star where the relaxation hadn't ended. The perfect supercell's was −480.462.

| Defect | Sites | Chosen |
|---|---|---|
| Sc vacancy | Sc1 −470.810; Sc2 −470.443; Sc3 −470.604*; Sc4 −470.713; Sc5 −470.928; Sc6 −470.707; Sc7 −470.451; Sc8 −470.515; Sc9 −470.706; Sc10 −470.957 | Sc10 |
| Sc interstitial | void 1 −484.776*; void 2 −484.749*; void 3 −484.522*; void 4 −486.345*; void 5 −484.780*; void 6 −485.329*; void 7 −485.379; void 8 −485.394 | void 4 |
| Sc-on-Sb antisite | Sb1 −480.048*; Sb2 −479.978*; Sb3 −480.051; Sb4 −480.292* | Sb4 |
| Sb vacancy | Sb1 −475.531; Sb2 −474.389; Sb3 −475.536; Sb4 −474.535 | Sb3 |
| Sb interstitial | void 1 −483.595*; void 2 −483.579*; void 3 −483.608*; void 4 −483.642*; void 5 −483.493*; void 6 −481.779*; void 7 −484.022*; void 8 −483.930* | void 7 |
| Sb-on-Sc antisite | Sc1 −475.049; Sc2 −474.630; Sc3 −474.675*; Sc4 −474.846; Sc5 −474.996; Sc6 −475.071; Sc7 −474.627; Sc8 −474.248; Sc9 −474.842; Sc10 −475.041 | Sc6 |
| Sb-on-H antisite | H1 −479.929*; H2 −479.756*; H3 −479.782*; H4 −480.375*; H5 −479.412; H6 −478.870*; H7 −478.965; H8 −479.019; H9 −479.940*; H10 −480.493*; H11 −478.722*; H12 −479.249*; H13 −479.704*; H14 −478.562*; H15 −479.470*; H16 −479.024; H17 −479.356*; H18 −479.008; H19 −479.939*; H20 −479.351*; H21 −479.983*; H22 −480.000*; H23 −479.727*; H24 −479.624*; H25 −480.511*; H26 −479.119*; H27 −479.887*; H28 −480.106*; H29 −479.781*; H30 −480.493*; H31 −480.292; H32 −479.379; H33 −479.799*; H34 −479.963*; H35 −480.022*; H36 −479.304; H37 −478.896; H38 −478.970; H39 −480.004; H40 −479.627*; H41 −479.935*; H42 −480.003* | H25 |
| H vacancy | H1 −476.434*; H2 −476.424*; H3 −476.484*; H4 −476.036*; H5 −476.322*; H6 −476.183*; H7 −475.904; H8 −476.035; H9 −476.190*; H10 −476.558; H11 −476.226; H12 −476.431*; H13 −475.513*; H14 −476.192*; H15 −475.857*; H16 −476.274; H17 −476.275; H18 −476.033; H19 −476.043*; H20 −476.097; H21 −476.421*; H22 −476.475*; H23 −475.871; H24 −475.852; H25 −476.550*; H26 −476.253; H27 −476.034*; H28 −475.998; H29 −474.056*; H30 −476.471*; H31 −476.554; H32 −476.354*; H33 −475.830; H34 −474.782*; H35 −476.368*; H36 −476.392*; H37 −476.288; H38 −475.903; H39 −476.016; H40 −473.884*; H41 −473.897*; H42 −476.411* | H10 |
| H interstitial | void 1 −483.640*; void 2 −483.267*; void 3 −483.306; void 4 −483.314; void 5 −483.336; void 6 −483.439*; void 7 −483.626*; void 8 −483.626* | void 1 |
| H-on-Sb antisite | Sb1 −478.812; Sb2 −477.820; Sb3 −478.816; Sb4 −477.859 | Sb3 |

Together these 140 relaxations took 13 min of wall time on 60 CPU cores.

As a check on that choice, the same relaxations were made in PET-OMat. The two potentials move the perfect crystal's atoms from DFT's places by 0.16 and 0.17 Å (root mean square). Where the second prefers another site, that one went to DFT too, and the lower energy counts.

| Defect | Sites |
|---|---|
| Sc vacancy | Sc1 −466.526; Sc2 −466.659; Sc3 −466.230*; Sc4 −466.800; Sc5 −466.814*; Sc6 −466.480; Sc7 −466.660; Sc8 −466.199*; Sc9 −466.810; Sc10 −466.836 |
| Sc interstitial | void 1 −481.625*; void 2 −481.650*; void 3 −481.717*; void 4 −483.906*; void 5 −481.400*; void 6 −482.143*; void 7 −482.558; void 8 −482.547 |
| Sc-on-Sb antisite | Sb1 −478.339*; Sb2 −477.531; Sb3 −478.312; Sb4 −477.492 |
| Sb vacancy | Sb1 −472.449*; Sb2 −471.011; Sb3 −472.460*; Sb4 −471.093 |
| Sb interstitial | void 1 −478.894*; void 2 −479.535*; void 3 −479.563*; void 4 −479.572*; void 5 −478.578*; void 6 −478.862*; void 7 −479.961*; void 8 −479.928* |
| Sb-on-Sc antisite | Sc1 −470.120; Sc2 −469.957; Sc3 −469.245; Sc4 −469.760; Sc5 −470.007; Sc6 −470.136; Sc7 −469.952; Sc8 −469.281; Sc9 −469.756; Sc10 −470.031 |
| Sb-on-H antisite | H1 −476.332*; H2 −476.299*; H3 −476.218*; H4 −475.504; H5 −475.011; H6 −474.946*; H7 −474.910*; H8 −474.874*; H9 −475.472*; H10 −476.851*; H11 −474.992*; H12 −474.917*; H13 −475.889*; H14 −474.831*; H15 −475.900*; H16 −475.198; H17 −475.661*; H18 −474.889*; H19 −476.084*; H20 −475.495; H21 −476.205*; H22 −476.445*; H23 −475.990*; H24 −475.887*; H25 −475.904*; H26 −475.265*; H27 −476.065*; H28 −476.500; H29 −476.011*; H30 −476.223*; H31 −476.628*; H32 −474.992; H33 −475.928*; H34 −476.093*; H35 −476.146*; H36 −474.934*; H37 −475.054; H38 −474.908*; H39 −476.380; H40 −475.658*; H41 −476.104*; H42 −476.277* |
| H vacancy | H1 −472.481; H2 −472.636; H3 −472.668; H4 −470.901*; H5 −472.538; H6 −470.953*; H7 −472.435; H8 −472.446; H9 −471.000*; H10 −473.301; H11 −472.662; H12 −472.643*; H13 −470.933; H14 −472.497*; H15 −472.292; H16 −472.635; H17 −472.676; H18 −472.440; H19 −470.938; H20 −472.670; H21 −472.868*; H22 −473.029*; H23 −472.295; H24 −472.285; H25 −472.293*; H26 −472.680; H27 −472.165*; H28 −472.478; H29 −471.004*; H30 −470.979*; H31 −473.304; H32 −472.533*; H33 −472.282; H34 −470.956*; H35 −472.162*; H36 −472.622*; H37 −472.657; H38 −472.436; H39 −472.492; H40 −470.925; H41 −470.932; H42 −472.806* |
| H interstitial | void 1 −479.792*; void 2 −479.281*; void 3 −479.335*; void 4 −479.334*; void 5 −479.336; void 6 −479.241*; void 7 −479.761; void 8 −479.774* |
| H-on-Sb antisite | Sb1 −474.924; Sb2 −474.352; Sb3 −475.434*; Sb4 −475.019* |

Together these 140 relaxations took 8 min of wall time on 60 CPU cores.

### The defects, one by one

Each energy's error bar adds these in quadrature, in this order: its change with the second sampling of k, and the energy that the optimiser still expected to gain, or that of the last three steps where a large force was left. The sum goes up to the next 0.01 eV, unless it's within 0.003 eV of the one below, and is never under 0.01 eV. In VASP's lines F is the free energy and E0 the energy without smearing, which is the one used, and the count of steps starts again whenever the program did.

#### The Sc vacancy, on site Sc10

##### Charge 0

VASP printed this energy after each step of the relaxation, in eV, and then these last iterations.

```
   1 F= -.73791985E+03 E0= -.73790380E+03  d E =-.321008E-01
   1 F= -.73812109E+03 E0= -.73810463E+03  d E =-.738121E+03
   2 F= -.73825620E+03 E0= -.73824071E+03  d E =-.738256E+03
   3 F= -.73832163E+03 E0= -.73830738E+03  d E =-.738322E+03
   4 F= -.73837808E+03 E0= -.73836523E+03  d E =-.738378E+03
   5 F= -.73839796E+03 E0= -.73838658E+03  d E =-.738398E+03
   6 F= -.73843453E+03 E0= -.73842445E+03  d E =-.738435E+03
   7 F= -.73846378E+03 E0= -.73845055E+03  d E =-.738464E+03
   8 F= -.73850234E+03 E0= -.73848540E+03  d E =-.738502E+03
   9 F= -.73837151E+03 E0= -.73835675E+03  d E =-.738372E+03
  10 F= -.73851937E+03 E0= -.73850385E+03  d E =-.738519E+03
  11 F= -.73852304E+03 E0= -.73850820E+03  d E =-.738523E+03
  12 F= -.73852659E+03 E0= -.73851171E+03  d E =-.738527E+03
  13 F= -.73852745E+03 E0= -.73851249E+03  d E =-.738527E+03
  14 F= -.73852984E+03 E0= -.73851493E+03  d E =-.738530E+03
  15 F= -.73853129E+03 E0= -.73851641E+03  d E =-.738531E+03
  16 F= -.73853311E+03 E0= -.73851825E+03  d E =-.738533E+03
  17 F= -.73853493E+03 E0= -.73852006E+03  d E =-.738535E+03
  18 F= -.73853660E+03 E0= -.73852171E+03  d E =-.738537E+03
  19 F= -.73853814E+03 E0= -.73852323E+03  d E =-.738538E+03
   1 F= -.73854064E+03 E0= -.73852576E+03  d E =-.297646E-01

       N       E                     dE             d eps       ncg     rms          rms(c)
DAV:   1    -0.738626997137E+03   -0.73863E+03   -0.27945E+00  4688   0.945E+00    0.186E+00
DAV:   2    -0.738570009226E+03    0.56988E-01   -0.30489E-01  5240   0.372E+00    0.835E-01
DAV:   3    -0.738541609356E+03    0.28400E-01   -0.54086E-02  5496   0.170E+00    0.275E-01
DAV:   4    -0.738540836627E+03    0.77273E-03   -0.14195E-02  6120   0.421E-01    0.110E-01
DAV:   5    -0.738540639411E+03    0.19722E-03   -0.10979E-03  4160   0.138E-01
   1 F= -.73854064E+03 E0= -.73852576E+03  d E =-.297646E-01

  free  energy   TOTEN  =      -738.54063941 eV
  energy  without entropy=     -738.51087483  energy(sigma->0) =     -738.52575712
```

It started from PET-MAD's structure, slightly shaken. In 21 steps F fell by 0.62 eV, E0 ended at −738.5258 eV, and the largest force ended at 0.104 eV/Å.

Its atoms are H 1 to 84, Sc 85 to 103 and Sb 104 to 111. These are the relaxed atoms nearest to the defect, and any others that moved far.

| Atom | From the defect (Å) | Offset x, y, z (Å) | Moved (Å) |
|---|---|---|---|
| H47 | 1.96 | 1.89 0.00 −0.50 | 0.07 |
| H36 | 2.18 | −2.11 −0.01 −0.55 | 0.15 |
| H66 | 2.21 | −1.08 1.76 0.80 | 0.21 |
| H23 | 2.24 | −1.08 −1.77 0.84 | 0.23 |
| H75 | 2.34 | 1.02 1.88 0.94 | 0.37 |
| H15 | 2.34 | 1.02 −1.89 0.94 | 0.34 |
| H64 | 2.92 | 0.55 0.32 2.85 | 0.69 |
| Sb109 | 3.12 | 0.06 1.66 −2.65 | 0.08 |
| Sb107 | 3.13 | 0.02 −1.67 −2.65 | 0.12 |
| H84 | 3.21 | −0.08 0.13 3.21 | 0.98 |
| Sc99 | 3.22 | −0.08 3.22 0.09 | 0.14 |
| Sc89 | 3.22 | −0.08 −3.22 0.09 | 0.15 |
| Sc92 | 3.33 | 2.87 −1.63 0.41 | 0.13 |
| Sc97 | 3.33 | 2.87 1.63 0.39 | 0.12 |
| H43 | 3.83 | 0.17 3.02 2.34 | 0.33 |
| H63 | 4.31 | −0.34 3.59 2.37 | 0.40 |
| H21 | 4.34 | −0.33 −3.62 2.37 | 0.31 |
| H51 | 5.34 | −2.26 2.02 4.39 | 0.43 |

E_defect − E_perfect = −738.5258 − (−753.1372) = 14.611 eV.

With the second sampling of k the same atoms gave this.

```
   1 F= -.73856587E+03 E0= -.73855282E+03  d E =-.260973E-01
```

There the difference is −738.5528 − (−752.9932) = 14.440 eV, which is the one used, as that mesh is denser. The error bar is √(0.171² + 0.006²), which is rounded to 0.17 eV.

Against the pure elements, E_f = 14.440 + (−11.085) = 3.36 ± 0.17 eV. It becomes 3.36 + (−2.45) = 0.91 eV when fixed by the rival phases.

#### The Sc interstitial, from void 4

##### Charge 0

VASP printed this energy after each step of the relaxation, in eV, and then these last iterations.

```
   1 F= -.75850322E+03 E0= -.75847904E+03  d E =-.483578E-01
   1 F= -.76059422E+03 E0= -.76057709E+03  d E =-.760594E+03
   2 F= -.76227854E+03 E0= -.76226406E+03  d E =-.762279E+03
   3 F= -.76277519E+03 E0= -.76276113E+03  d E =-.762775E+03
   4 F= -.76371529E+03 E0= -.76370093E+03  d E =-.763715E+03
   5 F= -.76422211E+03 E0= -.76420807E+03  d E =-.764222E+03
   6 F= -.76464810E+03 E0= -.76463389E+03  d E =-.764648E+03
   7 F= -.76496190E+03 E0= -.76494770E+03  d E =-.764962E+03
   8 F= -.76509290E+03 E0= -.76507896E+03  d E =-.765093E+03
   9 F= -.76532641E+03 E0= -.76531259E+03  d E =-.765326E+03
  10 F= -.76543696E+03 E0= -.76542310E+03  d E =-.765437E+03
  11 F= -.76552157E+03 E0= -.76550783E+03  d E =-.765522E+03
  12 F= -.76558316E+03 E0= -.76556961E+03  d E =-.765583E+03
  13 F= -.76562125E+03 E0= -.76560790E+03  d E =-.765621E+03
  14 F= -.76565140E+03 E0= -.76563852E+03  d E =-.765651E+03
  15 F= -.76567162E+03 E0= -.76565868E+03  d E =-.765672E+03
  16 F= -.76568252E+03 E0= -.76566945E+03  d E =-.765683E+03
  17 F= -.76568991E+03 E0= -.76567666E+03  d E =-.765690E+03
  18 F= -.76569523E+03 E0= -.76568175E+03  d E =-.765695E+03
  19 F= -.76570019E+03 E0= -.76568653E+03  d E =-.765700E+03
  20 F= -.76570517E+03 E0= -.76569132E+03  d E =-.765705E+03
  21 F= -.76570972E+03 E0= -.76569570E+03  d E =-.765710E+03
  22 F= -.76571434E+03 E0= -.76570013E+03  d E =-.765714E+03
  23 F= -.76572010E+03 E0= -.76570548E+03  d E =-.765720E+03
  24 F= -.76572313E+03 E0= -.76570847E+03  d E =-.765723E+03
  25 F= -.76572680E+03 E0= -.76571177E+03  d E =-.765727E+03
  26 F= -.76572924E+03 E0= -.76571426E+03  d E =-.765729E+03
  27 F= -.76573202E+03 E0= -.76571701E+03  d E =-.765732E+03
  28 F= -.76573467E+03 E0= -.76571957E+03  d E =-.765735E+03
   1 F= -.76573680E+03 E0= -.76572161E+03  d E =-.303824E-01
   1 F= -.76573477E+03 E0= -.76571988E+03  d E =-.297918E-01

       N       E                     dE             d eps       ncg     rms          rms(c)
...
DAV:   2    -0.765890466746E+03    0.26959E+00   -0.13834E+00  6400   0.748E+00    0.201E+00
DAV:   3    -0.765761461809E+03    0.12900E+00   -0.31722E-01  6480   0.342E+00    0.906E-01
DAV:   4    -0.765736746415E+03    0.24715E-01   -0.11258E-01  6736   0.150E+00    0.376E-01
DAV:   5    -0.765734695991E+03    0.20504E-02   -0.20258E-02  6472   0.628E-01    0.181E-01
DAV:   6    -0.765734552603E+03    0.14339E-03   -0.36298E-03  5976   0.187E-01    0.695E-02
DAV:   7    -0.765734771418E+03   -0.21882E-03   -0.79412E-04  3864   0.789E-02
   1 F= -.76573477E+03 E0= -.76571988E+03  d E =-.297918E-01

  free  energy   TOTEN  =      -765.73477142 eV
  energy  without entropy=     -765.70497960  energy(sigma->0) =     -765.71987551
```

It started from PET-MAD's structure, slightly shaken. In 31 steps F fell by 7.23 eV, E0 ended at −765.7199 eV, and the largest force ended at 0.070 eV/Å.

Its atoms are H 1 to 84, Sc 85 to 105 and Sb 106 to 113. These are the relaxed atoms nearest to the defect, and any others that moved far.

| Atom | From the defect (Å) | Offset x, y, z (Å) | Moved (Å) |
|---|---|---|---|
| Sc105 (the defect's) | 0.00 | 0.00 0.00 0.00 |  |
| H73 | 1.89 | −0.61 1.59 0.82 | 0.78 |
| H52 | 1.93 | −0.62 −1.71 0.65 | 0.70 |
| H59 | 2.03 | 0.45 −0.09 1.98 | 0.35 |
| H76 | 2.28 | 0.74 −0.77 −2.01 | 1.12 |
| H77 | 2.30 | −1.77 −0.66 −1.31 | 0.72 |
| H29 | 2.33 | −0.08 1.81 −1.48 | 1.73 |
| H69 | 2.35 | −2.11 −0.03 −1.03 | 1.10 |
| H61 | 2.36 | 0.16 −0.38 −2.32 | 1.69 |
| H41 | 2.41 | −0.83 1.67 −1.53 | 1.80 |
| H70 | 2.45 | −1.61 −0.09 1.84 | 0.24 |
| Sb110 | 2.99 | 2.48 1.66 −0.06 | 0.72 |
| Sb112 | 3.08 | 2.46 −1.85 −0.03 | 0.69 |
| Sc96 | 3.19 | −0.60 1.54 2.73 | 0.29 |
| H71 | 3.59 | −0.73 −3.00 −1.83 | 0.56 |
| H83 | 3.91 | −1.37 −2.92 −2.21 | 0.72 |
| H39 | 4.08 | −1.59 3.12 2.09 | 0.37 |
| H81 | 4.22 | −1.58 −3.35 2.02 | 0.31 |
| H7 | 4.35 | −2.58 1.49 3.17 | 0.33 |
| H10 | 4.45 | −0.09 4.44 0.37 | 0.39 |
| H55 | 4.64 | 1.50 −2.73 −3.44 | 1.01 |
| H31 | 4.75 | −0.02 −4.74 0.27 | 0.34 |
| H48 | 4.77 | −1.56 1.22 −4.34 | 0.48 |
| H67 | 4.80 | 1.90 0.69 −4.35 | 1.20 |

E_defect − E_perfect = −765.7199 − (−753.1372) = −12.583 eV.

With the second sampling of k the same atoms gave this.

```
   1 F= -.76564889E+03 E0= -.76562249E+03  d E =-.527973E-01
```

There the difference is −765.6225 − (−752.9932) = −12.629 eV, which is the one used, as that mesh is denser. The error bar is √(0.047² + 0.005²), which is rounded to 0.05 eV.

Against the pure elements, E_f = −12.629 − (−11.085) = −1.54 ± 0.05 eV. It becomes −1.54 − (−2.45) = 0.91 eV when fixed by the rival phases.

#### The Sc-on-Sb antisite, on site Sb4

##### Charge 0, from Sb1

VASP printed this energy after each step of the relaxation, in eV, and then these last iterations.

```
   1 F= -.73678384E+03 E0= -.73675358E+03  d E =-.605279E-01
   1 F= -.73711581E+03 E0= -.73708458E+03  d E =-.737116E+03
   2 F= -.73737333E+03 E0= -.73734204E+03  d E =-.737373E+03
   3 F= -.73756441E+03 E0= -.73753348E+03  d E =-.737564E+03
   4 F= -.73765592E+03 E0= -.73762540E+03  d E =-.737656E+03
   5 F= -.73770419E+03 E0= -.73767377E+03  d E =-.737704E+03
   6 F= -.73772983E+03 E0= -.73769936E+03  d E =-.737730E+03
   7 F= -.73774646E+03 E0= -.73771623E+03  d E =-.737746E+03
   8 F= -.73775432E+03 E0= -.73772423E+03  d E =-.737754E+03
   9 F= -.73775865E+03 E0= -.73772840E+03  d E =-.737759E+03
  10 F= -.73776032E+03 E0= -.73773011E+03  d E =-.737760E+03
  11 F= -.73776221E+03 E0= -.73773212E+03  d E =-.737762E+03
  12 F= -.73776409E+03 E0= -.73773400E+03  d E =-.737764E+03
  13 F= -.73776636E+03 E0= -.73773619E+03  d E =-.737766E+03
  14 F= -.73776879E+03 E0= -.73773855E+03  d E =-.737769E+03
  15 F= -.73777104E+03 E0= -.73774090E+03  d E =-.737771E+03
  16 F= -.73777333E+03 E0= -.73774338E+03  d E =-.737773E+03
  17 F= -.73777625E+03 E0= -.73774617E+03  d E =-.737776E+03
  18 F= -.73777990E+03 E0= -.73774964E+03  d E =-.737780E+03
   1 F= -.73778224E+03 E0= -.73775194E+03  d E =-.605930E-01

       N       E                     dE             d eps       ncg     rms          rms(c)
...
DAV:   2    -0.737863200682E+03    0.15258E+00   -0.63242E-01  6736   0.482E+00    0.141E+00
DAV:   3    -0.737794706805E+03    0.68494E-01   -0.14939E-01  6504   0.235E+00    0.647E-01
DAV:   4    -0.737783588569E+03    0.11118E-01   -0.47147E-02  7024   0.986E-01    0.292E-01
DAV:   5    -0.737783183730E+03    0.40484E-03   -0.89703E-03  6496   0.378E-01    0.204E-01
DAV:   6    -0.737782405842E+03    0.77789E-03   -0.24176E-03  5440   0.234E-01    0.108E-01
DAV:   7    -0.737782237397E+03    0.16845E-03   -0.93773E-04  4304   0.104E-01
   1 F= -.73778224E+03 E0= -.73775194E+03  d E =-.605930E-01

  free  energy   TOTEN  =      -737.78223740 eV
  energy  without entropy=     -737.72164439  energy(sigma->0) =     -737.75194089
```

It started from PET-OMat's structure, slightly shaken. In 20 steps F fell by 1.00 eV, E0 ended at −737.7519 eV, and the largest force ended at 0.118 eV/Å.

Its atoms are H 1 to 84, Sc 85 to 105 and Sb 106 to 112. These are the relaxed atoms nearest to the defect, and any others that moved far.

| Atom | From the defect (Å) | Offset x, y, z (Å) | Moved (Å) |
|---|---|---|---|
| Sc105 (the defect's) | 0.00 | 0.00 0.00 0.00 | 0.58 |
| H73 | 1.88 | −1.78 0.06 0.60 | 0.69 |
| H59 | 2.34 | −0.55 −1.39 1.80 | 0.38 |
| H20 | 2.44 | −0.56 1.49 1.84 | 0.33 |
| Sc96 | 3.07 | −1.69 0.04 2.56 | 0.17 |
| Sb111 | 3.14 | 0.57 −3.08 −0.12 | 0.16 |
| Sc100 | 3.17 | 1.38 −1.55 2.40 | 0.08 |
| Sb108 | 3.20 | 0.54 3.15 −0.11 | 0.17 |
| Sc85 | 3.21 | 1.38 1.63 2.39 | 0.08 |
| H60 | 3.30 | 0.32 0.03 3.28 | 0.12 |
| H29 | 3.33 | −2.32 1.81 −1.57 | 0.12 |
| H69 | 3.35 | −2.29 −1.77 −1.70 | 0.19 |
| H52 | 3.45 | −1.17 −3.24 0.26 | 0.03 |
| H77 | 3.47 | −2.72 −1.17 −1.81 | 0.52 |
| H13 | 3.59 | 0.12 1.10 −3.41 | 0.37 |
| H41 | 3.70 | −2.66 1.44 −2.13 | 0.46 |

E_defect − E_perfect = −737.7519 − (−753.1372) = 15.385 eV.

With the second sampling of k the same atoms gave this.

```
   1 F= -.73772235E+03 E0= -.73768657E+03  d E =-.715594E-01
```

There the difference is −737.6866 − (−752.9932) = 15.307 eV, which is the one used, as that mesh is denser. The error bar is √(0.079² + 0.009²), which is rounded to 0.08 eV.

Against the pure elements, E_f = 15.307 − (−11.085) + (−25.542) = 0.85 ± 0.08 eV. It becomes 0.85 − (−2.45) + (0.08) = 3.38 eV when fixed by the rival phases.

##### Charge 0, another start

VASP printed this energy after each step of the relaxation, in eV, and then these last iterations.

```
   1 F= -.73679012E+03 E0= -.73675022E+03  d E =-.797905E-01
   1 F= -.73721212E+03 E0= -.73717867E+03  d E =-.737212E+03
   2 F= -.73736762E+03 E0= -.73733379E+03  d E =-.737368E+03
   3 F= -.73741407E+03 E0= -.73738078E+03  d E =-.737414E+03
   4 F= -.73743983E+03 E0= -.73740668E+03  d E =-.737440E+03
   5 F= -.73745507E+03 E0= -.73742183E+03  d E =-.737455E+03
   6 F= -.73746948E+03 E0= -.73743625E+03  d E =-.737469E+03
   7 F= -.73748025E+03 E0= -.73744656E+03  d E =-.737480E+03
   8 F= -.73749094E+03 E0= -.73745692E+03  d E =-.737491E+03
   9 F= -.73750090E+03 E0= -.73746635E+03  d E =-.737501E+03
  10 F= -.73750908E+03 E0= -.73747348E+03  d E =-.737509E+03
  11 F= -.73751621E+03 E0= -.73747999E+03  d E =-.737516E+03
  12 F= -.73752261E+03 E0= -.73748618E+03  d E =-.737523E+03
  13 F= -.73752701E+03 E0= -.73749020E+03  d E =-.737527E+03
  14 F= -.73753183E+03 E0= -.73749453E+03  d E =-.737532E+03
  15 F= -.73753454E+03 E0= -.73749746E+03  d E =-.737535E+03
  16 F= -.73753821E+03 E0= -.73750102E+03  d E =-.737538E+03
  17 F= -.73754026E+03 E0= -.73750300E+03  d E =-.737540E+03
  18 F= -.73754263E+03 E0= -.73750519E+03  d E =-.737543E+03
  19 F= -.73754696E+03 E0= -.73750932E+03  d E =-.737547E+03
   1 F= -.73755057E+03 E0= -.73751273E+03  d E =-.756721E-01

       N       E                     dE             d eps       ncg     rms          rms(c)
...
DAV:   3    -0.737637170746E+03    0.15367E+00   -0.70680E-01  6920   0.503E+00    0.164E+00
DAV:   4    -0.737548573225E+03    0.88598E-01   -0.28620E-01  6856   0.322E+00    0.507E-01
DAV:   5    -0.737552208115E+03   -0.36349E-02   -0.52109E-02  6488   0.927E-01    0.361E-01
DAV:   6    -0.737550842268E+03    0.13658E-02   -0.99559E-03  6440   0.511E-01    0.196E-01
DAV:   7    -0.737550574817E+03    0.26745E-03   -0.26023E-03  5760   0.254E-01    0.906E-02
DAV:   8    -0.737550569526E+03    0.52910E-05   -0.53544E-04  4272   0.119E-01
   1 F= -.73755057E+03 E0= -.73751273E+03  d E =-.756721E-01

  free  energy   TOTEN  =      -737.55056953 eV
  energy  without entropy=     -737.47489739  energy(sigma->0) =     -737.51273346
```

It started from PET-MAD's structure, slightly shaken. In 21 steps F fell by 0.76 eV, E0 ended at −737.5127 eV, and the largest force ended at 0.150 eV/Å.

Its atoms are H 1 to 84, Sc 85 to 105 and Sb 106 to 112. These are the relaxed atoms nearest to the defect, and any others that moved far.

| Atom | From the defect (Å) | Offset x, y, z (Å) | Moved (Å) |
|---|---|---|---|
| Sc105 (the defect's) | 0.00 | 0.00 0.00 0.00 | 0.98 |
| H59 | 2.06 | 0.80 −0.01 −1.90 | 1.97 |
| H12 | 2.12 | −0.77 −1.23 1.54 | 0.63 |
| H26 | 2.12 | −2.04 0.00 0.57 | 0.16 |
| H78 | 2.17 | −0.79 1.26 1.58 | 0.57 |
| H37 | 2.19 | −1.76 −0.01 −1.30 | 0.22 |
| Sb107 | 3.02 | 0.74 2.91 −0.33 | 0.39 |
| Sb111 | 3.03 | 0.73 −2.92 −0.34 | 0.41 |
| Sc99 | 3.23 | 0.84 −1.60 2.68 | 0.53 |
| Sc94 | 3.23 | 0.86 1.58 2.69 | 0.54 |
| Sc92 | 3.25 | −2.00 −0.01 2.56 | 0.21 |
| Sc93 | 3.26 | −2.72 −1.75 −0.37 | 0.30 |
| Sc88 | 3.26 | −2.74 1.73 −0.37 | 0.32 |
| H65 | 3.47 | −0.19 0.00 3.46 | 0.61 |
| H57 | 3.86 | 1.94 −0.02 3.34 | 0.51 |
| H3 | 4.30 | −1.68 −1.73 3.55 | 0.55 |
| H44 | 4.38 | −1.82 1.70 3.61 | 0.41 |
| Sc98 | 4.59 | 4.26 1.64 −0.49 | 0.80 |
| Sc103 | 4.61 | 4.26 −1.67 −0.49 | 0.80 |
| H63 | 5.34 | 0.54 −2.02 4.92 | 0.60 |
| H42 | 5.36 | 0.60 1.94 4.96 | 0.62 |
| H43 | 5.40 | 1.27 −1.79 4.94 | 0.54 |
| H22 | 5.42 | 1.34 1.74 4.96 | 0.56 |
| H52 | 5.70 | 1.20 −1.82 −5.27 | 0.31 |

E_defect − E_perfect = −737.5127 − (−753.1372) = 15.624 eV.

With the second sampling of k the same atoms gave this.

```
   1 F= -.73752928E+03 E0= -.73749047E+03  d E =-.776076E-01
```

There the difference is −737.4905 − (−752.9932) = 15.503 eV, which is the one used, as that mesh is denser. The error bar is √(0.122² + 0.010²), which is rounded to 0.12 eV.

Against the pure elements, E_f = 15.503 − (−11.085) + (−25.542) = 1.05 ± 0.12 eV. It becomes 1.05 − (−2.45) + (0.08) = 3.58 eV when fixed by the rival phases. The first start shown for this charge has a formation energy lower by 0.196 eV, and that one counts.

#### The Sb vacancy, on site Sb3

##### Charge 0

VASP printed this energy after each step of the relaxation, in eV, and then these last iterations.

```
   1 F= -.72640220E+03 E0= -.72638865E+03  d E =-.271086E-01
   1 F= -.72683804E+03 E0= -.72682499E+03  d E =-.726838E+03
   2 F= -.72711046E+03 E0= -.72709737E+03  d E =-.727110E+03
   3 F= -.72723905E+03 E0= -.72722635E+03  d E =-.727239E+03
   4 F= -.72726751E+03 E0= -.72725440E+03  d E =-.727268E+03
   5 F= -.72730235E+03 E0= -.72728934E+03  d E =-.727302E+03
   6 F= -.72731228E+03 E0= -.72729933E+03  d E =-.727312E+03
   7 F= -.72731878E+03 E0= -.72730572E+03  d E =-.727319E+03
   8 F= -.72732151E+03 E0= -.72730854E+03  d E =-.727322E+03
   9 F= -.72732485E+03 E0= -.72731194E+03  d E =-.727325E+03
  10 F= -.72732662E+03 E0= -.72731364E+03  d E =-.727327E+03
  11 F= -.72732867E+03 E0= -.72731576E+03  d E =-.727329E+03
  12 F= -.72733001E+03 E0= -.72731713E+03  d E =-.727330E+03
  13 F= -.72733113E+03 E0= -.72731827E+03  d E =-.727331E+03
  14 F= -.72733243E+03 E0= -.72731962E+03  d E =-.727332E+03
  15 F= -.72733347E+03 E0= -.72732063E+03  d E =-.727333E+03
  16 F= -.72733314E+03 E0= -.72732031E+03  d E =-.727333E+03
  17 F= -.72733517E+03 E0= -.72732235E+03  d E =-.727335E+03
  18 F= -.72733712E+03 E0= -.72732438E+03  d E =-.727337E+03
   1 F= -.72733771E+03 E0= -.72732494E+03  d E =-.255411E-01

       N       E                     dE             d eps       ncg     rms          rms(c)
DAV:   1    -0.727414494775E+03   -0.72741E+03   -0.16688E+00  5676   0.959E+00    0.179E+00
DAV:   2    -0.727355334940E+03    0.59160E-01   -0.30072E-01  6246   0.382E+00    0.734E-01
DAV:   3    -0.727337577237E+03    0.17758E-01   -0.56757E-02  6352   0.176E+00    0.225E-01
DAV:   4    -0.727337707405E+03   -0.13017E-03   -0.10149E-02  6464   0.467E-01    0.103E-01
DAV:   5    -0.727337709445E+03   -0.20394E-05   -0.10972E-03  4872   0.155E-01
   1 F= -.72733771E+03 E0= -.72732494E+03  d E =-.255411E-01

  free  energy   TOTEN  =      -727.33770944 eV
  energy  without entropy=     -727.31216833  energy(sigma->0) =     -727.32493889
```

It started from PET-MAD's structure, slightly shaken. In 20 steps F fell by 0.94 eV, E0 ended at −727.3249 eV, and the largest force ended at 0.080 eV/Å.

Its atoms are H 1 to 84, Sc 85 to 104 and Sb 105 to 111. These are the relaxed atoms nearest to the defect, and any others that moved far.

| Atom | From the defect (Å) | Offset x, y, z (Å) | Moved (Å) |
|---|---|---|---|
| H52 | 1.36 | 0.53 −0.01 1.25 | 2.40 |
| H59 | 2.91 | −1.21 1.57 2.13 | 0.18 |
| H62 | 2.92 | −1.21 −1.58 2.13 | 0.17 |
| Sc100 | 2.98 | 0.75 1.59 2.40 | 0.13 |
| Sc95 | 2.99 | 0.75 −1.60 2.40 | 0.13 |
| H76 | 3.19 | −0.65 1.37 −2.81 | 0.37 |
| H35 | 3.26 | 2.25 1.62 −1.73 | 0.14 |
| H41 | 3.28 | 2.32 −1.52 −1.75 | 0.16 |
| Sb109 | 3.35 | −0.11 3.35 0.05 | 0.15 |
| H50 | 3.36 | −0.28 −0.01 3.35 | 0.11 |
| Sb105 | 3.37 | −0.10 −3.37 0.04 | 0.15 |
| H55 | 3.47 | −0.34 −1.86 −2.91 | 0.19 |
| Sc101 | 3.52 | −2.24 −0.01 2.71 | 0.18 |
| H71 | 3.56 | −2.84 −1.60 −1.42 | 0.11 |

E_defect − E_perfect = −727.3249 − (−753.1372) = 25.812 eV.

With the second sampling of k the same atoms gave this.

```
   1 F= -.72726511E+03 E0= -.72724632E+03  d E =-.375953E-01
```

There the difference is −727.2463 − (−752.9932) = 25.747 eV, which is the one used, as that mesh is denser. The error bar is √(0.065² + 0.003²), which is rounded to 0.07 eV.

Against the pure elements, E_f = 25.747 + (−25.542) = 0.21 ± 0.07 eV. It becomes 0.21 + (0.08) = 0.29 eV when fixed by the rival phases.

#### The Sb interstitial, from void 7

##### Charge 0

VASP printed this energy after each step of the relaxation, in eV, and then these last iterations.

```
   1 F= -.76928337E+03 E0= -.76926267E+03  d E =-.414107E-01
   1 F= -.77088970E+03 E0= -.77087076E+03  d E =-.770890E+03
   2 F= -.77287697E+03 E0= -.77286354E+03  d E =-.772877E+03
   3 F= -.77362650E+03 E0= -.77361330E+03  d E =-.773627E+03
   4 F= -.77486857E+03 E0= -.77485602E+03  d E =-.774869E+03
   5 F= -.77564007E+03 E0= -.77562725E+03  d E =-.775640E+03
   6 F= -.77621230E+03 E0= -.77620013E+03  d E =-.776212E+03
   7 F= -.77670477E+03 E0= -.77669295E+03  d E =-.776705E+03
   8 F= -.77701714E+03 E0= -.77700566E+03  d E =-.777017E+03
   9 F= -.77723821E+03 E0= -.77722683E+03  d E =-.777238E+03
  10 F= -.77740117E+03 E0= -.77738990E+03  d E =-.777401E+03
  11 F= -.77751065E+03 E0= -.77749943E+03  d E =-.777511E+03
  12 F= -.77759291E+03 E0= -.77758179E+03  d E =-.777593E+03
  13 F= -.77765626E+03 E0= -.77764511E+03  d E =-.777656E+03
  14 F= -.77770381E+03 E0= -.77769283E+03  d E =-.777704E+03
  15 F= -.77773943E+03 E0= -.77772838E+03  d E =-.777739E+03
  16 F= -.77776649E+03 E0= -.77775550E+03  d E =-.777766E+03
  17 F= -.77778306E+03 E0= -.77777188E+03  d E =-.777783E+03
  18 F= -.77779414E+03 E0= -.77778284E+03  d E =-.777794E+03
  19 F= -.77780188E+03 E0= -.77779043E+03  d E =-.777802E+03
  20 F= -.77780541E+03 E0= -.77779382E+03  d E =-.777805E+03
  21 F= -.77780811E+03 E0= -.77779648E+03  d E =-.777808E+03
  22 F= -.77781132E+03 E0= -.77779962E+03  d E =-.777811E+03
  23 F= -.77781529E+03 E0= -.77780354E+03  d E =-.777815E+03
  24 F= -.77781800E+03 E0= -.77780622E+03  d E =-.777818E+03
  25 F= -.77782172E+03 E0= -.77780973E+03  d E =-.777822E+03
  26 F= -.77782469E+03 E0= -.77781262E+03  d E =-.777825E+03
  27 F= -.77782636E+03 E0= -.77781426E+03  d E =-.777826E+03
   1 F= -.77782815E+03 E0= -.77781602E+03  d E =-.242656E-01

       N       E                     dE             d eps       ncg     rms          rms(c)
DAV:   1    -0.778009853684E+03   -0.77801E+03   -0.43327E+00  5200   0.133E+01    0.261E+00
DAV:   2    -0.777874540843E+03    0.13531E+00   -0.69238E-01  6136   0.556E+00    0.112E+00
DAV:   3    -0.777828872655E+03    0.45668E-01   -0.13150E-01  6344   0.238E+00    0.397E-01
DAV:   4    -0.777828493542E+03    0.37911E-03   -0.25882E-02  6712   0.724E-01    0.193E-01
DAV:   5    -0.777828334204E+03    0.15934E-03   -0.38211E-03  6256   0.266E-01    0.114E-01
DAV:   6    -0.777828148173E+03    0.18603E-03   -0.62957E-04  4240   0.985E-02
   1 F= -.77782815E+03 E0= -.77781602E+03  d E =-.242656E-01

  free  energy   TOTEN  =      -777.82814817 eV
  energy  without entropy=     -777.80388261  energy(sigma->0) =     -777.81601539
```

It started from PET-MAD's structure, slightly shaken. In 29 steps F fell by 8.54 eV, E0 ended at −777.8160 eV, and the largest force ended at 0.092 eV/Å.

Its atoms are H 1 to 84, Sc 85 to 104 and Sb 105 to 113. These are the relaxed atoms nearest to the defect, and any others that moved far.

| Atom | From the defect (Å) | Offset x, y, z (Å) | Moved (Å) |
|---|---|---|---|
| Sb113 (the defect's) | 0.00 | 0.00 0.00 0.00 |  |
| Sb105 | 2.78 | −2.51 −0.99 −0.69 | 1.67 |
| H39 | 2.89 | 1.58 1.32 2.03 | 0.25 |
| Sc95 | 2.91 | −0.37 1.31 2.57 | 0.11 |
| H73 | 3.03 | 2.96 −0.43 0.50 | 0.17 |
| Sc90 | 3.11 | −0.42 −1.96 2.38 | 0.19 |
| Sb111 | 3.12 | −1.07 2.93 0.02 | 0.07 |
| H70 | 3.23 | 1.59 −2.04 1.93 | 0.16 |
| H7 | 3.28 | 0.62 −0.38 3.20 | 0.24 |
| H77 | 3.28 | 1.43 −2.24 −1.92 | 0.38 |
| H29 | 3.35 | 1.80 1.85 −2.13 | 0.81 |
| H55 | 3.43 | −1.07 1.23 −3.01 | 0.46 |
| H62 | 3.48 | −2.36 1.24 2.24 | 0.12 |
| H31 | 3.58 | −3.50 −0.35 0.65 | 0.67 |
| H10 | 3.76 | 2.72 2.55 0.51 | 0.53 |
| H69 | 3.87 | 2.07 −2.62 −1.95 | 0.79 |
| H41 | 3.88 | 1.60 2.26 −2.73 | 1.37 |
| Sb107 | 4.03 | −1.58 −3.70 −0.04 | 0.46 |
| H71 | 4.93 | −4.47 1.46 −1.49 | 0.50 |
| H19 | 5.13 | −2.08 −2.50 −3.97 | 0.38 |
| H34 | 5.26 | −2.26 −3.11 −3.58 | 0.92 |
| H14 | 5.31 | −3.42 −0.13 −4.06 | 0.44 |
| H35 | 5.44 | 0.25 4.80 −2.56 | 1.29 |
| H27 | 5.56 | 0.99 4.82 −2.60 | 1.48 |

E_defect − E_perfect = −777.8160 − (−753.1372) = −24.679 eV.

With the second sampling of k the same atoms gave this.

```
   1 F= -.77775660E+03 E0= -.77773685E+03  d E =-.394962E-01
```

There the difference is −777.7369 − (−752.9932) = −24.744 eV, which is the one used, as that mesh is denser. The error bar is √(0.065² + 0.006²), which is rounded to 0.07 eV.

Against the pure elements, E_f = −24.744 − (−25.542) = 0.80 ± 0.07 eV. It becomes 0.80 − (0.08) = 0.71 eV when fixed by the rival phases.

#### The Sb-on-Sc antisite, on site Sc6

##### Charge 0

VASP printed this energy after each step of the relaxation, in eV, and then these last iterations.

```
   1 F= -.76155992E+03 E0= -.76153206E+03  d E =-.557162E-01
   1 F= -.76205753E+03 E0= -.76203194E+03  d E =-.762058E+03
   2 F= -.76218675E+03 E0= -.76215843E+03  d E =-.762187E+03
   3 F= -.76230194E+03 E0= -.76227252E+03  d E =-.762302E+03
   4 F= -.76235853E+03 E0= -.76232960E+03  d E =-.762359E+03
   5 F= -.76238570E+03 E0= -.76235662E+03  d E =-.762386E+03
   6 F= -.76239684E+03 E0= -.76236756E+03  d E =-.762397E+03
   7 F= -.76241575E+03 E0= -.76238671E+03  d E =-.762416E+03
   8 F= -.76242308E+03 E0= -.76239400E+03  d E =-.762423E+03
   9 F= -.76243144E+03 E0= -.76240261E+03  d E =-.762431E+03
  10 F= -.76243950E+03 E0= -.76241088E+03  d E =-.762440E+03
  11 F= -.76244390E+03 E0= -.76241520E+03  d E =-.762444E+03
  12 F= -.76245118E+03 E0= -.76242253E+03  d E =-.762451E+03
  13 F= -.76245440E+03 E0= -.76242573E+03  d E =-.762454E+03
  14 F= -.76245884E+03 E0= -.76243014E+03  d E =-.762459E+03
  15 F= -.76246346E+03 E0= -.76243465E+03  d E =-.762463E+03
  16 F= -.76246608E+03 E0= -.76243721E+03  d E =-.762466E+03
  17 F= -.76246788E+03 E0= -.76243896E+03  d E =-.762468E+03
  18 F= -.76246895E+03 E0= -.76244012E+03  d E =-.762469E+03
   1 F= -.76246995E+03 E0= -.76244113E+03  d E =-.576402E-01

       N       E                     dE             d eps       ncg     rms          rms(c)
...
DAV:   2    -0.762586879710E+03    0.27423E+00   -0.16444E+00  5024   0.863E+00    0.185E+00
DAV:   3    -0.762471749001E+03    0.11513E+00   -0.29080E-01  6104   0.397E+00    0.622E-01
DAV:   4    -0.762471539297E+03    0.20970E-03   -0.76474E-02  6736   0.127E+00    0.334E-01
DAV:   5    -0.762470003954E+03    0.15353E-02   -0.13928E-02  6208   0.515E-01    0.143E-01
DAV:   6    -0.762469898049E+03    0.10591E-03   -0.26333E-03  5200   0.160E-01    0.583E-02
DAV:   7    -0.762469946484E+03   -0.48435E-04   -0.50489E-04  3472   0.833E-02
   1 F= -.76246995E+03 E0= -.76244113E+03  d E =-.576402E-01

  free  energy   TOTEN  =      -762.46994648 eV
  energy  without entropy=     -762.41230628  energy(sigma->0) =     -762.44112638
```

It started from PET-MAD's structure, slightly shaken. In 20 steps F fell by 0.91 eV, E0 ended at −762.4411 eV, and the largest force ended at 0.098 eV/Å.

Its atoms are H 1 to 84, Sc 85 to 103 and Sb 104 to 112. These are the relaxed atoms nearest to the defect, and any others that moved far.

| Atom | From the defect (Å) | Offset x, y, z (Å) | Moved (Å) |
|---|---|---|---|
| Sb108 (the defect's) | 0.00 | 0.00 0.00 0.00 | 0.69 |
| H59 | 1.92 | −1.89 0.00 0.36 | 0.20 |
| H28 | 2.26 | 2.26 −0.01 0.04 | 0.13 |
| H79 | 2.29 | 0.10 −0.01 2.29 | 0.27 |
| H60 | 2.58 | −1.00 1.81 1.54 | 0.30 |
| H50 | 2.58 | −1.00 −1.82 1.54 | 0.30 |
| H49 | 2.64 | 1.16 1.80 1.55 | 0.47 |
| H80 | 2.65 | 1.16 −1.81 1.54 | 0.47 |
| Sb111 | 3.00 | −1.08 −1.85 −2.10 | 0.59 |
| Sb109 | 3.01 | −1.09 1.83 −2.11 | 0.61 |
| Sc85 | 3.29 | 0.07 3.23 0.59 | 0.20 |
| Sc95 | 3.30 | 0.07 −3.24 0.59 | 0.20 |
| Sc96 | 3.43 | −2.88 1.67 0.82 | 0.20 |
| Sc100 | 3.44 | −2.88 −1.69 0.82 | 0.20 |
| H52 | 3.47 | −2.70 −1.68 −1.39 | 0.40 |
| H73 | 3.48 | −2.71 1.67 −1.40 | 0.41 |
| H35 | 3.89 | 1.41 0.03 −3.62 | 0.37 |
| H10 | 3.93 | 3.36 −1.56 −1.31 | 0.32 |
| H31 | 3.93 | 3.37 1.56 −1.31 | 0.32 |
| H27 | 3.98 | 2.11 0.01 −3.37 | 0.37 |
| H29 | 5.00 | 2.08 −3.03 −3.39 | 0.48 |
| H71 | 5.09 | 2.06 3.15 −3.43 | 0.51 |
| H41 | 5.19 | 1.47 −3.27 −3.75 | 0.37 |
| H83 | 5.21 | 1.41 3.35 −3.73 | 0.43 |

E_defect − E_perfect = −762.4411 − (−753.1372) = −9.304 eV.

With the second sampling of k the same atoms gave this.

```
   1 F= -.76237943E+03 E0= -.76234985E+03  d E =-.591594E-01
```

There the difference is −762.3498 − (−752.9932) = −9.357 eV, which is the one used, as that mesh is denser. The error bar is √(0.053² + 0.004²), which is rounded to 0.05 eV.

Against the pure elements, E_f = −9.357 + (−11.085) − (−25.542) = 5.10 ± 0.05 eV. It becomes 5.10 + (−2.45) − (0.08) = 2.57 eV when fixed by the rival phases.

#### The Sb-on-H antisite, on site H25

##### Charge 0, from H10

VASP printed this energy after each step of the relaxation, in eV, and then these last iterations.

```
   1 F= -.77335720E+03 E0= -.77333155E+03  d E =-.512952E-01
   1 F= -.77404887E+03 E0= -.77403076E+03  d E =-.774049E+03
   2 F= -.77429189E+03 E0= -.77427404E+03  d E =-.774292E+03
   3 F= -.77443451E+03 E0= -.77441815E+03  d E =-.774435E+03
   4 F= -.77455733E+03 E0= -.77454265E+03  d E =-.774557E+03
   5 F= -.77459111E+03 E0= -.77457614E+03  d E =-.774591E+03
   6 F= -.77463785E+03 E0= -.77462395E+03  d E =-.774638E+03
   7 F= -.77466220E+03 E0= -.77464952E+03  d E =-.774662E+03
   8 F= -.77468148E+03 E0= -.77466943E+03  d E =-.774681E+03
   9 F= -.77470089E+03 E0= -.77469181E+03  d E =-.774701E+03
  10 F= -.77470824E+03 E0= -.77469962E+03  d E =-.774708E+03
  11 F= -.77471679E+03 E0= -.77470812E+03  d E =-.774717E+03
  12 F= -.77472629E+03 E0= -.77471943E+03  d E =-.774726E+03
  13 F= -.77473521E+03 E0= -.77472911E+03  d E =-.774735E+03
  14 F= -.77474112E+03 E0= -.77473546E+03  d E =-.774741E+03
  15 F= -.77473614E+03 E0= -.77473381E+03  d E =-.774736E+03
  16 F= -.77475297E+03 E0= -.77474912E+03  d E =-.774753E+03
  17 F= -.77475649E+03 E0= -.77475323E+03  d E =-.774756E+03
  18 F= -.77476182E+03 E0= -.77475952E+03  d E =-.774762E+03
  19 F= -.77476569E+03 E0= -.77476393E+03  d E =-.774766E+03
  20 F= -.77476870E+03 E0= -.77476708E+03  d E =-.774769E+03
  21 F= -.77477105E+03 E0= -.77476954E+03  d E =-.774771E+03
   1 F= -.77477356E+03 E0= -.77477208E+03  d E =-.294791E-02

       N       E                     dE             d eps       ncg     rms          rms(c)
DAV:   1    -0.774854573170E+03   -0.77485E+03   -0.28271E+00  4704   0.890E+00    0.179E+00
DAV:   2    -0.774800321804E+03    0.54251E-01   -0.28944E-01  5464   0.350E+00    0.831E-01
DAV:   3    -0.774774108285E+03    0.26214E-01   -0.61669E-02  5760   0.163E+00    0.275E-01
DAV:   4    -0.774773759682E+03    0.34860E-03   -0.13766E-02  6792   0.427E-01    0.125E-01
DAV:   5    -0.774773555934E+03    0.20375E-03   -0.84045E-04  3840   0.119E-01
   1 F= -.77477356E+03 E0= -.77477208E+03  d E =-.294791E-02

  free  energy   TOTEN  =      -774.77355593 eV
  energy  without entropy=     -774.77060802  energy(sigma->0) =     -774.77208198
```

It started from PET-OMat's structure, slightly shaken. In 23 steps F fell by 1.42 eV, E0 ended at −774.7721 eV, and the largest force ended at 0.082 eV/Å.

Its atoms are H 1 to 83, Sc 84 to 103 and Sb 104 to 112. These are the relaxed atoms nearest to the defect, and any others that moved far.

| Atom | From the defect (Å) | Offset x, y, z (Å) | Moved (Å) |
|---|---|---|---|
| Sb108 (the defect's) | 0.00 | 0.00 0.00 0.00 | 0.79 |
| Sb111 | 2.78 | 2.70 0.66 −0.06 | 1.58 |
| H61 | 2.83 | −0.27 −1.29 2.51 | 0.42 |
| Sb104 | 2.89 | 0.51 −2.85 −0.01 | 0.65 |
| H58 | 2.98 | −0.27 1.99 2.19 | 0.32 |
| Sc100 | 3.00 | −1.25 0.36 2.71 | 0.32 |
| Sc94 | 3.11 | 1.70 −1.21 2.30 | 0.34 |
| H70 | 3.27 | −2.24 −1.08 −2.12 | 0.80 |
| H75 | 3.28 | 0.21 1.40 −2.96 | 0.33 |
| H80 | 3.29 | −2.27 −1.32 1.98 | 0.36 |
| H68 | 3.34 | −2.14 1.95 −1.66 | 0.43 |
| H31 | 3.35 | −1.13 −3.09 0.63 | 0.64 |
| H50 | 3.37 | 0.73 0.39 3.27 | 0.25 |
| H54 | 3.46 | 0.78 −1.48 −3.03 | 0.11 |
| H69 | 3.59 | −2.30 2.02 1.87 | 0.33 |
| Sb109 | 3.87 | 0.79 3.79 −0.03 | 0.40 |
| H81 | 3.87 | 1.08 −1.06 −3.56 | 0.32 |
| H82 | 3.89 | −2.97 −1.23 −2.20 | 0.70 |
| H72 | 3.95 | −0.93 3.80 0.53 | 0.41 |
| H76 | 3.99 | −2.84 2.17 −1.78 | 0.43 |
| H60 | 4.02 | 0.16 1.72 −3.63 | 0.30 |
| H79 | 4.25 | 2.72 0.36 3.24 | 0.43 |
| Sc85 | 4.25 | −1.23 −2.92 2.83 | 0.38 |
| H39 | 4.44 | 3.70 −1.35 2.05 | 0.41 |

E_defect − E_perfect = −774.7721 − (−753.1372) = −21.635 eV.

With the second sampling of k the same atoms gave this.

```
   1 F= -.77471629E+03 E0= -.77470401E+03  d E =-.245515E-01
```

There the difference is −774.7040 − (−752.9932) = −21.711 eV, which is the one used, as that mesh is denser. The error bar is √(0.076² + 0.008²), which is rounded to 0.08 eV.

Against the pure elements, E_f = −21.711 − (−25.542) + (−3.399) = 0.43 ± 0.08 eV. It becomes 0.43 − (0.08) + (0.08) = 0.43 eV when fixed by the rival phases.

##### Charge 0, another start

VASP printed this energy after each step of the relaxation, in eV, and then these last iterations.

```
   1 F= -.77349522E+03 E0= -.77348107E+03  d E =-.282976E-01
   1 F= -.77344623E+03 E0= -.77343223E+03  d E =-.773446E+03
   2 F= -.77377193E+03 E0= -.77375774E+03  d E =-.773772E+03
   3 F= -.77418043E+03 E0= -.77416574E+03  d E =-.774180E+03
   4 F= -.77405155E+03 E0= -.77403699E+03  d E =-.774052E+03
   5 F= -.77431087E+03 E0= -.77429652E+03  d E =-.774311E+03
   6 F= -.77433782E+03 E0= -.77432421E+03  d E =-.774338E+03
   7 F= -.77435982E+03 E0= -.77434595E+03  d E =-.774360E+03
   8 F= -.77438021E+03 E0= -.77436627E+03  d E =-.774380E+03
   9 F= -.77439001E+03 E0= -.77437631E+03  d E =-.774390E+03
  10 F= -.77439747E+03 E0= -.77438373E+03  d E =-.774397E+03
  11 F= -.77440456E+03 E0= -.77439101E+03  d E =-.774405E+03
  12 F= -.77441095E+03 E0= -.77439736E+03  d E =-.774411E+03
  13 F= -.77441537E+03 E0= -.77440161E+03  d E =-.774415E+03
  14 F= -.77442137E+03 E0= -.77440767E+03  d E =-.774421E+03
  15 F= -.77443053E+03 E0= -.77441671E+03  d E =-.774431E+03
  16 F= -.77443602E+03 E0= -.77442233E+03  d E =-.774436E+03
  17 F= -.77444206E+03 E0= -.77442841E+03  d E =-.774442E+03
  18 F= -.77444694E+03 E0= -.77443331E+03  d E =-.774447E+03
  19 F= -.77445098E+03 E0= -.77443732E+03  d E =-.774451E+03
  20 F= -.77444673E+03 E0= -.77443303E+03  d E =-.774447E+03
  21 F= -.77445469E+03 E0= -.77444100E+03  d E =-.774455E+03
   1 F= -.77445630E+03 E0= -.77444262E+03  d E =-.273416E-01

       N       E                     dE             d eps       ncg     rms          rms(c)
DAV:   1    -0.774501377459E+03   -0.77450E+03   -0.12539E+00  5744   0.667E+00    0.133E+00
DAV:   2    -0.774468636909E+03    0.32741E-01   -0.17112E-01  6200   0.280E+00    0.589E-01
DAV:   3    -0.774457122889E+03    0.11514E-01   -0.32169E-02  6472   0.122E+00    0.236E-01
DAV:   4    -0.774456414285E+03    0.70860E-03   -0.80021E-03  6840   0.441E-01    0.114E-01
DAV:   5    -0.774456295689E+03    0.11860E-03   -0.14685E-03  5416   0.164E-01
   1 F= -.77445630E+03 E0= -.77444262E+03  d E =-.273416E-01

  free  energy   TOTEN  =      -774.45629569 eV
  energy  without entropy=     -774.42895406  energy(sigma->0) =     -774.44262487
```

It started from PET-MAD's structure, slightly shaken. In 23 steps F fell by 0.96 eV, E0 ended at −774.4426 eV, and the largest force ended at 0.085 eV/Å.

Its atoms are H 1 to 83, Sc 84 to 103 and Sb 104 to 112. These are the relaxed atoms nearest to the defect, and any others that moved far.

| Atom | From the defect (Å) | Offset x, y, z (Å) | Moved (Å) |
|---|---|---|---|
| Sb108 (the defect's) | 0.00 | 0.00 0.00 0.00 | 1.91 |
| H71 | 1.75 | 1.19 −1.19 −0.46 | 2.07 |
| H2 | 1.75 | 1.12 1.27 −0.45 | 1.75 |
| H22 | 2.77 | −2.70 0.03 −0.63 | 0.44 |
| Sc101 | 3.11 | 0.33 −1.67 −2.61 | 0.09 |
| Sc86 | 3.14 | 0.33 1.73 −2.60 | 0.06 |
| H83 | 3.17 | 3.09 0.06 −0.71 | 0.17 |
| H57 | 3.29 | −1.66 −1.65 −2.31 | 0.07 |
| H33 | 3.31 | −1.66 1.72 −2.29 | 0.03 |
| H4 | 3.44 | 2.29 1.75 1.86 | 1.63 |
| H36 | 3.45 | 1.30 0.03 −3.20 | 0.32 |
| H40 | 3.48 | −2.19 0.14 2.69 | 1.00 |
| H6 | 3.48 | 2.41 −1.69 1.87 | 0.79 |
| H19 | 3.51 | −1.00 2.67 2.05 | 0.73 |
| H61 | 3.52 | −0.82 −2.90 1.82 | 1.09 |
| H42 | 3.53 | −3.45 0.06 −0.77 | 0.42 |
| H13 | 3.64 | −1.84 −0.35 3.12 | 0.68 |
| H34 | 3.88 | −1.09 2.49 2.77 | 0.55 |
| H75 | 3.95 | −0.89 −2.87 2.56 | 1.18 |
| H51 | 4.01 | 2.35 2.43 2.17 | 1.39 |
| H14 | 4.21 | 3.02 −2.04 2.11 | 0.77 |
| H9 | 4.89 | −4.21 1.95 1.57 | 0.43 |
| H46 | 4.92 | −4.53 1.65 0.97 | 0.43 |
| H81 | 5.33 | 4.89 0.66 2.01 | 0.56 |

E_defect − E_perfect = −774.4426 − (−753.1372) = −21.305 eV.

With the second sampling of k the same atoms gave this.

```
   1 F= -.77432447E+03 E0= -.77429775E+03  d E =-.534312E-01
```

There the difference is −774.2977 − (−752.9932) = −21.305 eV, which is the one used, as that mesh is denser. The error bar is √(0.001² + 0.005²), which is rounded to 0.01 eV.

Against the pure elements, E_f = −21.305 − (−25.542) + (−3.399) = 0.84 ± 0.01 eV. It becomes 0.84 − (0.08) + (0.08) = 0.84 eV when fixed by the rival phases. The first start shown for this charge has a formation energy lower by 0.406 eV, and that one counts.

#### The H vacancy, on site H10

##### Charge 0

VASP printed this energy after each step of the relaxation, in eV, and then these last iterations.

```
   1 F= -.74902745E+03 E0= -.74901346E+03  d E =-.279785E-01
   1 F= -.74927865E+03 E0= -.74926699E+03  d E =-.749279E+03
   2 F= -.74946367E+03 E0= -.74945245E+03  d E =-.749464E+03
   3 F= -.74952716E+03 E0= -.74951538E+03  d E =-.749527E+03
   4 F= -.74955798E+03 E0= -.74954715E+03  d E =-.749558E+03
   5 F= -.74958552E+03 E0= -.74957381E+03  d E =-.749586E+03
   6 F= -.74959057E+03 E0= -.74957891E+03  d E =-.749591E+03
   7 F= -.74959590E+03 E0= -.74958443E+03  d E =-.749596E+03
   8 F= -.74959745E+03 E0= -.74958585E+03  d E =-.749597E+03
   9 F= -.74960126E+03 E0= -.74958958E+03  d E =-.749601E+03
  10 F= -.74960349E+03 E0= -.74959182E+03  d E =-.749603E+03
  11 F= -.74960582E+03 E0= -.74959394E+03  d E =-.749606E+03
  12 F= -.74960769E+03 E0= -.74959518E+03  d E =-.749608E+03
  13 F= -.74960938E+03 E0= -.74959664E+03  d E =-.749609E+03
  14 F= -.74961147E+03 E0= -.74959829E+03  d E =-.749611E+03
  15 F= -.74961525E+03 E0= -.74960097E+03  d E =-.749615E+03
  16 F= -.74962017E+03 E0= -.74960477E+03  d E =-.749620E+03
  17 F= -.74962890E+03 E0= -.74961365E+03  d E =-.749629E+03
  18 F= -.74963938E+03 E0= -.74962503E+03  d E =-.749639E+03
  19 F= -.74965580E+03 E0= -.74964252E+03  d E =-.749656E+03
  20 F= -.74964369E+03 E0= -.74962878E+03  d E =-.749644E+03
  21 F= -.74966320E+03 E0= -.74964993E+03  d E =-.749663E+03
  22 F= -.74966418E+03 E0= -.74965085E+03  d E =-.749664E+03
  23 F= -.74966725E+03 E0= -.74965394E+03  d E =-.749667E+03
   1 F= -.74966833E+03 E0= -.74965505E+03  d E =-.265694E-01

       N       E                     dE             d eps       ncg     rms          rms(c)
DAV:   1    -0.749719362583E+03   -0.74972E+03   -0.13997E+00  5408   0.731E+00    0.142E+00
DAV:   2    -0.749681921606E+03    0.37441E-01   -0.20643E-01  6128   0.303E+00    0.625E-01
DAV:   3    -0.749668784632E+03    0.13137E-01   -0.36496E-02  6232   0.129E+00    0.224E-01
DAV:   4    -0.749668407306E+03    0.37733E-03   -0.79548E-03  6712   0.421E-01    0.107E-01
DAV:   5    -0.749668333725E+03    0.73580E-04   -0.10195E-03  4696   0.153E-01
   1 F= -.74966833E+03 E0= -.74965505E+03  d E =-.265694E-01

  free  energy   TOTEN  =      -749.66833373 eV
  energy  without entropy=     -749.64176431  energy(sigma->0) =     -749.65504902
```

It started from PET-MAD's structure, slightly shaken. In 25 steps F fell by 0.64 eV, E0 ended at −749.6550 eV, and the largest force ended at 0.061 eV/Å.

Its atoms are H 1 to 83, Sc 84 to 103 and Sb 104 to 111. These are the relaxed atoms nearest to the defect, and any others that moved far.

| Atom | From the defect (Å) | Offset x, y, z (Å) | Moved (Å) |
|---|---|---|---|
| Sb110 | 1.42 | 1.39 0.11 −0.28 | 0.40 |
| Sc100 | 2.17 | −0.45 0.00 2.12 | 0.09 |
| H61 | 2.49 | 0.51 −1.68 1.77 | 0.14 |
| H80 | 2.64 | −1.53 −1.68 1.35 | 0.13 |
| H69 | 2.64 | −1.52 1.66 1.38 | 0.12 |
| H58 | 2.65 | 0.50 1.66 2.01 | 0.22 |
| H70 | 2.73 | −1.30 −1.44 −1.92 | 0.24 |
| H68 | 2.80 | −1.41 1.50 −1.91 | 0.30 |
| H72 | 3.22 | −0.14 3.22 0.04 | 0.17 |
| H50 | 3.25 | 1.46 −0.03 2.91 | 0.10 |
| H82 | 3.42 | −1.91 −1.70 −2.26 | 0.16 |
| H31 | 3.42 | −0.12 −3.42 0.00 | 0.20 |
| Sb108 | 3.42 | 1.56 3.01 −0.46 | 0.32 |
| H76 | 3.51 | −2.01 1.78 −2.26 | 0.21 |
| H27 | 5.35 | 4.65 1.49 −2.19 | 0.33 |

E_defect − E_perfect = −749.6550 − (−753.1372) = 3.482 eV.

With the second sampling of k the same atoms gave this.

```
   1 F= -.74958640E+03 E0= -.74956412E+03  d E =-.445511E-01
```

There the difference is −749.5641 − (−752.9932) = 3.429 eV, which is the one used, as that mesh is denser. The error bar is √(0.053² + 0.001²), which is rounded to 0.06 eV.

Against the pure elements, E_f = 3.429 + (−3.399) = 0.03 ± 0.06 eV. It becomes 0.03 + (0.08) = 0.11 eV when fixed by the rival phases.

Another start, from H31, ended at nearly the same energy.

```
1 F= -.74965778E+03 E0= -.74964454E+03  d E =-.264667E-01
```

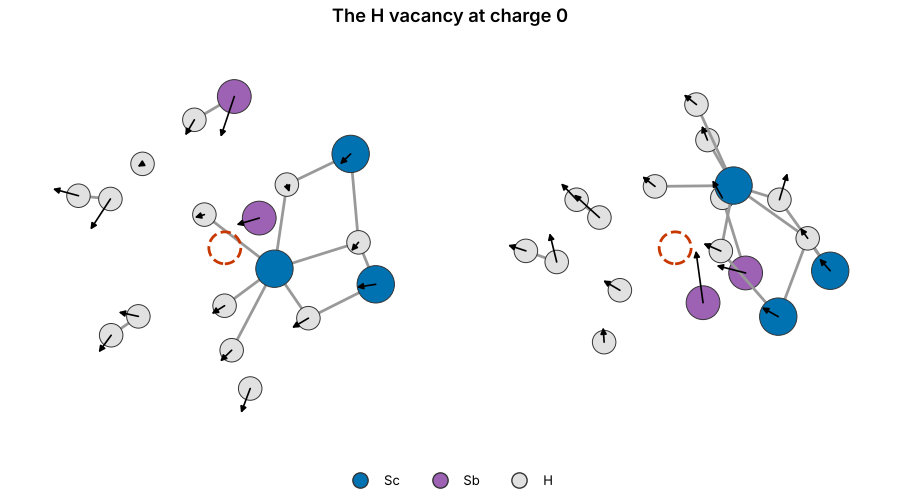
The relaxed atoms within 3.8 Å of the H vacancy at charge 0, in two views. The dashed ring is the site that was emptied. An arrow starts at an atom's new place and shows the move that brought it there, 3 times enlarged, where that is over 0.1 Å.

#### The H interstitial, from void 1

##### Charge 0

VASP printed this energy after each step of the relaxation, in eV, and then these last iterations.

```
   1 F= -.75533880E+03 E0= -.75532681E+03  d E =-.239841E-01
   1 F= -.75587113E+03 E0= -.75585918E+03  d E =-.755871E+03
   2 F= -.75631544E+03 E0= -.75630351E+03  d E =-.756315E+03
   3 F= -.75642682E+03 E0= -.75641491E+03  d E =-.756427E+03
   4 F= -.75646766E+03 E0= -.75645570E+03  d E =-.756468E+03
   5 F= -.75652746E+03 E0= -.75651551E+03  d E =-.756527E+03
   6 F= -.75655615E+03 E0= -.75654421E+03  d E =-.756556E+03
   7 F= -.75657067E+03 E0= -.75655871E+03  d E =-.756571E+03
   8 F= -.75658287E+03 E0= -.75657093E+03  d E =-.756583E+03
   9 F= -.75658660E+03 E0= -.75657466E+03  d E =-.756587E+03
  10 F= -.75659217E+03 E0= -.75658023E+03  d E =-.756592E+03
  11 F= -.75659406E+03 E0= -.75658212E+03  d E =-.756594E+03
  12 F= -.75659575E+03 E0= -.75658381E+03  d E =-.756596E+03
  13 F= -.75659821E+03 E0= -.75658629E+03  d E =-.756598E+03
  14 F= -.75660056E+03 E0= -.75658864E+03  d E =-.756601E+03
  15 F= -.75660270E+03 E0= -.75659078E+03  d E =-.756603E+03
  16 F= -.75660563E+03 E0= -.75659370E+03  d E =-.756606E+03
  17 F= -.75660881E+03 E0= -.75659689E+03  d E =-.756609E+03
  18 F= -.75661215E+03 E0= -.75660023E+03  d E =-.756612E+03
  19 F= -.75661606E+03 E0= -.75660415E+03  d E =-.756616E+03
  20 F= -.75661805E+03 E0= -.75660613E+03  d E =-.756618E+03
  21 F= -.75662205E+03 E0= -.75661013E+03  d E =-.756622E+03
  22 F= -.75662573E+03 E0= -.75661381E+03  d E =-.756626E+03
  23 F= -.75662926E+03 E0= -.75661734E+03  d E =-.756629E+03
  24 F= -.75663337E+03 E0= -.75662147E+03  d E =-.756633E+03
  25 F= -.75663613E+03 E0= -.75662422E+03  d E =-.756636E+03
  26 F= -.75663553E+03 E0= -.75662363E+03  d E =-.756636E+03
  27 F= -.75664118E+03 E0= -.75662928E+03  d E =-.756641E+03
   1 F= -.75664288E+03 E0= -.75663097E+03  d E =-.238087E-01

       N       E                     dE             d eps       ncg     rms          rms(c)
DAV:   1    -0.756722367300E+03   -0.75672E+03   -0.32314E+00  5440   0.865E+00    0.187E+00
DAV:   2    -0.756675079709E+03    0.47288E-01   -0.32264E-01  6120   0.361E+00    0.878E-01
DAV:   3    -0.756644587370E+03    0.30492E-01   -0.50932E-02  5952   0.153E+00    0.312E-01
DAV:   4    -0.756643236382E+03    0.13510E-02   -0.15514E-02  6672   0.461E-01    0.131E-01
DAV:   5    -0.756642995710E+03    0.24067E-03   -0.13839E-03  4720   0.167E-01    0.678E-02
DAV:   6    -0.756642875800E+03    0.11991E-03   -0.33083E-04  3456   0.703E-02
   1 F= -.75664288E+03 E0= -.75663097E+03  d E =-.238087E-01

  free  energy   TOTEN  =      -756.64287580 eV
  energy  without entropy=     -756.61906712  energy(sigma->0) =     -756.63097146
```

It started from PET-MAD's structure, slightly shaken. In 29 steps F fell by 1.30 eV, E0 ended at −756.6310 eV, and the largest force ended at 0.152 eV/Å.

Its atoms are H 1 to 85, Sc 86 to 105 and Sb 106 to 113. These are the relaxed atoms nearest to the defect, and any others that moved far.

| Atom | From the defect (Å) | Offset x, y, z (Å) | Moved (Å) |
|---|---|---|---|
| H85 (the defect's) | 0.00 | 0.00 0.00 0.00 |  |
| H74 | 1.96 | 0.02 0.03 −1.96 | 0.14 |
| H75 | 2.06 | −0.91 −1.70 −0.70 | 0.16 |
| H43 | 2.06 | −1.73 0.03 1.12 | 0.28 |
| Sc103 | 2.09 | 1.07 1.60 −0.81 | 0.17 |
| Sc98 | 2.09 | 1.07 −1.54 −0.93 | 0.07 |
| H57 | 2.10 | −0.91 1.78 −0.66 | 0.11 |
| H45 | 2.13 | 2.13 0.01 0.00 | 1.02 |
| Sc100 | 2.17 | −1.81 0.04 −1.20 | 0.14 |
| H72 | 2.18 | 0.88 1.13 1.65 | 0.68 |
| H67 | 2.70 | 0.92 1.88 1.70 | 1.19 |
| H63 | 2.71 | −2.49 0.03 1.07 | 0.26 |
| H54 | 2.88 | 2.08 0.04 −2.00 | 0.18 |
| H66 | 3.38 | −2.90 −1.62 −0.63 | 0.07 |
| H46 | 3.63 | 2.07 −1.55 2.54 | 0.34 |
| H61 | 3.77 | −0.38 −0.04 3.75 | 0.51 |
| H9 | 4.28 | 2.47 −1.46 3.17 | 0.31 |
| H76 | 4.49 | −0.54 0.15 4.45 | 0.69 |
| H6 | 4.67 | 2.91 1.61 3.29 | 0.39 |
| H82 | 4.72 | −0.48 −2.73 3.83 | 0.36 |
| H40 | 5.04 | −0.23 3.29 3.81 | 0.39 |
| H4 | 5.06 | −3.84 −1.82 2.75 | 0.31 |
| H13 | 5.20 | −0.18 2.81 4.37 | 0.36 |
| H14 | 5.31 | 3.53 1.50 3.67 | 0.38 |

E_defect − E_perfect = −756.6310 − (−753.1372) = −3.494 eV.

With the second sampling of k the same atoms gave this.

```
   1 F= -.75651342E+03 E0= -.75649125E+03  d E =-.443262E-01
```

There the difference is −756.4913 − (−752.9932) = −3.498 eV, which is the one used, as that mesh is denser. The error bar is √(0.004² + 0.007²), which is rounded to 0.01 eV.

Against the pure elements, E_f = −3.498 − (−3.399) = −0.10 ± 0.01 eV. It becomes −0.10 − (0.08) = −0.18 eV when fixed by the rival phases.

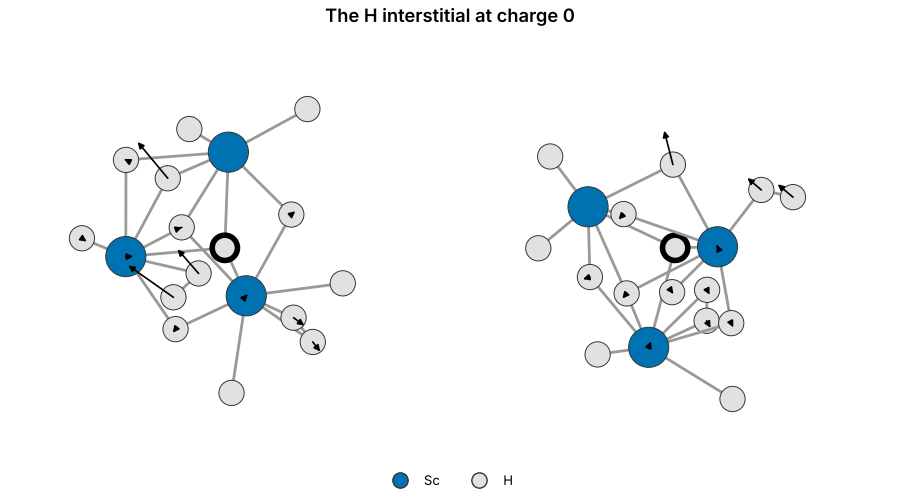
The relaxed atoms within 3.5 Å of the H interstitial at charge 0, in two views. The defect's own atom has a thick black ring. An arrow starts at an atom's new place and shows the move that brought it there, at true scale, where that is over 0.1 Å.

#### The H-on-Sb antisite, on site Sb3

##### Charge 0

VASP printed this energy after each step of the relaxation, in eV, and then these last iterations.

```
   1 F= -.72839220E+03 E0= -.72836240E+03  d E =-.595965E-01
   1 F= -.72915189E+03 E0= -.72912187E+03  d E =-.729152E+03
   2 F= -.72956152E+03 E0= -.72953170E+03  d E =-.729562E+03
   3 F= -.72980853E+03 E0= -.72977866E+03  d E =-.729809E+03
   4 F= -.72989150E+03 E0= -.72986142E+03  d E =-.729891E+03
   5 F= -.72996091E+03 E0= -.72993132E+03  d E =-.729961E+03
   6 F= -.72997955E+03 E0= -.72994984E+03  d E =-.729980E+03
   7 F= -.73000982E+03 E0= -.72998064E+03  d E =-.730010E+03
   8 F= -.73002344E+03 E0= -.72999500E+03  d E =-.730023E+03
   9 F= -.73004367E+03 E0= -.73001537E+03  d E =-.730044E+03
  10 F= -.73004959E+03 E0= -.73002170E+03  d E =-.730050E+03
  11 F= -.73005458E+03 E0= -.73002704E+03  d E =-.730055E+03
  12 F= -.73005687E+03 E0= -.73002965E+03  d E =-.730057E+03
  13 F= -.73005978E+03 E0= -.73003270E+03  d E =-.730060E+03
  14 F= -.73006080E+03 E0= -.73003391E+03  d E =-.730061E+03
  15 F= -.73006200E+03 E0= -.73003502E+03  d E =-.730062E+03
  16 F= -.73006287E+03 E0= -.73003593E+03  d E =-.730063E+03
  17 F= -.73006389E+03 E0= -.73003691E+03  d E =-.730064E+03
  18 F= -.73006514E+03 E0= -.73003815E+03  d E =-.730065E+03
   1 F= -.73006548E+03 E0= -.73003848E+03  d E =-.540002E-01

       N       E                     dE             d eps       ncg     rms          rms(c)
DAV:   1    -0.730125380127E+03   -0.73013E+03   -0.11713E+00  5808   0.791E+00    0.152E+00
DAV:   2    -0.730088308611E+03    0.37072E-01   -0.38988E-01  6232   0.381E+00    0.791E-01
DAV:   3    -0.730073538650E+03    0.14770E-01   -0.16654E-01  6616   0.164E+00    0.459E-01
DAV:   4    -0.730065048024E+03    0.84906E-02   -0.45666E-02  6472   0.104E+00    0.145E-01
DAV:   5    -0.730065499752E+03   -0.45173E-03   -0.60230E-03  6320   0.264E-01    0.752E-02
DAV:   6    -0.730065478779E+03    0.20972E-04   -0.19299E-04  3352   0.797E-02
   1 F= -.73006548E+03 E0= -.73003848E+03  d E =-.540002E-01

  free  energy   TOTEN  =      -730.06547878 eV
  energy  without entropy=     -730.01147862  energy(sigma->0) =     -730.03847870
```

It started from PET-MAD's structure, slightly shaken. In 20 steps F fell by 1.67 eV, E0 ended at −730.0385 eV, and the largest force ended at 0.045 eV/Å.

Its atoms are H 1 to 85, Sc 86 to 105 and Sb 106 to 112. These are the relaxed atoms nearest to the defect, and any others that moved far.

| Atom | From the defect (Å) | Offset x, y, z (Å) | Moved (Å) |
|---|---|---|---|
| H85 (the defect's) | 0.00 | 0.00 0.00 0.00 | 2.07 |
| H52 | 0.76 | 0.20 −0.73 0.00 | 0.36 |
| H70 | 2.21 | −1.12 1.22 1.46 | 0.08 |
| H59 | 2.31 | 0.98 1.16 1.74 | 0.18 |
| Sc102 | 2.33 | −0.13 −0.39 2.29 | 0.10 |
| H69 | 2.65 | −0.86 1.50 −2.01 | 0.27 |
| H81 | 2.72 | −1.12 −2.00 1.46 | 0.08 |
| H62 | 2.77 | 0.98 −1.93 1.73 | 0.18 |
| H77 | 2.90 | −1.56 1.25 −2.10 | 0.07 |
| H73 | 2.95 | 0.34 2.94 0.06 | 0.09 |
| H71 | 3.13 | −0.83 −2.23 −2.03 | 0.30 |
| H83 | 3.23 | −1.49 −1.90 −2.14 | 0.11 |
| H38 | 3.37 | −2.05 −0.39 2.65 | 0.06 |
| H50 | 3.56 | 1.98 −0.39 2.93 | 0.17 |
| H76 | 3.64 | 1.41 1.09 −3.17 | 0.47 |
| H80 | 4.13 | 3.81 −0.38 1.55 | 1.03 |
| H61 | 4.21 | 1.45 0.83 −3.87 | 0.38 |

E_defect − E_perfect = −730.0385 − (−753.1372) = 23.099 eV.

With the second sampling of k the same atoms gave this.

```
   1 F= -.73000497E+03 E0= -.72997525E+03  d E =-.594365E-01
```

There the difference is −729.9752 − (−752.9932) = 23.018 eV, which is the one used, as that mesh is denser. The error bar is √(0.081² + 0.001²), which is rounded to 0.08 eV.

Against the pure elements, E_f = 23.018 + (−25.542) − (−3.399) = 0.88 ± 0.08 eV. It becomes 0.88 + (0.08) − (0.08) = 0.88 eV when fixed by the rival phases.

### All the formation energies

| Defect | fixed by the rival phases (eV) | Error bar (eV) |
|---|---|---|
| Sc vacancy | 0.91 | 0.17 |
| Sc interstitial | 0.91 | 0.05 |
| Sc-on-Sb antisite | 3.38 | 0.08 |
| Sb vacancy | 0.29 | 0.07 |
| Sb interstitial | 0.71 | 0.07 |
| Sb-on-Sc antisite | 2.57 | 0.05 |
| Sb-on-H antisite | 0.43 | 0.08 |
| H vacancy | 0.11 | 0.06 |
| H interstitial | −0.18 | 0.01 |
| H-on-Sb antisite | 0.88 | 0.08 |

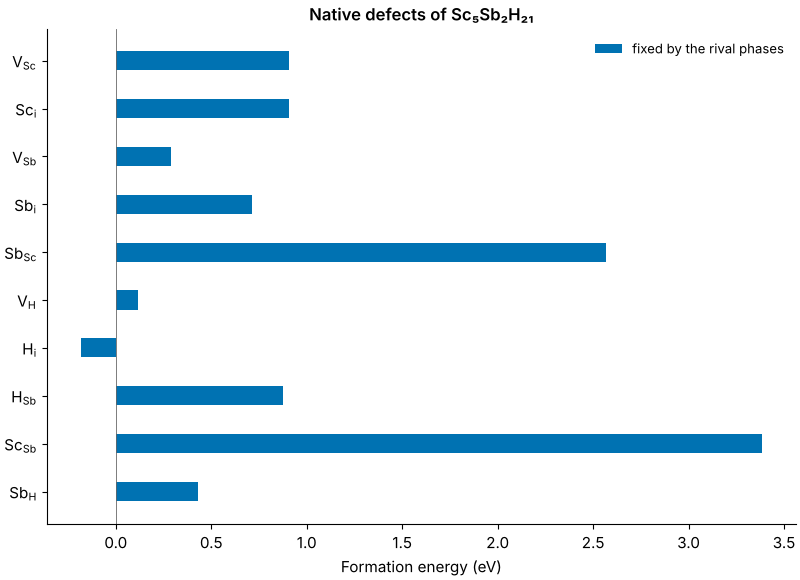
Each defect's formation energy at the chemical potentials that the neighbouring phases fix. V is a vacancy. A subscript i marks an interstitial. A pair of elements is an atom of the first on a site of the second.

### Disorder that keeps the composition

A set of defects that keeps the composition has an energy that depends on no chemical potential. Its members are far apart. In its error bar their changes with k add with their signs.

| Set | Defects | Their E_f against the pure elements (eV) | Sum (eV) | For each defect (eV) |
|---|---|---|---|---|
| H Frenkel pair | H vacancy, H interstitial | (0.03) + (−0.10) | −0.07 ± 0.06 | −0.03 |
| Schottky set | 21 × H vacancy, 2 × Sb vacancy, 5 × Sc vacancy | 21 × (0.03) + 2 × (0.21) + 5 × (3.36), with 28 atoms returned to the crystal at −0.369 each | 7.49 ± 2.11 | 0.27 |
| Sb Frenkel pair | Sb vacancy, Sb interstitial | (0.21) + (0.80) | 1.00 ± 0.14 | 0.50 |
| Sb–H exchange | Sb-on-H antisite, H-on-Sb antisite | (0.43) + (0.88) | 1.31 ± 0.16 | 0.65 |
| Sc Frenkel pair | Sc vacancy, Sc interstitial | (3.36) + (−1.54) | 1.81 ± 0.22 | 0.91 |
| Sc–Sb exchange | Sc-on-Sb antisite, Sb-on-Sc antisite | (0.85) + (5.10) | 5.95 ± 0.14 | 2.98 |

### Limits

The supercell has 112 atoms, and no larger one was tried. Each kind was calculated on one site, from one start, except for the few that were started again, where the lowest formation energy counts. Clusters and impurities are left out, so the cheapest defect is only that among defects of single atoms. In 3 of the states that count the energy had nearly stopped falling, but a force of over 0.1 eV/Å was left. The error bars cover the k-points, and the unfinished relaxation, and leave out the cell's size, the functional and any lower minimum that no start found.
